# Simulated properties of Co12PbO19, polymorph S2

The nominal charges in Co12PbO19 are Co +3, Pb +2 and O -2. A structure search gave the polymorphs and their orderings their names. “The learned potential” is the interatomic potential of that search. PET-MAD and PET-OMat are open learned potentials, and are named wherever they're used. Our DFT code, like VASP, is a plane-wave DFT code. These logs supplement a report on the compound, whose other calculations supply the inputs that aren't derived here.

S2, an ordered state, as relaxed in r²SCAN+rVV10 with no U, in fractional coordinates:
P3m1; a 5.634, b 5.634, c 11.073, α 90.0, β 90.0, γ 120.0
Co 3d 0.167 0.833 0.704
Co 3d 0.835 0.670 0.282
Co 1c 0.667 0.333 0.865
Co 1a 0.000 0.000 0.492
Co 1c 0.667 0.333 0.545
Co 1c 0.667 0.333 0.084
Co 1a 0.000 0.000 0.972
Co 1b 0.333 0.667 0.438
Pb 1b 0.333 0.667 0.034
O 3d 0.516 0.484 0.188
O 3d 0.496 0.504 0.786
O 1a 0.000 0.000 0.790
O 1c 0.667 0.333 0.373
O 3d 0.298 0.149 0.602
O 1b 0.333 0.667 0.613
O 3d 0.149 0.299 0.383
O 1a 0.000 0.000 0.192
O 3d 0.373 0.186 0.979
Co has 4 or 6 O at 1.82–2.02 Å; Pb has 9 O at 2.46–2.89 Å.
By those neighbours, the Co polyhedra share corners, edges and faces with one another and form a three-dimensional network; the Pb polyhedra share corners with one another and form sheets. All the bonds between cations and anions together form a three-dimensional network.

A calculation below may use another cell or other axes, or relax the structure again.

## Magnetism of Co12PbO19, polymorph S2

These runs look for the magnetic ground state. They fix a Hubbard U, try several fillings of the open shells, and go on to compare spin orders where there are any to compare.

Starting structure, polymorph S2, as r²SCAN+rVV10 relaxed it
atoms  volume (Å³ an atom)
32     9.511

Our DFT code, linear response in r²SCAN+U, polymorph S2, in a first state, with U in = Co 4.0 eV, cell repeated 2×1×1
Crystal: 64 atoms, lattice volume = 608.678 Å³
Co (atom 19 and its equivalents): n₀ = 6.8495, χ₀ = -0.2681 eV⁻¹, χ = -0.1068 eV⁻¹, U = 5.620 eV
Co (atom 20 and its equivalents): n₀ = 6.8350, χ₀ = -0.2223 eV⁻¹, χ = -0.0985 eV⁻¹, U = 5.643 eV
Co (atom 21 and its equivalents): n₀ = 6.8350, χ₀ = -0.2223 eV⁻¹, χ = -0.0985 eV⁻¹, U = 5.643 eV
Co (atom 22 and its equivalents): n₀ = 6.7949, χ₀ = -0.2574 eV⁻¹, χ = -0.1006 eV⁻¹, U = 6.030 eV
Co (atom 23 and its equivalents): n₀ = 6.8359, χ₀ = -0.2060 eV⁻¹, χ = -0.0990 eV⁻¹, U = 5.239 eV
Co (atom 24 and its equivalents): n₀ = 6.8456, χ₀ = -0.2781 eV⁻¹, χ = -0.1019 eV⁻¹, U = 6.199 eV
Co (atom 25 and its equivalents): n₀ = 7.2560, χ₀ = -0.2682 eV⁻¹, χ = -0.0946 eV⁻¹, U = 6.842 eV
Co (atom 26 and its equivalents): n₀ = 7.1912, χ₀ = -0.0954 eV⁻¹, χ = -0.0603 eV⁻¹, U = 6.076 eV
(the other sites' lines are left out, though they count in each element's mean)

Our DFT code, linear response in r²SCAN+U, polymorph S2, in the lowest state of the search below, with U in = Co 6.18 eV, cell repeated 2×1×1
Crystal: 64 atoms, lattice volume = 608.678 Å³
The response gave no U.



Occupation-matrix control in r²SCAN+U, polymorph S2, Co with 6 electrons on nine of the cell's twelve Co ions, over which the whole cell's energy is shared, while the others start as they last ended: 9 of 9 starts converged (the shell has 5 high-spin fillings), and the lowest 9 are listed
start                         above lowest (eV an ion)  gap (eV)  moments (μB)
↑ z2 xz yz, ↓ z2 xz yz        0.0000                    0.00      O |m| 0.01 to 0.25 Co |m| 0.04 to 2.52
↑ xz yz xy, ↓ xz yz xy        0.0129                    0.00      O |m| 0.00 to 0.31 Co |m| 0.02 to 2.51
↑ z2 xz yz xy, ↓ xz xy        0.1621                    0.00      O |m| 0.08 to 0.31 Co |m| 1.72 to 2.47
↑ z2 xz yz xy, ↓ xz yz        0.1622                    0.00      O |m| 0.08 to 0.34 Co |m| 1.71 to 2.47
↑ z2 xz yz x2-y2 xy, ↓ x2-y2  0.5754                    0.00      O |m| 0.01 to 0.41 Co |m| 2.36 to 3.06
↑ z2 xz yz x2-y2 xy, ↓ xy     0.5757                    0.00      O |m| 0.00 to 0.44 Co |m| 2.36 to 3.06
↑ z2 xz yz x2-y2 xy, ↓ xz     0.5808                    0.00      O |m| 0.02 to 0.36 Co |m| 2.34 to 3.06
↑ z2 xz yz x2-y2 xy, ↓ yz     0.5808                    0.00      O |m| 0.02 to 0.36 Co |m| 2.34 to 3.06
↑ z2 xz yz x2-y2 xy, ↓ z2     0.7202                    0.00      O |m| 0.09 to 0.45 Co |m| 2.45 to 3.30

Occupation-matrix control in r²SCAN+U, polymorph S2, Co with 7 electrons on three of the cell's twelve Co ions, over which the whole cell's energy is shared, while the others start as they last ended: 12 of 12 starts converged (the shell has 10 high-spin fillings), and the lowest 10 are listed
start                            above lowest (eV an ion)  gap (eV)  moments (μB)
↑ z2 xz yz x2-y2 xy, ↓ xz x2-y2  0.0000                    0.00      O |m| 0.02 to 0.35 Co |m| 0.06 to 3.03
↑ z2 xz yz x2-y2 xy, ↓ yz x2-y2  0.0000                    0.00      O |m| 0.02 to 0.35 Co |m| 0.06 to 3.04
↑ z2 xz yz x2-y2 xy, ↓ z2 xy     0.0001                    0.00      O |m| 0.02 to 0.35 Co |m| 0.06 to 3.04
↑ z2 xz yz x2-y2 xy, ↓ xz yz     0.0001                    0.00      O |m| 0.02 to 0.35 Co |m| 0.06 to 3.03
↑ z2 xz yz x2-y2 xy, ↓ yz xy     0.0002                    0.00      O |m| 0.02 to 0.35 Co |m| 0.06 to 3.03
↑ z2 xz yz x2-y2 xy, ↓ xz xy     0.0002                    0.00      O |m| 0.02 to 0.35 Co |m| 0.06 to 3.03
↑ z2 xz yz x2-y2 xy, ↓ z2 yz     0.1109                    0.00      O |m| 0.13 to 0.36 Co |m| 0.06 to 3.03
↑ z2 xz yz x2-y2 xy, ↓ z2 xz     0.1109                    0.00      O |m| 0.13 to 0.36 Co |m| 0.06 to 3.03
↑ z2 xz yz x2-y2 xy, ↓ x2-y2 xy  0.1109                    0.00      O |m| 0.13 to 0.36 Co |m| 0.06 to 3.03
↑ z2 xz yz x2-y2 xy, ↓ z2 x2-y2  0.4436                    0.00      O |m| 0.04 to 0.28 Co |m| 0.06 to 3.03

The routes to the ground state at that U, polymorph S2. Each is named for its start, which the run is free to leave. The fillings tried have the nominal charge's count of electrons, or one within an electron of it. Where none of them beat the state that the search began with, an element's lowest filling is that state's
route                          E (eV)         gap (eV)  moments (μB)
lowest of all                  -84261.47622   0.311     O |m| 0.01 to 0.29 Co |m| 0.02 to 2.54
each element's lowest filling  -84261.30098   0.0       O |m| 0.00 to 0.25 Co |m| 0.05 to 2.48
Our code's search              -84261.47622   0.311     O |m| 0.01 to 0.29 Co |m| 0.02 to 2.54
U-ramping                      not converged            none

Unlike fillings after relaxation of the cell and atoms in r²SCAN+U+D4, polymorph S2. The spin orders are calculated on filling 3
state      atoms  volume (Å³ an atom)  space group  E (eV)        gap (eV)  moments (μB)
filling 1  32     10.141               Cm           -84265.96135  0.276     O |m| 0.00 to 0.39 Co |m| 0.04 to 2.54
filling 2  32     10.104               P1           -84265.14     0.0       O |m| 0.01 to 0.59 Co |m| 0.02 to 2.56
filling 3  32     10.874               P1           -84266.66135  0.0       O |m| 0.20 to 0.46 Co |m| 1.86 to 2.54

The same in HSE06+D4, polymorph S2
state      E (eV)        gap (eV)  moments (μB)
filling 3  -84171.09273  0.0       O |m| 0.00 to 0.20 Co |m| 1.16 to 2.50
filling 1  -84175.78761  1.236     O |m| 0.00 to 0.11 Co |m| 0.00 to 2.49
filling 2  -84175.83876  0.0       O |m| 0.00 to 0.61 Co |m| 0.00 to 2.56

The primitive cell to which the supercells and wavevectors below refer, and its spins, polymorph S2
a =   2.9197  -5.1350   0.0476  (Å; length 5.907)
b =  -2.9610  -5.1589   0.0157  (Å; length 5.948)
c =  -0.0626   0.0718 -11.4978  (Å; length 11.498)
element  fractional position   moment (μB)
Co       0.3340 0.8343 0.2954  +2.21
Co       0.1676 0.1639 0.7190  +2.27
Co       0.1644 0.6704 0.7190  +2.28
Co       0.3287 0.3337 0.1380  +2.24
Co       0.6695 0.1674 0.7194  +2.31
Co       0.8371 0.8323 0.2956  +2.24
Co       0.0065 0.9979 0.5084  +2.29
Co       0.3379 0.3332 0.4529  +2.54
Co       0.8352 0.3297 0.2955  +2.22
Co       0.3262 0.3344 0.9162  +1.86
Co       0.9983 0.9975 0.0240  +2.46
Co       0.6725 0.6642 0.5607  +2.52

Collinear spin orders in r²SCAN+U, polymorph S2: the lowest 14 of 33, each against parallel spins in its own supercell (rows of the matrix on the primitive cell)
supercell    spins         above parallel (meV a primitive cell)  gap (eV)
100/010/001  uduuuuuuuuuu  170.609                                0.00
100/010/001  uuuuuuuuuudu  262.310                                0.00
100/010/001  uuuuuuuuuduu  285.197                                0.00
100/010/001  uuuuuuuduudu  290.991                                0.00
100/010/001  uuuuuuuuuddu  337.557                                0.00
100/010/001  udduduuduuuu  388.207                                0.00
100/010/001  uuuuduududuu  488.417                                0.00
100/010/001  udduduududdd  535.525                                0.00
100/010/001  uddududduuud  536.950                                0.00
100/010/001  udduduuduudu  558.563                                0.00
100/010/001  uuuuuuduuduu  605.164                                0.00
100/010/001  uddududuudud  703.859                                0.00
100/010/001  uddududuuudd  720.641                                0.00
100/010/001  uuuduuuuuuuu  925.184                                0.00

The order that is called the lowest from here on, polymorph S2
uuuuuuuuuuuu in 100/010/001

Orders of polymorph S2 that are left out of that ranking and of the fit
supercell    spins                     above parallel (meV a primitive cell)  why
100/020/001  ddddudduuuduuuuuduuddddd  1385.822                               A shell's filling changed, in it or in its cell's parallel start.
100/010/001  uuuduuuduuud              988.837                                A shell's filling changed, in it or in its cell's parallel start.
100/010/001  uuuduuduuudu              1304.247                               A shell's filling changed, in it or in its cell's parallel start.

The lowest order after its own relaxation in r²SCAN+U+D4, polymorph S2
state         atoms  volume (Å³ an atom)  space group  E (eV)        gap (eV)  moments (μB)
lowest order  32     10.874               P1           -84266.66134  0.0       O |m| 0.20 to 0.46 Co |m| 1.86 to 2.54



Our DFT code, the lowest of the runs with spin–orbit coupling, polymorph S2. Fully relativistic potentials give this energy a zero of its own.
r²SCAN+U gives a shell that isn't half full too little orbital moment, in an f shell by several times, so its orbital and total moments here are unreliable
Magnetization: |M| = 35.9667 μB,  M = (+25.4311, +25.4335, +0.0057) μB
E sigma→0 (E₀):  -84211.243137 eV
--- Hubbard shell moments (per corrected site; Tr N in electrons; μ in μ_B) ---
  shell 0 (Co): Tr N=6.7704  μ_S=(+2.2240, +2.2245, +0.0002)  μ_L=(+0.0516, +0.0578, -0.0043)  μ=(+2.2756, +2.2823, -0.0040)
  shell 1 (Co): Tr N=7.0848  μ_S=(+1.7260, +1.7268, +0.0008)  μ_L=(+0.0606, +0.0583, +0.0118)  μ=(+1.7865, +1.7852, +0.0126)
  shell 2 (Co): Tr N=6.7770  μ_S=(+2.2436, +2.2436, +0.0007)  μ_L=(+0.0439, +0.0511, -0.0005)  μ=(+2.2875, +2.2947, +0.0002)
  shell 3 (Co): Tr N=6.7329  μ_S=(+2.2024, +2.2023, -0.0005)  μ_L=(+0.0493, +0.0515, +0.0016)  μ=(+2.2516, +2.2539, +0.0011)
  shell 4 (Co): Tr N=6.7781  μ_S=(+2.2430, +2.2426, -0.0003)  μ_L=(+0.0529, +0.0473, -0.0025)  μ=(+2.2960, +2.2899, -0.0028)
  (the other shells' lines are left out)

### Limits

An order is the lowest only among the collinear ones that were tried, and on the one state of the open shells that they started from. Any temperature is for classical spins with fitted couplings. For an open f shell that isn't half filled, those leave out the shell's large anisotropy, and the temperature is no prediction.

## Charges and bonding of Co12PbO19 in polymorph S2

It is one ordered structure, in space group P3m1.

Bader's analysis divides space at the surfaces across which the electron density has no gradient, so that each nucleus has a basin. The basins were found in the density of all electrons, rebuilt from the projector-augmented waves, with the weights of Yu and Trinkle in critic2. The smooth valence density was then added up in them, since a grid can't resolve the cusps at the nuclei.

The cell has 32 atoms, and these vectors in Å, which fix the axes x, y and z and all fractional coordinates: a₁ = (5.6336, 0.0000, 0.0000); a₂ = (-2.8168, 4.8788, 0.0000); a₃ = (0.0000, 0.0000, 11.0728). The density is that of r²SCAN+rVV10 in VASP at 600 eV, on a 7×7×3 mesh of k-points, and is tabulated on a grid of 96×96×192 points. A Hubbard U − J of 2.3 eV on the d shell of Co is added, as calculated in VASP for this composition, chosen within the range tried to match HSE06's moment, and the structure is kept as it was relaxed, without a U and with the relaxation's own spins. That relaxation ended with no gap. The spins are in the lowest collinear order that was found for a cell of 32 atoms, with all parallel.

```
       N       E                     dE             d eps       ncg     rms          rms(c)
DAV:   1     0.132087673124E+05    0.13209E+05   -0.12297E+05 20976   0.513E+03
DAV:   2     0.501722823905E+04   -0.81915E+04   -0.76229E+04 19856   0.211E+03
DAV:   3     0.116703728770E+04   -0.38502E+04   -0.36283E+04 24848   0.125E+03
DAV:   4     0.197391396261E+02   -0.11473E+04   -0.10566E+04 30502   0.968E+02
DAV:   5    -0.329267377470E+03   -0.34901E+03   -0.29824E+03 31636   0.663E+02
DAV:   6    -0.476531147286E+03   -0.14726E+03   -0.12974E+03 30744   0.428E+02    0.664E+01
DAV:   7    -0.340474589112E+03    0.13606E+03   -0.58859E+02 29279   0.437E+02    0.406E+01
DAV:   8    -0.355481539552E+03   -0.15007E+02   -0.17930E+02 31504   0.272E+02    0.397E+01
DAV:   9    -0.349799644554E+03    0.56819E+01   -0.42079E+01 29624   0.140E+02    0.185E+01
DAV:  10    -0.352322804647E+03   -0.25232E+01   -0.15077E+01 31576   0.789E+01    0.176E+01
DAV:  11    -0.354050308317E+03   -0.17275E+01   -0.43562E+00 28912   0.575E+01    0.134E+01
DAV:  12    -0.355635080581E+03   -0.15848E+01   -0.27006E+00 28616   0.424E+01    0.104E+01
DAV:  13    -0.356933470827E+03   -0.12984E+01   -0.28234E+00 30784   0.403E+01    0.634E+00
DAV:  14    -0.357179648369E+03   -0.24618E+00   -0.10422E+00 31032   0.275E+01    0.397E+00
DAV:  15    -0.357310105593E+03   -0.13046E+00   -0.59434E-01 31432   0.252E+01    0.460E+00
DAV:  16    -0.357330037354E+03   -0.19932E-01   -0.20962E-01 29192   0.108E+01    0.291E+00
DAV:  17    -0.357377639921E+03   -0.47603E-01   -0.13494E-01 29536   0.126E+01    0.134E+00
DAV:  18    -0.357371512826E+03    0.61271E-02   -0.53964E-02 31182   0.537E+00    0.694E-01
DAV:  19    -0.357370470133E+03    0.10427E-02   -0.12031E-02 31488   0.245E+00    0.591E-01
DAV:  20    -0.357371015887E+03   -0.54575E-03   -0.60075E-03 28855   0.232E+00    0.315E-01
DAV:  21    -0.357371693165E+03   -0.67728E-03   -0.45154E-03 31576   0.191E+00    0.351E-01
DAV:  22    -0.357372096168E+03   -0.40300E-03   -0.14551E-03 29447   0.129E+00    0.298E-01
DAV:  23    -0.357372560059E+03   -0.46389E-03   -0.11360E-03 31616   0.108E+00    0.246E-01
DAV:  24    -0.357372968088E+03   -0.40803E-03   -0.39993E-04 28856   0.562E-01    0.255E-01
DAV:  25    -0.357372275242E+03    0.69285E-03   -0.38699E-04 22816   0.106E+00    0.241E-01
DAV:  26    -0.357372053860E+03    0.22138E-03   -0.30467E-04 24448   0.494E-01    0.258E-01
DAV:  27    -0.357370604706E+03    0.14492E-02   -0.15898E-03 28336   0.192E+00    0.226E-01
DAV:  28    -0.357370710234E+03   -0.10553E-03   -0.85776E-04 30232   0.297E-01    0.229E-01
DAV:  29    -0.357370529375E+03    0.18086E-03   -0.11381E-04 20272   0.284E-01    0.190E-01
DAV:  30    -0.357369181553E+03    0.13478E-02   -0.49889E-03 30880   0.253E+00    0.170E-01
DAV:  31    -0.357368111166E+03    0.10704E-02   -0.36505E-03 31352   0.224E+00    0.151E-01
DAV:  32    -0.357365615729E+03    0.24954E-02   -0.74438E-03 31192   0.368E+00    0.226E-01
DAV:  33    -0.357366258825E+03   -0.64310E-03   -0.23979E-03 31120   0.517E-01    0.206E-01
DAV:  34    -0.357366326272E+03   -0.67447E-04   -0.18715E-04 26048   0.148E-01    0.202E-01
DAV:  35    -0.357366389844E+03   -0.63572E-04   -0.11012E-05 11640   0.111E-01    0.197E-01
DAV:  36    -0.357366196984E+03    0.19286E-03   -0.19642E-04 23112   0.425E-01    0.213E-01
DAV:  37    -0.357365733437E+03    0.46355E-03   -0.82922E-04 30512   0.831E-01    0.274E-01
DAV:  38    -0.357366632678E+03   -0.89924E-03   -0.90562E-04 29408   0.130E+00    0.338E-01
DAV:  39    -0.357367551833E+03   -0.91916E-03   -0.15605E-03 30432   0.148E+00    0.349E-01
DAV:  40    -0.357368091206E+03   -0.53937E-03   -0.10981E-03 29752   0.100E+00    0.312E-01
DAV:  41    -0.357368392255E+03   -0.30105E-03   -0.49360E-04 29624   0.652E-01    0.265E-01
DAV:  42    -0.357368740856E+03   -0.34860E-03   -0.37179E-04 26160   0.643E-01    0.237E-01
DAV:  43    -0.357368918896E+03   -0.17804E-03   -0.19521E-04 27784   0.293E-01    0.237E-01
DAV:  44    -0.357368763699E+03    0.15520E-03   -0.76975E-05 15776   0.378E-01    0.241E-01
DAV:  45    -0.357368941282E+03   -0.17758E-03   -0.45298E-05 13664   0.377E-01    0.234E-01
DAV:  46    -0.357369234928E+03   -0.29365E-03   -0.19486E-04 22112   0.563E-01    0.226E-01
DAV:  47    -0.357369875327E+03   -0.64040E-03   -0.10909E-03 28720   0.132E+00    0.214E-01
DAV:  48    -0.357371218271E+03   -0.13429E-02   -0.51936E-03 31344   0.292E+00    0.197E-01
DAV:  49    -0.357371656261E+03   -0.43799E-03   -0.13647E-03 31624   0.360E-01    0.207E-01
DAV:  50    -0.357372026306E+03   -0.37005E-03   -0.26588E-04 22200   0.644E-01    0.213E-01
DAV:  51    -0.357372557707E+03   -0.53140E-03   -0.62619E-04 28440   0.897E-01    0.233E-01
DAV:  52    -0.357371807260E+03    0.75045E-03   -0.75100E-04 27720   0.139E+00    0.222E-01
DAV:  53    -0.357372830038E+03   -0.10228E-02   -0.96624E-04 23800   0.189E+00    0.245E-01
DAV:  54    -0.357373003195E+03   -0.17316E-03   -0.49871E-04 30328   0.204E-01    0.255E-01
DAV:  55    -0.357373872761E+03   -0.86957E-03   -0.75077E-04 25832   0.134E+00    0.289E-01
DAV:  56    -0.357373651414E+03    0.22135E-03   -0.21123E-04 25000   0.453E-01    0.283E-01
DAV:  57    -0.357371900473E+03    0.17509E-02   -0.23365E-03 27432   0.247E+00    0.233E-01
DAV:  58    -0.357370869029E+03    0.10314E-02   -0.45339E-03 31416   0.210E+00    0.192E-01
DAV:  59    -0.357371290623E+03   -0.42159E-03   -0.78315E-04 30960   0.592E-01    0.181E-01
DAV:  60    -0.357371685693E+03   -0.39507E-03   -0.28803E-04 24208   0.666E-01    0.207E-01
DAV:  61    -0.357372117081E+03   -0.43139E-03   -0.42632E-04 26904   0.744E-01    0.249E-01
DAV:  62    -0.357372843546E+03   -0.72647E-03   -0.12130E-03 28888   0.149E+00    0.252E-01
DAV:  63    -0.357372969988E+03   -0.12644E-03   -0.43798E-04 29808   0.231E-01    0.265E-01
DAV:  64    -0.357373172254E+03   -0.20227E-03   -0.96053E-05 21536   0.449E-01    0.269E-01
DAV:  65    -0.357374420920E+03   -0.12487E-02   -0.40359E-03 31160   0.297E+00    0.208E-01
DAV:  66    -0.357375533105E+03   -0.11122E-02   -0.31337E-03 31504   0.155E+00    0.212E-01
DAV:  67    -0.357375675702E+03   -0.14260E-03   -0.44953E-04 27976   0.367E-01    0.195E-01
DAV:  68    -0.357375649276E+03    0.26426E-04   -0.68354E-05 19648   0.140E-01    0.197E-01
DAV:  69    -0.357375646120E+03    0.31563E-05   -0.90445E-06 11240   0.631E-02
   1 F= -.35737565E+03 E0= -.35734692E+03  d E =-.574588E-01  mag=    11.9926
```

This is critic2's table, with the atoms in order of atomic number. Volumes are in bohr³, each of 0.14818 Å³. The last column has the valence electrons in each basin, and the columns cp, ncp and mult, which label the sites, aren't used. Nor are Pop and Lap, the sums of the whole density and its Laplacian, which the cusps spoil.

```
* Integrated atomic properties
# Integrable properties 1 to 4
# Id   cp   ncp   Name  Z   mult     Volume            Pop             Lap          electrons
  1    1    1      O    8   --   7.00765526E+01  9.02148890E+00  5.89339339E-01  7.01992424E+00
  2    2    1      O    8   --   7.00762428E+01  9.02149162E+00 -2.81996538E-01  7.01992809E+00
  3    3    2      O    8   --   7.04228130E+01  8.93576553E+00  2.30184162E+00  6.93854935E+00
  4    4    1      O    8   --   7.00784954E+01  9.02150506E+00 -2.83040920E-01  7.01994157E+00
  5    5    2      O    8   --   7.04221625E+01  8.93575643E+00  5.82363801E-01  6.93854268E+00
  6    6    3      O    8   --   6.49568275E+01  9.03362987E+00 -1.16452792E+00  7.02801947E+00
  7    7    4      O    8   --   6.81116513E+01  9.11107701E+00  1.04165367E-01  7.11030833E+00
  8    8    5      O    8   --   6.55675451E+01  9.04776953E+00 -7.40401786E-01  7.07278749E+00
  9    9    5      O    8   --   6.55673739E+01  9.04776776E+00 -7.40652702E-01  7.07278572E+00
  10   10   6      O    8   --   6.77718365E+01  9.09139959E+00  2.00404030E+00  7.08419902E+00
  11   11   7      O    8   --   6.70103664E+01  9.06737671E+00 -5.94024628E-01  7.09171110E+00
  12   12   5      O    8   --   6.55670985E+01  9.04776077E+00 -2.58584594E+00  7.07277977E+00
  13   13   7      O    8   --   6.70100776E+01  9.06737067E+00 -7.83981992E+00  7.09170521E+00
  14   14   7      O    8   --   6.70105138E+01  9.06737811E+00 -5.94051352E-01  7.09171250E+00
  15   15   2      O    8   --   7.04240417E+01  8.93577428E+00  5.87951342E-01  6.93856051E+00
  16   16   8      O    8   --   7.38077612E+01  9.07936369E+00 -1.98118985E-01  7.03081717E+00
  17   17   9      O    8   --   7.09021173E+01  9.10958935E+00 -1.29663057E+01  7.05469674E+00
  18   18   9      O    8   --   7.09022648E+01  9.10958976E+00 -1.29810674E+01  7.05469715E+00
  19   19   9      O    8   --   7.09024226E+01  9.10961638E+00 -1.24568426E+01  7.05469301E+00
  20   20   10     Co   27  --   4.66593683E+01  2.84329568E+01  1.24718448E+00  1.54446898E+01
  21   21   11     Co   27  --   4.71600223E+01  2.64220135E+01 -9.19103206E-02  1.54856858E+01
  22   22   11     Co   27  --   4.71598958E+01  2.64220117E+01 -9.22090930E-02  1.54856840E+01
  23   23   12     Co   27  --   4.76836272E+01  3.00978777E+01 -2.47509931E+00  1.54019188E+01
  24   24   11     Co   27  --   4.71592199E+01  2.64231088E+01  6.67711191E-01  1.54856719E+01
  25   25   10     Co   27  --   4.66597536E+01  2.84327676E+01 -2.93117220E-01  1.54446955E+01
  26   26   13     Co   27  --   4.70901627E+01  2.52679593E+01  5.11137941E+00  1.54898810E+01
  27   27   14     Co   27  --   6.67846859E+01  2.58694724E+01  2.15322753E+00  1.55646680E+01
  28   28   10     Co   27  --   4.66597193E+01  2.84327669E+01 -2.92854069E-01  1.54446948E+01
  29   29   15     Co   27  --   4.37134579E+01  2.91959056E+01 -1.36076334E+00  1.54427908E+01
  30   30   16     Co   27  --   5.96967790E+01  2.58181175E+01  1.34306778E+01  1.54463191E+01
  31   31   17     Co   27  --   6.77833603E+01  3.15542306E+01  2.52472719E+00  1.55581556E+01
  32   32   18     Pb   82  --   1.32984040E+02  7.93721154E+01  2.67280404E+01  1.45187830E+01
------------------------------------------------------------------------------------------------
  Sum                            2.05378226E+03  5.83602775E+02 -3.92503807E-11  3.33999997E+02
```

critic2 took 4.9 s, reading the grids included, with 16 threads (AMD EPYC).

The basins hold 334.000 of the cell's 334 valence electrons, and fill 304.34 of its 304.34 Å³. An atom's charge is the valence count that the calculation gives it, less the electrons N in its basin. Its radius is that of a sphere of the basin's volume.

The moments are sums of VASP's spin density in soft-edged spheres round the atoms, as large as can be without overlapping (radii O 0.83 Å, Co 0.83 Å). They miss the spin between the spheres, so they can lie below VASP's projected moments.

| Site | Atoms | Fractional position | Valence | N | Charge (e) | Volume (Å³) | Radius (Å) | Moment in a sphere (μB) |
| --- | --- | --- | --- | --- | --- | --- | --- | --- |
| Co1 | 3 | 0.167 0.833 0.704 | 17 | 15.445 | +1.555 | 6.91 | 1.18 | +0.20, +0.20, +0.20 |
| Co2 | 3 | 0.835 0.670 0.282 | 17 | 15.486 | +1.514 | 6.99 | 1.19 | +0.04, +0.04, +0.04 |
| Co3 | 1 | 0.667 0.333 0.865 | 17 | 15.402 | +1.598 | 7.07 | 1.19 | +0.42 |
| Co4 | 1 | 0.000 0.000 0.492 | 17 | 15.490 | +1.510 | 6.98 | 1.19 | +0.06 |
| Co5 | 1 | 0.667 0.333 0.545 | 17 | 15.565 | +1.435 | 9.90 | 1.33 | +2.47 |
| Co6 | 1 | 0.667 0.333 0.084 | 17 | 15.443 | +1.557 | 6.48 | 1.16 | +0.46 |
| Co7 | 1 | 0.000 0.000 0.972 | 17 | 15.446 | +1.554 | 8.85 | 1.28 | +2.66 |
| Co8 | 1 | 0.333 0.667 0.438 | 17 | 15.558 | +1.442 | 10.04 | 1.34 | +2.48 |
| Pb | 1 | 0.333 0.667 0.034 | 16 | 14.519 | +1.481 | 19.71 | 1.68 | +0.02 |
| O1 | 3 | 0.516 0.484 0.188 | 6 | 7.020 | -1.020 | 10.38 | 1.35 | +0.03, +0.03, +0.03 |
| O2 | 3 | 0.496 0.504 0.786 | 6 | 6.939 | -0.939 | 10.44 | 1.36 | +0.18, +0.18, +0.18 |
| O3 | 1 | 0.000 0.000 0.790 | 6 | 7.028 | -1.028 | 9.63 | 1.32 | +0.04 |
| O4 | 1 | 0.667 0.333 0.373 | 6 | 7.110 | -1.110 | 10.09 | 1.34 | +0.06 |
| O5 | 3 | 0.298 0.149 0.602 | 6 | 7.073 | -1.073 | 9.72 | 1.32 | +0.06, +0.06, +0.06 |
| O6 | 1 | 0.333 0.667 0.613 | 6 | 7.084 | -1.084 | 10.04 | 1.34 | +0.04 |
| O7 | 3 | 0.149 0.299 0.383 | 6 | 7.092 | -1.092 | 9.93 | 1.33 | +0.06, +0.06, +0.06 |
| O8 | 1 | 0.000 0.000 0.192 | 6 | 7.031 | -1.031 | 10.94 | 1.38 | +0.04 |
| O9 | 3 | 0.373 0.186 0.979 | 6 | 7.055 | -1.055 | 10.51 | 1.36 | +0.15, +0.15, +0.15 |

For an error bar the charges were found again in r²SCAN+U with lighter settings: 500 eV, a 2×2×1 mesh, a grid of 80×80×160 points and no rVV10.

```
* Integrated atomic properties
# Integrable properties 1 to 4
# Id   cp   ncp   Name  Z   mult     Volume            Pop             Lap          electrons
  1    1    1      O    8   --   7.01014578E+01  9.01529583E+00 -2.43994867E-01  7.01819648E+00
  2    2    1      O    8   --   7.01044686E+01  9.01526930E+00  1.19499004E-01  7.01817969E+00
  3    3    2      O    8   --   7.02586455E+01  8.91038385E+00  2.67010598E-02  6.93060225E+00
  4    4    1      O    8   --   7.00861335E+01  9.01516155E+00  1.17925279E-01  7.01807193E+00
  5    5    2      O    8   --   7.02653667E+01  8.91045570E+00  4.07058346E-03  6.93067426E+00
  6    6    3      O    8   --   6.49047838E+01  9.04802837E+00 -1.59978172E-01  7.02379124E+00
  7    7    4      O    8   --   6.80495395E+01  9.06398858E+00  1.41243219E-01  7.10656599E+00
  8    8    5      O    8   --   6.55341452E+01  9.09250986E+00 -4.83010561E-01  7.07022125E+00
  9    9    5      O    8   --   6.55353395E+01  9.09251658E+00 -4.77132482E-01  7.07022798E+00
  10   10   6      O    8   --   6.77261341E+01  9.07027122E+00 -1.59050846E-01  7.08037617E+00
  11   11   7      O    8   --   6.69310197E+01  9.10851442E+00  1.02333542E-01  7.08732067E+00
  12   12   5      O    8   --   6.55364458E+01  9.09256457E+00 -6.20218587E-01  7.07026136E+00
  13   13   7      O    8   --   6.69314484E+01  9.10853310E+00 -1.32315053E+00  7.08734901E+00
  14   14   7      O    8   --   6.69293206E+01  9.10850593E+00  9.08570530E-02  7.08731218E+00
  15   15   2      O    8   --   7.02479307E+01  8.91028462E+00  1.78412647E-03  6.93050321E+00
  16   16   8      O    8   --   7.37130937E+01  9.05243314E+00 -5.48426359E-01  7.02623401E+00
  17   17   9      O    8   --   7.09729132E+01  9.05538494E+00  3.83239055E+00  7.05510755E+00
  18   18   9      O    8   --   7.09722055E+01  9.05537814E+00  3.81425424E+00  7.05510074E+00
  19   19   9      O    8   --   7.09613957E+01  9.05526208E+00  5.32138161E+00  7.05497332E+00
  20   20   10     Co   27  --   4.67633205E+01  2.42165217E+01  1.35347930E-01  1.54492279E+01
  21   21   11     Co   27  --   4.72476183E+01  2.56695057E+01  7.11801518E-02  1.54894423E+01
  22   22   11     Co   27  --   4.72519024E+01  2.56695538E+01  7.61528172E-02  1.54894904E+01
  23   23   12     Co   27  --   4.79137867E+01  2.40707303E+01  5.87232174E-02  1.54247319E+01
  24   24   11     Co   27  --   4.72548346E+01  2.56687649E+01  4.82699324E-01  1.54895431E+01
  25   25   10     Co   27  --   4.67627520E+01  2.42165236E+01  2.76957655E-02  1.54492213E+01
  26   26   13     Co   27  --   4.71711693E+01  2.94270350E+01 -3.60817724E-01  1.54954535E+01
  27   27   14     Co   27  --   6.68101215E+01  2.45468291E+01 -2.19053500E-01  1.55674930E+01
  28   28   10     Co   27  --   4.67632419E+01  2.42165320E+01  2.42745341E-02  1.54492297E+01
  29   29   15     Co   27  --   4.39784671E+01  2.41234829E+01 -2.32858925E-01  1.54835337E+01
  30   30   16     Co   27  --   5.95181111E+01  2.49965550E+01 -5.48058372E+00  1.54258872E+01
  31   31   17     Co   27  --   6.76715098E+01  2.46690154E+01  3.24618519E+00  1.55550762E+01
  32   32   18     Pb   82  --   1.32913634E+02  7.35069663E+01 -7.38642292E+00  1.45106028E+01
------------------------------------------------------------------------------------------------
  Sum                            2.05378226E+03  5.46778758E+02 -9.05053810E-12  3.34000002E+02
```

critic2 took 2.9 s, reading the grids included, with 16 threads (AMD EPYC).

Then they were found with those settings in the hybrid HSE06, with no U.

```
       N       E                     dE             d eps       ncg     rms          rms(c)
DAV:   1    -0.286376989958E+03   -0.28638E+03   -0.70495E+00  2472   0.419E+01    0.406E+00
DAV:   2    -0.286374641331E+03    0.23486E-02   -0.16608E+00  2712   0.386E+01    0.231E+00
DAV:   3    -0.286365452108E+03    0.91892E-02   -0.57957E-01  2832   0.158E+01    0.200E+00
DAV:   4    -0.286356814940E+03    0.86372E-02   -0.27619E-01  2760   0.136E+01    0.152E+00
DAV:   5    -0.286364337625E+03   -0.75227E-02   -0.15687E-01  2616   0.114E+01    0.117E+00
DAV:   6    -0.286370860381E+03   -0.65228E-02   -0.67240E-02  2648   0.675E+00    0.106E+00
DAV:   7    -0.286370959583E+03   -0.99202E-04   -0.45254E-02  2368   0.726E+00    0.735E-01
DAV:   8    -0.286377138791E+03   -0.61792E-02   -0.24320E-02  2480   0.343E+00    0.815E-01
DAV:   9    -0.286378373864E+03   -0.12351E-02   -0.14959E-02  1888   0.525E+00    0.598E-01
DAV:  10    -0.286393997961E+03   -0.15624E-01   -0.14526E-02  1920   0.289E+00    0.783E-01
DAV:  11    -0.286473939432E+03   -0.79941E-01   -0.21412E-02  1968   0.645E+00    0.130E+00
DAV:  12    -0.286688242756E+03   -0.21430E+00   -0.11132E-01  2096   0.129E+01    0.221E+00
DAV:  13    -0.286840369639E+03   -0.15213E+00   -0.23846E-01  2496   0.193E+01    0.174E+00
DAV:  14    -0.286911580598E+03   -0.71211E-01   -0.29261E-01  2720   0.115E+01    0.145E+00
DAV:  15    -0.286936102774E+03   -0.24522E-01   -0.81051E-02  2608   0.459E+00    0.122E+00
DAV:  16    -0.286940854651E+03   -0.47519E-02   -0.38610E-02  2320   0.422E+00    0.947E-01
DAV:  17    -0.286943403379E+03   -0.25487E-02   -0.24759E-02  2320   0.244E+00    0.743E-01
DAV:  18    -0.286945175225E+03   -0.17718E-02   -0.13486E-02  2168   0.159E+00    0.597E-01
DAV:  19    -0.286946401367E+03   -0.12261E-02   -0.69114E-03  1784   0.124E+00    0.490E-01
DAV:  20    -0.286947377295E+03   -0.97593E-03   -0.41804E-03  1504   0.104E+00    0.408E-01
DAV:  21    -0.286948214968E+03   -0.83767E-03   -0.35820E-03  1408   0.894E-01    0.344E-01
DAV:  22    -0.286948946496E+03   -0.73153E-03   -0.32500E-03  1472   0.787E-01    0.296E-01
DAV:  23    -0.286949562326E+03   -0.61583E-03   -0.23734E-03  1216   0.672E-01    0.259E-01
DAV:  24    -0.286950000910E+03   -0.43858E-03   -0.11225E-03  1088   0.625E-01    0.226E-01
DAV:  25    -0.286950372550E+03   -0.37164E-03   -0.14546E-03  1152   0.574E-01    0.198E-01
DAV:  26    -0.286950690919E+03   -0.31837E-03   -0.13454E-03  1112   0.557E-01
   1 F= -.28695069E+03 E0= -.28694104E+03  d E =-.193021E-01  mag=    12.0000
```

```
* Integrated atomic properties
# Integrable properties 1 to 4
# Id   cp   ncp   Name  Z   mult     Volume            Pop             Lap          electrons
  1    1    1      O    8   --   7.04144028E+01  9.03556495E+00 -2.42535677E-01  7.03841101E+00
  2    2    1      O    8   --   7.03877258E+01  9.03519740E+00  1.22631702E-01  7.03804697E+00
  3    3    2      O    8   --   7.02794736E+01  8.92091739E+00  3.37184712E-02  6.94003059E+00
  4    4    1      O    8   --   7.03877210E+01  9.03519634E+00  1.22627007E-01  7.03804667E+00
  5    5    2      O    8   --   7.02762461E+01  8.92087034E+00 -5.57093666E-03  6.93997927E+00
  6    6    3      O    8   --   6.51724203E+01  9.06884534E+00 -1.91094387E-01  7.04457746E+00
  7    7    4      O    8   --   6.80064584E+01  9.07174079E+00  8.66375727E-02  7.11448795E+00
  8    8    5      O    8   --   6.53906638E+01  9.09822812E+00 -4.00842983E-01  7.07556243E+00
  9    9    5      O    8   --   6.53906529E+01  9.09822847E+00 -4.00815037E-01  7.07556341E+00
  10   10   6      O    8   --   6.76649133E+01  9.07475466E+00 -1.73596204E-01  7.08457047E+00
  11   11   7      O    8   --   6.69555029E+01  9.11820001E+00  8.70564611E-02  7.09691971E+00
  12   12   5      O    8   --   6.54057816E+01  9.09853186E+00 -5.38227308E-01  7.07585290E+00
  13   13   7      O    8   --   6.69702364E+01  9.11847985E+00 -1.25974492E+00  7.09721536E+00
  14   14   7      O    8   --   6.69555102E+01  9.11820106E+00  8.70249967E-02  7.09692049E+00
  15   15   2      O    8   --   7.02763071E+01  8.92086787E+00 -5.56950528E-03  6.93997908E+00
  16   16   8      O    8   --   7.41947801E+01  9.07610118E+00 -3.49714935E-01  7.05010679E+00
  17   17   9      O    8   --   7.12406354E+01  9.06996946E+00  4.41698196E+00  7.07038661E+00
  18   18   9      O    8   --   7.12406595E+01  9.06996756E+00  4.41706428E+00  7.07038626E+00
  19   19   9      O    8   --   7.12405343E+01  9.07012261E+00  4.32462265E+00  7.07053749E+00
  20   20   10     Co   27  --   4.69851800E+01  2.42184813E+01  1.26397074E-01  1.54506338E+01
  21   21   11     Co   27  --   4.73619440E+01  2.56648307E+01  7.41187195E-02  1.54848228E+01
  22   22   11     Co   27  --   4.73619416E+01  2.56648304E+01  7.41306831E-02  1.54848227E+01
  23   23   12     Co   27  --   4.74216356E+01  2.39881693E+01  3.62410113E-02  1.53447608E+01
  24   24   11     Co   27  --   4.73964755E+01  2.56645509E+01  3.03796671E-01  1.54853775E+01
  25   25   10     Co   27  --   4.69712610E+01  2.42182272E+01  3.41987431E-02  1.54503720E+01
  26   26   13     Co   27  --   4.73153352E+01  2.94219158E+01 -3.47014179E-01  1.54901560E+01
  27   27   14     Co   27  --   6.71539458E+01  2.45724324E+01 -3.82564699E-01  1.55936529E+01
  28   28   10     Co   27  --   4.69712736E+01  2.42182282E+01  3.41998768E-02  1.54503722E+01
  29   29   15     Co   27  --   4.42497706E+01  2.41457695E+01 -4.01742124E-01  1.55059204E+01
  30   30   16     Co   27  --   5.81775932E+01  2.48661780E+01 -4.41793393E+00  1.52965205E+01
  31   31   17     Co   27  --   6.73633248E+01  2.46399549E+01  3.15336870E+00  1.55261849E+01
  32   32   18     Pb   82  --   1.31201950E+02  7.34758706E+01 -8.41784975E+00  1.44788253E+01
------------------------------------------------------------------------------------------------
  Sum                            2.05378226E+03  5.46779425E+02 -8.21742674E-12  3.34000003E+02
```

The error bar is the root of the sum of the squares of the two changes in each element's mean. It covers the settings and the choice between these two functionals, and not the choice of how to divide space.

| Element | First run (e) | Lighter settings (e) | HSE06 (e) | ± |
| --- | --- | --- | --- | --- |
| Co | +1.525 | +1.519 | +1.536 | 0.018 |
| Pb | +1.481 | +1.489 | +1.521 | 0.033 |
| O | -1.041 | -1.038 | -1.050 | 0.013 |

Hirshfeld's rule divides space otherwise. It shares the density at each point among the atoms in proportion to their free, neutral densities, and usually gives smaller charges. Here it was applied to the smooth valence density of the first run.

```
* Integrated atomic properties
# Integrable properties 1 to 4
# Id   cp   ncp   Name  Z   mult     Volume            Pop             Lap          electrons
  1    1    1      O    8   --   4.77001883E+01  8.21595620E+00 -1.99345984E+00  6.22054753E+00
  2    2    1      O    8   --   4.77002308E+01  8.21595948E+00 -1.99580419E+00  6.22055151E+00
  3    3    2      O    8   --   4.83995757E+01  8.18554849E+00 -1.84119486E+00  6.19697696E+00
  4    4    1      O    8   --   4.77002307E+01  8.21595947E+00 -1.99580420E+00  6.22055151E+00
  5    5    2      O    8   --   4.83996601E+01  8.18555198E+00 -1.84243276E+00  6.19698289E+00
  6    6    3      O    8   --   4.43363172E+01  8.19603281E+00 -2.01451035E+00  6.19971471E+00
  7    7    4      O    8   --   4.45459035E+01  8.21500321E+00 -2.14781555E+00  6.22322464E+00
  8    8    5      O    8   --   4.38709472E+01  8.17442604E+00 -2.09102245E+00  6.20879130E+00
  9    9    5      O    8   --   4.38709470E+01  8.17442604E+00 -2.09102245E+00  6.20879130E+00
  10   10   6      O    8   --   4.46631124E+01  8.21321633E+00 -2.10307146E+00  6.21501922E+00
  11   11   7      O    8   --   4.42050578E+01  8.18176683E+00 -2.09458215E+00  6.21570072E+00
  12   12   5      O    8   --   4.38710506E+01  8.17443140E+00 -2.09146897E+00  6.20879775E+00
  13   13   7      O    8   --   4.42049792E+01  8.18176518E+00 -2.09711896E+00  6.21569888E+00
  14   14   7      O    8   --   4.42050580E+01  8.18176684E+00 -2.09458214E+00  6.21570072E+00
  15   15   2      O    8   --   4.83996601E+01  8.18555198E+00 -1.84243274E+00  6.19698289E+00
  16   16   8      O    8   --   4.91979036E+01  8.26380550E+00 -2.01398645E+00  6.22316646E+00
  17   17   9      O    8   --   4.74416291E+01  8.28721538E+00 -1.97315633E+00  6.24025020E+00
  18   18   9      O    8   --   4.74416288E+01  8.28721537E+00 -1.97315631E+00  6.24025019E+00
  19   19   9      O    8   --   4.74417823E+01  8.28725495E+00 -1.97566748E+00  6.24026054E+00
  20   20   10     Co   27  --   7.85135697E+01  2.97358670E+01  3.03715661E+00  1.67322470E+01
  21   21   11     Co   27  --   7.89447724E+01  2.77074546E+01  2.99856409E+00  1.67566222E+01
  22   22   11     Co   27  --   7.89447731E+01  2.77074546E+01  2.99856411E+00  1.67566223E+01
  23   23   12     Co   27  --   8.27923764E+01  3.14162846E+01  3.12193790E+00  1.67042995E+01
  24   24   11     Co   27  --   7.89448404E+01  2.77085679E+01  2.99320088E+00  1.67566260E+01
  25   25   10     Co   27  --   7.85136883E+01  2.97356790E+01  3.03698515E+00  1.67322539E+01
  26   26   13     Co   27  --   7.68749269E+01  2.65462512E+01  2.97078949E+00  1.67536308E+01
  27   27   14     Co   27  --   1.00060866E+02  2.69242268E+01  2.67645120E+00  1.66097334E+01
  28   28   10     Co   27  --   7.85136886E+01  2.97356790E+01  3.03698515E+00  1.67322539E+01
  29   29   15     Co   27  --   7.44693407E+01  3.05312349E+01  2.90410445E+00  1.67575268E+01
  30   30   16     Co   27  --   9.98521690E+01  2.70092170E+01  2.84807436E+00  1.66228059E+01
  31   31   17     Co   27  --   1.02636274E+02  3.26045286E+01  2.63524199E+00  1.65988235E+01
  32   32   18     Pb   82  --   1.67125109E+02  8.02174761E+01  3.01423423E+00  1.53785922E+01
------------------------------------------------------------------------------------------------
  Sum                            2.05378226E+03  5.83602775E+02 -1.88268512E-10  3.33999997E+02
```

critic2 took 16.0 s, reading the grids included, with 16 threads (AMD EPYC).

| Element | Valence | Mean N | Hirshfeld charge (e) | Bader charge (e) |
| --- | --- | --- | --- | --- |
| Co | 17 | 16.709 | +0.291 | +1.525 |
| Pb | 16 | 15.379 | +0.621 | +1.481 |
| O | 6 | 6.216 | -0.216 | -1.041 |

The nominal charges are oxidation states that were assumed with the composition, and not calculated, so they need not be this structure's. Against them the mean Bader charges are Co +1.53 for +3 (51%), Pb +1.48 for +2 (74%) and O -1.04 for -2 (52%).

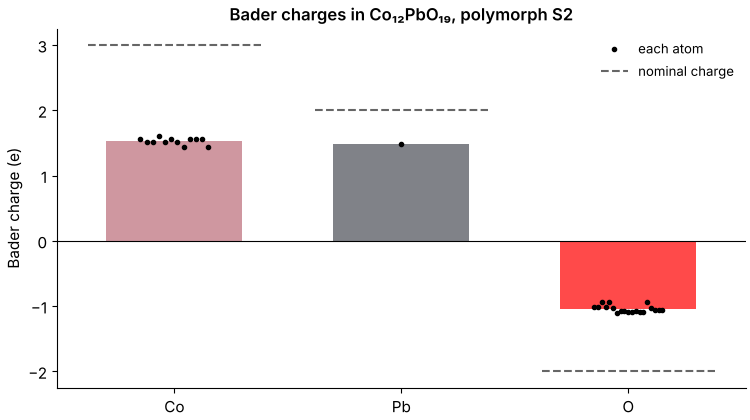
The Bader charge of each atom (dots) and each element's mean (bars), with the assumed nominal charges (dashed).

Neighbours are pairs with no third atom in the sphere that they span, and within 1.2 times either atom's nearest distance, with each distance scaled by the two covalent radii. A contact with under a fifth of the density of the densest one between the same elements is left out, as is one whose line dips twice. Along each pair's straight line the density of all electrons was interpolated, and its least value found. That lies close to the bond critical point of an unbent bond. It is low where closed shells touch, and higher where electrons are shared. Its place divides the distance into two radii.

| Pair | Distance (Å) | In the cell | Least density (e/Å³) | First radius (Å) | Second radius (Å) |
| --- | --- | --- | --- | --- | --- |
| Co7–O9 | 1.820 | 3 | 0.852 | 0.89 | 0.93 |
| Co1–O2 | 1.846 | 6 | 0.804 | 0.89 | 0.96 |
| Co6–O9 | 1.849 | 3 | 0.798 | 0.89 | 0.96 |
| Co6–O1 | 1.865 | 3 | 0.800 | 0.90 | 0.97 |
| Co2–O1 | 1.880 | 6 | 0.728 | 0.88 | 1.00 |
| Co1–O3 | 1.882 | 3 | 0.740 | 0.90 | 0.98 |
| Co3–O2 | 1.882 | 3 | 0.737 | 0.90 | 0.98 |
| Co4–O7 | 1.892 | 3 | 0.704 | 0.89 | 1.00 |
| Co4–O5 | 1.892 | 3 | 0.700 | 0.89 | 1.00 |
| Co2–O8 | 1.895 | 3 | 0.718 | 0.89 | 1.00 |
| Co8–O7 | 1.896 | 3 | 0.709 | 0.93 | 0.97 |
| Co2–O7 | 1.905 | 6 | 0.669 | 0.90 | 1.01 |
| Co3–O9 | 1.907 | 3 | 0.709 | 0.92 | 0.99 |
| Co5–O5 | 1.907 | 3 | 0.687 | 0.93 | 0.97 |
| Co5–O4 | 1.907 | 1 | 0.694 | 0.93 | 0.97 |
| Co1–O6 | 1.916 | 3 | 0.665 | 0.90 | 1.02 |
| Co1–O5 | 1.918 | 6 | 0.668 | 0.90 | 1.02 |
| Co2–O4 | 1.926 | 3 | 0.637 | 0.91 | 1.02 |
| Co8–O6 | 1.932 | 1 | 0.642 | 0.95 | 0.99 |
| Co7–O3 | 2.020 | 1 | 0.519 | 0.97 | 1.05 |
| Co3–Co6 | 2.424 | 1 | 0.321 | 1.21 | 1.21 |
| Pb–O1 | 2.465 | 3 | 0.319 | 1.31 | 1.16 |
| Pb–O9 | 2.888 | 6 | 0.141 | 1.53 | 1.36 |
| Co7–Pb | 3.324 | 3 | 0.088 | 1.56 | 1.76 |

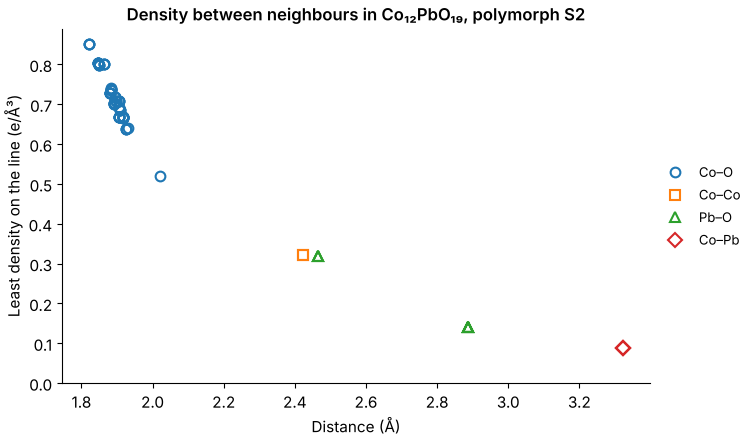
The least electron density on the straight line between each pair of neighbours, against their distance.

This is the density in e/Å³ along the densest contact of each pair of elements, against the share of the way from the first atom to the second.

| Share | Co–O, 1.82 Å | Co–Co, 2.42 Å | Pb–O, 2.46 Å | Co–Pb, 3.32 Å |
| --- | --- | --- | --- | --- |
| 0.15 | 31.2 | 22.1 | 33 | 7.58 |
| 0.20 | 19.9 | 9.34 | 14.5 | 2.03 |
| 0.25 | 10.4 | 3.63 | 6.69 | 0.641 |
| 0.30 | 5.06 | 1.51 | 3.02 | 0.273 |
| 0.35 | 2.5 | 0.739 | 1.43 | 0.157 |
| 0.40 | 1.38 | 0.449 | 0.75 | 0.111 |
| 0.45 | 0.946 | 0.344 | 0.451 | 0.0903 |
| 0.50 | 0.853 | 0.321 | 0.334 | 0.0908 |
| 0.55 | 0.972 | 0.349 | 0.328 | 0.116 |
| 0.60 | 1.28 | 0.461 | 0.416 | 0.185 |
| 0.65 | 1.8 | 0.754 | 0.624 | 0.348 |
| 0.70 | 2.6 | 1.54 | 1.04 | 0.733 |
| 0.75 | 3.75 | 3.69 | 1.82 | 1.77 |
| 0.80 | 5.24 | 9.47 | 3.18 | 4.89 |
| 0.85 | 7.15 | 22.4 | 5.28 | 14 |

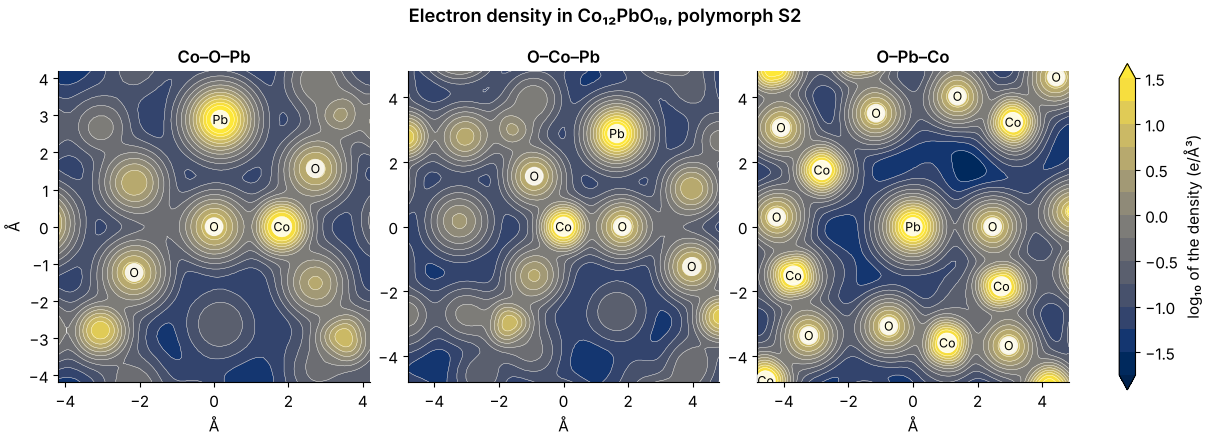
The density of all electrons in planes through Co–O–Pb, O–Co–Pb and O–Pb–Co, with contours a quarter of a decade apart. Atoms within 0.35 Å of a plane are labelled.

The electron localisation function, ELF, is near 1 where electrons pair, 0.5 in a uniform gas, and near 0 between closed shells. It was found from the smooth valence orbitals, as the mean of the two spins', on a grid of 36×36×70 points, so it is only qualitative near a nucleus, and means nothing inside the cores. These are its values along the same lines.

| Share | Co–O | Co–Co | Pb–O | Co–Pb |
| --- | --- | --- | --- | --- |
| 0.25 | 0.56 | 0.46 | 0.15 | 0.14 |
| 0.30 | 0.42 | 0.30 | 0.22 | 0.09 |
| 0.35 | 0.27 | 0.18 | 0.33 | 0.07 |
| 0.40 | 0.16 | 0.12 | 0.35 | 0.07 |
| 0.45 | 0.12 | 0.11 | 0.24 | 0.06 |
| 0.50 | 0.21 | 0.12 | 0.15 | 0.07 |
| 0.55 | 0.43 | 0.12 | 0.19 | 0.12 |
| 0.60 | 0.67 | 0.13 | 0.41 | 0.24 |
| 0.65 | 0.81 | 0.19 | 0.68 | 0.39 |
| 0.70 | 0.84 | 0.32 | 0.83 | 0.45 |
| 0.75 | 0.81 | 0.47 | 0.87 | 0.35 |

| Pair | Mean ELF where the density is least |
| --- | --- |
| Co–O | 0.15 |
| Co–Co | 0.12 |
| Pb–O | 0.11 |
| Co–Pb | 0.06 |

Its maxima above 0.6 that lie over 0.45 Å from every nucleus mark bonding pairs, lone pairs, or the closed outer shell of an anion or a cation. One this close to a heavy atom can lie inside its core. In a void with almost no density the function is unreliable. Those over 0.5 Å beyond the nearest atom's covalent radius aren't listed. This is the highest beside each site.

| Nearest site | ELF | Fractional position | Distance (Å) | Next nearest | Its distance (Å) |
| --- | --- | --- | --- | --- | --- |
| O3 | 0.88 | 0.000 0.000 0.843 | 0.59 | Co7 | 1.43 |
| O8 | 0.88 | 0.000 0.000 0.143 | 0.54 | Co7 | 1.89 |
| O1 | 0.88 | 0.083 0.556 0.171 | 0.59 | Pb | 1.95 |
| O2 | 0.87 | 0.472 0.917 0.829 | 0.60 | Co1 | 1.96 |
| O5 | 0.87 | 0.222 0.111 0.557 | 0.62 | Co4 | 1.30 |
| O9 | 0.86 | 0.722 0.056 0.986 | 0.66 | Co7 | 1.75 |
| O7 | 0.86 | 0.778 0.889 0.429 | 0.62 | Co4 | 1.29 |
| O4 | 0.86 | 0.722 0.278 0.357 | 0.57 | Co2 | 1.38 |
| O6 | 0.86 | 0.278 0.722 0.629 | 0.57 | Co1 | 1.37 |

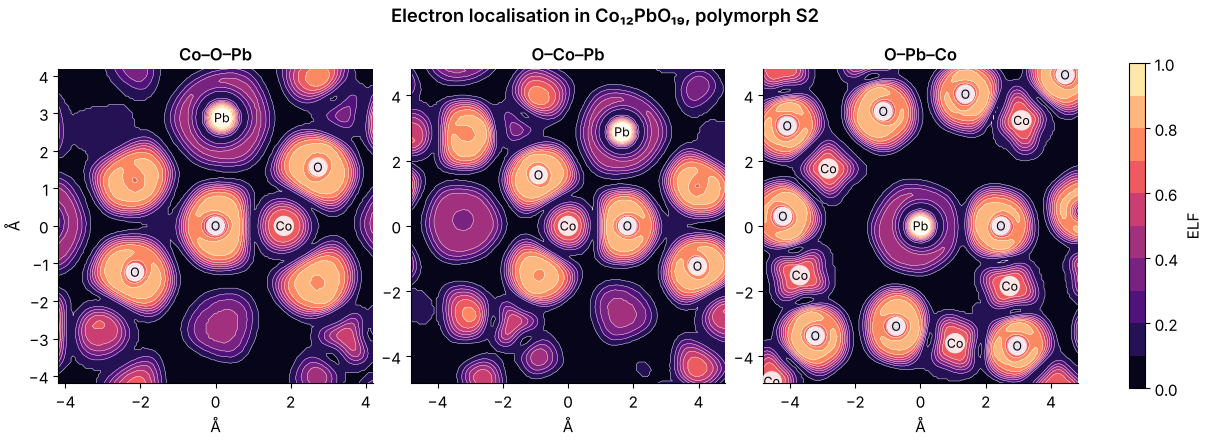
The electron localisation function of the valence electrons in planes through Co–O–Pb, O–Co–Pb and O–Pb–Co. Atoms within 0.35 Å of a plane are labelled, and values inside their cores mean nothing. Any specks or ragged edges where the density is low are numerical noise.

VASP averages an electron's electrostatic energy in the smooth density over a small sphere round each nucleus. Between atoms of one element, a lower energy tends to bind the core electrons more tightly. It isn't a core level, which also feels exchange and correlation, and the true shape of the atom's own shells inside its sphere. So calculated core levels can split by more or less. These are VASP's values in eV, with the atoms in order of atomic number.

```
 average (electrostatic) potential at core
       1-117.9915       2-117.9912       3-118.2670       4-117.9912       5-118.2670
       6-118.3076       7-117.9832       8-118.3993       9-118.3993      10-118.3392
      11-118.1769      12-118.3994      13-118.1768      14-118.1769      15-118.2670
      16-117.5593      17-118.1866      18-118.1866      19-118.1865      20 -90.5083
      21 -89.8098      22 -89.8098      23 -91.1372      24 -89.8098      25 -90.5083
      26 -90.0272      27 -89.8767      28 -90.5083      29 -90.7412      30 -90.7255
      31 -89.8673      32 -54.6236
```

| Site | Energy at the core (eV) | Below the element's mean (eV) | Madelung potential of the Bader charges (V) | Of the nominal charges (V) |
| --- | --- | --- | --- | --- |
| Co1 | -90.508 | +0.23 | -18.85 | -37.01 |
| Co2 | -89.810 | -0.47 | -19.41 | -34.48 |
| Co3 | -91.137 | +0.86 | -19.70 | -42.97 |
| Co4 | -90.027 | -0.25 | -18.76 | -30.24 |
| Co5 | -89.877 | -0.40 | -16.45 | -28.12 |
| Co6 | -90.741 | +0.46 | -19.61 | -41.53 |
| Co7 | -90.725 | +0.45 | -18.35 | -40.78 |
| Co8 | -89.867 | -0.41 | -16.94 | -27.78 |
| Pb | -54.624 | 0.00 | -13.33 | -24.86 |
| O1 | -117.991 | -0.18 | +12.23 | +23.29 |
| O2 | -118.267 | +0.10 | +12.21 | +21.54 |
| O3 | -118.308 | +0.14 | +13.84 | +23.72 |
| O4 | -117.983 | -0.19 | +14.09 | +32.31 |
| O5 | -118.399 | +0.23 | +14.48 | +31.21 |
| O6 | -118.339 | +0.17 | +14.57 | +30.43 |
| O7 | -118.177 | +0.01 | +14.05 | +32.68 |
| O8 | -117.559 | -0.61 | +11.89 | +23.38 |
| O9 | -118.187 | +0.02 | +13.51 | +19.78 |

The Madelung potentials are Ewald sums over point charges at the other nuclei. A higher one binds electrons more tightly, but it leaves out the atom's own charge and the shapes of its neighbours, so it need not follow small shifts. Their energy, E = ½ Σ qV, is -9.81 eV per atom with the Bader charges and -36.22 with the nominal ones.

## The vibrations under pressure: polymorph S2 of Co12PbO19

The modes are from r²SCAN+rVV10 with a Hubbard U of 6.18 eV on Co, in our DFT code. The log of the vibrations tells of the spins and the U.

Pressure shortens bonds and usually raises their frequencies, and a mode that falls instead may point to a coming distortion. The elastic constants and the atoms' shifts under strain, from strained cells, gave the cell and the atoms for a small pressure of each sign. Each of those cells then had its force constants calculated as the relaxed one had, by displacements of 0.015 Å in r²SCAN+rVV10 with a Hubbard U of 6.18 eV on Co, in our DFT code.

The relaxed cell was strained in each of the six ways, in both senses, with the atoms held at their fractional places. The stress in GPa, positive in tension, and the forces in eV/Å are from r²SCAN+rVV10 with a Hubbard U of 6.18 eV on Co on a mesh of 8×8×4 k-points. Shears are engineering strains, and tensors are listed as xx, yy, zz, yz, xz and xy. Our DFT code returned:

```
strain xx +1%
stress 2.5807 1.1099 0.9905 0.0551 -0.0551 -0.0174
O1 -0.03643 0.01202 0.01212
O2 0.00859 -0.00478 0.03160
O3 0.01754 -0.02509 0.02883
O4 0.02052 0.01235 -0.01695
O5 0.00341 0.02299 0.01624
O6 -0.00819 -0.02825 0.06630
O7 -0.01153 -0.04007 0.02453
O8 0.02503 0.00354 -0.01763
O9 0.00632 0.00767 -0.04718
O10 0.00987 0.03034 -0.08164
O11 -0.01369 -0.00947 0.05337
O12 -0.02868 0.01133 -0.02293
O13 0.00902 -0.02198 -0.00541
O14 -0.00509 -0.01621 -0.01213
O15 -0.05669 -0.01675 0.02444
O16 0.02801 0.03950 -0.04805
O17 -0.01681 -0.00015 -0.00466
O18 0.08309 -0.03628 0.02061
O19 -0.09533 -0.00057 0.00814
Co1 -0.00686 0.01080 0.01022
Co2 0.01912 -0.00868 0.00307
Co3 0.00340 0.00627 -0.00692
Co4 0.02075 -0.01301 0.10430
Co5 -0.02802 0.00129 0.00906
Co6 0.01756 0.04930 -0.03475
Co7 -0.00633 -0.00526 0.00823
Co8 0.00360 -0.06023 -0.04563
Co9 0.00120 0.00443 0.01195
Co10 0.02242 0.06397 -0.01511
Co11 0.07558 0.02667 -0.04153
Co12 0.00768 0.06782 0.06349
Pb1 -0.06912 -0.08353 -0.09582

strain xx -1%
stress -2.7532 -1.1965 -1.0733 -0.0504 0.0553 0.0211
O1 0.04016 -0.01583 -0.01426
O2 -0.00781 0.00222 -0.03704
O3 -0.01848 0.02486 -0.03162
O4 -0.02324 -0.01584 0.02173
O5 -0.00500 -0.02474 -0.02086
O6 0.00696 0.03225 -0.07007
O7 0.01049 0.04348 -0.02901
O8 -0.02540 -0.00645 0.01603
O9 -0.00424 -0.01039 0.04902
O10 -0.00776 -0.03363 0.08574
O11 0.01555 0.01036 -0.05910
O12 0.03004 -0.01347 0.02251
O13 -0.00963 0.02732 0.00827
O14 0.00526 0.01701 0.01384
O15 0.06247 0.02058 -0.02795
O16 -0.02620 -0.04380 0.05467
O17 0.02250 0.00003 0.00606
O18 -0.08600 0.03789 -0.02256
O19 0.10864 -0.00099 -0.01282
Co1 0.00961 -0.00929 -0.00619
Co2 -0.01904 0.00994 -0.00269
Co3 -0.00577 -0.00558 0.00697
Co4 -0.01647 0.01971 -0.11120
Co5 0.02972 -0.00027 -0.00882
Co6 -0.02363 -0.05646 0.03988
Co7 0.00635 0.00849 -0.01154
Co8 -0.00676 0.06642 0.05257
Co9 -0.00343 -0.00357 -0.00956
Co10 -0.02861 -0.06765 0.01653
Co11 -0.08978 -0.02996 0.04788
Co12 -0.00844 -0.07680 -0.07014
Pb1 0.06802 0.09415 0.10388

strain yy +1%
stress 1.1161 2.8786 1.0365 0.0096 -0.0399 -0.0688
O1 -0.00556 -0.04713 0.00531
O2 -0.01308 -0.00892 -0.00317
O3 -0.00836 0.04262 0.06475
O4 -0.00069 0.07844 0.01825
O5 0.00402 0.04727 0.00712
O6 -0.01481 0.00258 0.05330
O7 -0.01072 0.03672 0.04928
O8 -0.00318 -0.03802 -0.04458
O9 -0.01171 0.01380 0.00375
O10 0.01356 -0.02972 -0.09066
O11 0.02112 0.01051 -0.03502
O12 -0.00202 -0.03482 -0.04217
O13 -0.01310 0.03907 0.02663
O14 0.01340 0.02367 0.03284
O15 -0.01100 0.05862 0.06301
O16 0.01578 -0.04248 -0.05658
O17 0.01040 0.01633 0.00557
O18 0.05494 -0.05459 0.01368
O19 0.02537 -0.07459 -0.06776
Co1 -0.02504 -0.04499 -0.03105
Co2 0.01003 0.02174 -0.00308
Co3 -0.00917 -0.00981 -0.01254
Co4 0.01469 -0.01994 0.07767
Co5 -0.00207 -0.01195 -0.02209
Co6 -0.00152 0.01936 0.01283
Co7 0.00508 0.00783 -0.00741
Co8 0.00409 0.07792 -0.04848
Co9 0.03029 -0.06141 -0.03762
Co10 0.00202 -0.01807 -0.00771
Co11 -0.01754 -0.00787 -0.01323
Co12 -0.01864 -0.08397 0.06555
Pb1 -0.05667 0.09175 0.02381

strain yy -1%
stress -1.1904 -3.0870 -1.1243 -0.0312 0.0474 0.0667
O1 0.01079 0.05282 -0.00243
O2 0.01493 0.01135 0.00449
O3 0.00870 -0.05204 -0.07190
O4 0.00001 -0.08183 -0.02325
O5 -0.00368 -0.06403 -0.00027
O6 0.01286 -0.00654 -0.05553
O7 0.01388 -0.04283 -0.05550
O8 0.00137 0.04341 0.04792
O9 0.01377 -0.00787 -0.01416
O10 -0.00992 0.03296 0.09370
O11 -0.02233 -0.01836 0.04200
O12 0.00311 0.03831 0.04559
O13 0.01093 -0.04192 -0.03339
O14 -0.01388 -0.02971 -0.03776
O15 0.01601 -0.06824 -0.07309
O16 -0.01850 0.04808 0.06372
O17 -0.01689 -0.01717 -0.00246
O18 -0.06178 0.05215 -0.00963
O19 -0.03540 0.07613 0.07822
Co1 0.02514 0.05541 0.03748
Co2 -0.00845 -0.02249 0.00505
Co3 0.00634 0.01195 0.01304
Co4 -0.01050 0.03474 -0.08611
Co5 0.00333 0.01240 0.02462
Co6 -0.00217 -0.02067 -0.01214
Co7 -0.00511 -0.00545 0.00554
Co8 -0.00649 -0.09530 0.05609
Co9 -0.03215 0.06780 0.04304
Co10 0.00038 0.02519 0.00484
Co11 0.02449 0.01522 0.01655
Co12 0.02099 0.09972 -0.07076
Pb1 0.06013 -0.10321 -0.03338

strain zz +1%
stress 0.9900 1.0405 2.6246 0.0427 0.0288 -0.0361
O1 -0.00664 -0.02923 0.04542
O2 0.00942 0.00610 0.03320
O3 0.02034 0.01319 0.07357
O4 -0.03377 0.05274 0.06044
O5 0.00872 0.00383 0.02829
O6 -0.01089 -0.02516 0.02864
O7 0.02210 0.00486 -0.00192
O8 0.00646 -0.01476 -0.03834
O9 -0.01100 0.01097 -0.01832
O10 -0.00302 -0.00452 0.01321
O11 -0.00459 -0.03235 0.00299
O12 0.00034 -0.01023 -0.03716
O13 0.01844 0.02318 0.01676
O14 -0.02771 0.00367 -0.00799
O15 -0.01302 0.02199 0.01874
O16 -0.02764 -0.00270 -0.12682
O17 -0.00879 0.01968 -0.01056
O18 0.02651 -0.07607 0.05454
O19 0.03252 -0.01493 -0.07819
Co1 0.01819 0.01124 0.03287
Co2 0.01821 -0.00570 -0.01246
Co3 -0.00927 0.00521 0.00533
Co4 -0.02727 0.00398 -0.03619
Co5 0.01864 -0.00016 -0.01736
Co6 -0.00612 0.00524 0.03701
Co7 0.00626 -0.00860 -0.01420
Co8 -0.00234 0.00031 0.07350
Co9 -0.02304 -0.01587 0.03800
Co10 0.01512 0.04729 -0.05315
Co11 0.02125 0.01135 0.12521
Co12 0.00298 0.00370 -0.13802
Pb1 -0.03049 -0.00832 -0.09675

strain zz -1%
stress -1.0736 -1.1200 -2.7691 -0.0442 -0.0338 0.0397
O1 0.01095 0.03109 -0.04788
O2 -0.00985 -0.00838 -0.03453
O3 -0.02009 -0.01263 -0.07545
O4 0.03703 -0.05825 -0.06477
O5 -0.00847 -0.00294 -0.03066
O6 0.01137 0.02827 -0.01391
O7 -0.02404 -0.00536 0.01348
O8 -0.00904 0.01681 0.04011
O9 0.01322 -0.01579 0.02098
O10 0.00751 0.00566 -0.03348
O11 0.00402 0.03652 -0.00449
O12 0.00205 0.01094 0.04069
O13 -0.02353 -0.02361 -0.02058
O14 0.03260 -0.00564 0.00794
O15 0.01297 -0.02183 -0.01694
O16 0.03080 0.00186 0.13256
O17 0.01099 -0.02140 0.00928
O18 -0.03029 0.08364 -0.05958
O19 -0.03750 0.01336 0.08117
Co1 -0.01938 -0.01215 -0.03479
Co2 -0.01748 0.00623 0.01608
Co3 0.00738 -0.00387 -0.00588
Co4 0.03133 -0.00500 0.04546
Co5 -0.01900 -0.00107 0.02002
Co6 0.00456 -0.00406 -0.04081
Co7 -0.00753 0.01064 0.01176
Co8 0.00133 -0.00102 -0.08951
Co9 0.02231 0.01512 -0.04147
Co10 -0.01785 -0.04858 0.05700
Co11 -0.02343 -0.01562 -0.14333
Co12 -0.00276 -0.00472 0.16210
Pb1 0.02977 0.01173 0.09947

strain yz +2%
stress 0.0796 -0.0401 0.0161 1.7249 0.0697 -0.0721
O1 0.07901 -0.02903 -0.00871
O2 -0.03454 -0.01977 -0.00082
O3 -0.09787 0.12105 0.00533
O4 -0.04108 0.01065 0.07390
O5 -0.01821 -0.11061 0.02000
O6 0.01070 0.09542 -0.04615
O7 0.04080 0.09559 0.01474
O8 -0.09123 -0.04413 -0.03479
O9 -0.00286 0.12198 0.05142
O10 0.01068 -0.10793 -0.02726
O11 0.02334 -0.11902 -0.07988
O12 0.08357 -0.05099 -0.02964
O13 -0.12358 0.05978 0.02321
O14 0.07455 0.01428 0.02969
O15 0.08741 0.16103 0.03653
O16 -0.05672 -0.13369 -0.00867
O17 -0.01981 -0.00829 0.05596
O18 0.00697 -0.01458 -0.12709
O19 0.03366 -0.08962 -0.04700
Co1 0.06395 -0.10627 0.02965
Co2 -0.00519 -0.00066 0.01914
Co3 0.01489 -0.01893 -0.00733
Co4 0.02965 0.26373 -0.00684
Co5 0.02311 -0.00459 -0.02393
Co6 -0.01501 0.03382 -0.02757
Co7 0.02777 -0.03608 -0.00135
Co8 -0.00198 -0.12172 -0.00092
Co9 -0.05656 -0.10599 -0.01243
Co10 -0.10865 -0.00809 0.09974
Co11 0.04934 -0.05764 0.03399
Co12 -0.01016 0.13743 0.01988
Pb1 0.02397 0.07288 -0.02261

strain yz -2%
stress -0.1316 -0.1284 -0.1599 -1.7893 -0.0611 0.0839
O1 -0.07997 0.03128 0.01668
O2 0.04167 0.03001 0.00879
O3 0.09864 -0.12909 -0.01469
O4 0.03449 -0.01607 -0.08034
O5 0.01969 0.08867 -0.01513
O6 -0.01132 -0.10424 0.04268
O7 -0.03970 -0.10349 -0.03338
O8 0.08549 0.04951 0.04193
O9 0.00615 -0.13172 -0.06537
O10 -0.00765 0.11832 0.03725
O11 -0.01926 0.12498 0.09321
O12 -0.07943 0.05215 0.03675
O13 0.11829 -0.06376 -0.02795
O14 -0.07535 -0.03183 -0.04085
O15 -0.08765 -0.16731 -0.04386
O16 0.05530 0.14421 0.02696
O17 0.01676 0.00417 -0.05509
O18 -0.00841 0.02894 0.12928
O19 -0.03477 0.11481 0.05209
Co1 -0.06176 0.10821 -0.03003
Co2 0.00729 0.00374 -0.01996
Co3 -0.01549 0.01768 0.00703
Co4 -0.02682 -0.23834 -0.00617
Co5 -0.02407 0.00437 0.02307
Co6 0.01629 -0.03219 0.01955
Co7 -0.02276 0.03407 0.00358
Co8 -0.00071 0.11585 0.00669
Co9 0.05071 0.11179 0.01587
Co10 0.09500 -0.00282 -0.09097
Co11 -0.05192 0.05218 -0.03740
Co12 0.01078 -0.13045 -0.01901
Pb1 -0.00959 -0.08369 0.01895

strain xz +2%
stress -0.1963 -0.1150 -0.0093 0.0930 1.7872 0.1022
O1 0.09223 0.06353 -0.04178
O2 0.10026 -0.07262 0.00333
O3 0.00593 -0.09536 0.01709
O4 -0.08002 -0.00882 -0.05040
O5 0.14891 -0.00410 -0.01190
O6 0.11963 0.00969 -0.03390
O7 0.04985 -0.00892 0.00410
O8 0.05888 -0.06937 0.02812
O9 -0.08164 -0.00523 -0.00289
O10 -0.13753 0.00101 0.00655
O11 0.10198 0.03188 -0.03276
O12 0.05812 0.08578 -0.03806
O13 -0.06296 -0.05227 0.10045
O14 -0.08547 0.11043 -0.04808
O15 0.02470 0.08536 -0.00957
O16 -0.07329 0.00498 0.02948
O17 -0.01125 -0.03281 -0.02123
O18 0.03526 -0.01555 0.03771
O19 -0.00178 -0.00864 0.06819
Co1 -0.01468 0.07178 0.05681
Co2 -0.00741 -0.03257 0.03929
Co3 0.01203 -0.00913 -0.03640
Co4 0.22200 0.03846 -0.03935
Co5 -0.00614 -0.01505 -0.02095
Co6 -0.14450 -0.00842 -0.00629
Co7 0.00426 -0.03306 0.00449
Co8 -0.12546 -0.00637 0.00301
Co9 -0.01290 -0.06395 -0.06337
Co10 -0.05015 0.05957 0.07821
Co11 -0.09555 0.02638 0.05285
Co12 0.13750 0.00259 0.00110
Pb1 -0.18087 -0.04924 -0.07377

strain xz -2%
stress 0.0223 0.0585 -0.1345 -0.0364 -1.7948 -0.1089
O1 -0.08187 -0.08471 0.03520
O2 -0.09610 0.06853 -0.00955
O3 -0.00499 0.10302 -0.02230
O4 0.07444 0.00180 0.06139
O5 -0.14248 0.00589 0.00589
O6 -0.12208 -0.00400 0.02607
O7 -0.04423 0.02235 -0.02470
O8 -0.06828 0.07078 -0.03799
O9 0.07663 -0.00066 0.00951
O10 0.13958 -0.00517 0.00664
O11 -0.09595 -0.02554 0.01660
O12 -0.05367 -0.08304 0.03559
O13 0.04744 0.07032 -0.10102
O14 0.09189 -0.11648 0.05365
O15 -0.01880 -0.07398 0.00825
O16 0.06655 -0.02324 -0.01168
O17 0.01772 0.03169 0.02365
O18 -0.03733 0.02091 -0.03606
O19 0.00311 0.00805 -0.06346
Co1 0.01604 -0.07154 -0.05737
Co2 0.00767 0.03475 -0.03653
Co3 -0.01353 0.00754 0.03453
Co4 -0.22378 -0.04637 0.03279
Co5 0.00932 0.01512 0.02395
Co6 0.13803 -0.00266 0.01207
Co7 -0.00651 0.04106 -0.00108
Co8 0.12584 0.00953 0.00458
Co9 0.01324 0.06239 0.05841
Co10 0.04279 -0.06861 -0.07267
Co11 0.09058 -0.02707 -0.05614
Co12 -0.13913 -0.00853 -0.00223
Pb1 0.18775 0.06782 0.08421

strain xy +2%
stress -0.0928 -0.1883 -0.1158 -0.0591 0.1160 1.7190
O1 0.00858 -0.03980 0.09479
O2 -0.01687 0.02432 -0.00741
O3 -0.04778 -0.04009 -0.07845
O4 0.07524 0.02546 -0.01517
O5 -0.07358 -0.00408 -0.01833
O6 -0.06878 -0.00464 0.02407
O7 -0.02628 0.00904 -0.00548
O8 -0.00427 0.02030 -0.03875
O9 0.07423 -0.02036 -0.01381
O10 0.07549 0.00665 -0.00725
O11 -0.08377 0.00578 -0.00252
O12 -0.00645 -0.01543 0.02266
O13 -0.03716 0.03132 -0.10935
O14 -0.02806 -0.05046 0.04784
O15 -0.02714 0.01210 0.05308
O16 0.02160 0.00031 -0.00782
O17 -0.01294 0.04655 -0.02610
O18 -0.09257 0.13167 -0.01019
O19 -0.03288 0.03029 0.03903
Co1 0.06007 -0.03726 0.02366
Co2 0.02533 0.02623 -0.02186
Co3 -0.02525 0.01932 0.02240
Co4 0.10765 -0.00658 0.05889
Co5 0.00035 -0.01732 0.01202
Co6 0.05826 -0.01310 0.00953
Co7 -0.03412 0.00830 0.00227
Co8 -0.12735 0.01760 0.00033
Co9 0.02785 0.05127 0.00056
Co10 0.13286 -0.06177 -0.05460
Co11 0.04480 -0.07038 0.02300
Co12 0.15164 -0.04043 0.01152
Pb1 -0.11872 -0.04481 -0.02842

strain xy -2%
stress -0.0161 0.0838 0.0351 0.0943 -0.0924 -1.7463
O1 0.00011 0.03101 -0.09292
O2 0.02139 -0.02368 0.00570
O3 0.05192 0.04377 0.07188
O4 -0.07654 -0.03477 0.02592
O5 0.08028 0.00290 0.01701
O6 0.06872 0.00882 -0.02336
O7 0.03708 0.00381 -0.00259
O8 0.00392 -0.01995 0.02988
O9 -0.07852 0.00915 0.01087
O10 -0.07259 -0.01231 0.01059
O11 0.08488 0.00334 -0.00854
O12 0.00079 0.02126 -0.03467
O13 0.03005 -0.01980 0.10984
O14 0.02222 0.04272 -0.04972
O15 0.04581 0.00413 -0.06016
O16 -0.03610 -0.01710 0.01650
O17 0.00389 -0.04167 0.02882
O18 0.09122 -0.13346 0.01452
O19 0.02644 -0.02710 -0.03116
Co1 -0.05437 0.03978 -0.02004
Co2 -0.02430 -0.02383 0.02666
Co3 0.02500 -0.01886 -0.02259
Co4 -0.11270 0.01692 -0.07286
Co5 0.00477 0.01903 -0.00965
Co6 -0.07425 -0.01255 0.00847
Co7 0.03689 -0.00834 -0.00069
Co8 0.12790 -0.00810 0.01071
Co9 -0.03331 -0.04914 0.00363
Co10 -0.13899 0.05369 0.05195
Co11 -0.03480 0.05838 -0.02154
Co12 -0.15142 0.03186 -0.01404
Pb1 0.12452 0.06007 0.02172
```

### The squeezed cell

Its vectors, as rows in Å, are:

```
 5.8742   0.0390   0.1072
 2.9297   5.0279   0.1109
 0.3344   0.2709  11.8895
```

It returned this stress in GPa, positive in tension:

```
-1.5090  -0.0020  -0.0003
-0.0020  -1.5113  -0.0009
-0.0003  -0.0009  -1.5123
```

So its pressure is +1.5110 GPa from the relaxed cell's -0.0002, at a volume -1.20% from it. The largest force left on an atom is 8.7 meV/Å. Its displaced cells returned these forces in eV/Å, with the shifts in Å:

```
at rest
O1 0.00098 -0.00064 0.00139
O2 -0.00181 -0.00100 -0.00355
O3 0.00033 0.00182 0.00006
O4 -0.00012 -0.00190 0.00098
O5 0.00138 0.00147 -0.00043
O6 -0.00007 0.00038 0.00032
O7 0.00057 0.00040 -0.00053
O8 -0.00014 -0.00014 -0.00020
O9 0.00038 -0.00106 0.00141
O10 0.00028 -0.00079 -0.00132
O11 -0.00047 0.00006 -0.00161
O12 0.00018 -0.00102 -0.00060
O13 -0.00052 0.00118 -0.00134
O14 -0.00024 -0.00113 0.00054
O15 -0.00068 0.00035 0.00017
O16 0.00056 -0.00031 0.00077
O17 0.00116 0.00108 0.00051
O18 -0.00548 0.00090 -0.00073
O19 -0.00267 0.00195 -0.00200
Co1 0.00046 0.00108 0.00130
Co2 0.00073 0.00075 -0.00022
Co3 -0.00202 0.00010 0.00023
Co4 0.00137 -0.00125 0.00109
Co5 0.00106 -0.00040 0.00046
Co6 -0.00116 0.00012 0.00076
Co7 -0.00032 0.00053 -0.00159
Co8 -0.00032 0.00012 0.00040
Co9 -0.00072 -0.00095 0.00088
Co10 -0.00277 -0.00258 -0.00070
Co11 0.00302 0.00046 -0.00163
Co12 0.00002 -0.00032 -0.00022
Pb1 0.00703 0.00067 0.00512

O1 moved by 0.01500 0.00010 0.00027
O1 -0.19889 -0.01501 -0.08268
O2 0.03665 -0.00028 -0.00503
O3 0.00054 0.00214 0.00153
O4 0.00744 0.01824 0.00209
O5 0.00098 0.00048 0.00189
O6 0.00024 0.00027 0.00256
O7 0.00533 0.00012 0.00447
O8 -0.00046 0.00012 -0.00020
O9 0.00037 -0.00139 0.00130
O10 0.00044 -0.00113 -0.00068
O11 0.00139 -0.00436 -0.00831
O12 0.00025 -0.00061 -0.00052
O13 -0.01371 0.00607 -0.01023
O14 -0.00306 -0.00073 -0.00121
O15 -0.00048 0.00022 -0.00048
O16 0.00435 -0.00700 0.00052
O17 -0.00037 -0.00703 0.01983
O18 -0.00288 -0.00088 -0.00681
O19 -0.00279 0.00723 -0.00188
Co1 0.00069 0.00216 0.00062
Co2 0.06722 -0.02807 0.05981
Co3 0.00636 -0.00033 0.00064
Co4 0.00555 -0.00475 -0.00252
Co5 0.00088 0.00049 0.00298
Co6 -0.00191 -0.00053 -0.00006
Co7 0.00067 0.00196 -0.00079
Co8 0.00005 0.00031 0.00026
Co9 -0.00082 -0.00078 -0.00029
Co10 0.03204 0.01160 -0.02171
Co11 0.00167 0.00380 -0.00264
Co12 -0.00061 -0.00148 0.00301
Pb1 0.05292 0.01912 0.04424

O1 moved by -0.01500 -0.00010 -0.00027
O1 0.20280 0.01151 0.08369
O2 -0.04034 -0.00178 -0.00215
O3 0.00013 0.00153 -0.00138
O4 -0.00753 -0.02181 -0.00005
O5 0.00176 0.00248 -0.00276
O6 -0.00039 0.00050 -0.00192
O7 -0.00405 0.00053 -0.00559
O8 0.00022 -0.00039 -0.00025
O9 0.00039 -0.00073 0.00151
O10 0.00010 -0.00045 -0.00200
O11 -0.00227 0.00444 0.00496
O12 0.00012 -0.00144 -0.00070
O13 0.01278 -0.00338 0.00719
O14 0.00250 -0.00166 0.00247
O15 -0.00090 0.00050 0.00082
O16 -0.00322 0.00650 0.00118
O17 0.00232 0.00910 -0.01868
O18 -0.00808 0.00270 0.00545
O19 -0.00253 -0.00328 -0.00207
Co1 0.00025 0.00000 0.00200
Co2 -0.06930 0.03127 -0.06373
Co3 -0.01050 0.00051 -0.00024
Co4 -0.00279 0.00219 0.00468
Co5 0.00122 -0.00124 -0.00205
Co6 -0.00038 0.00075 0.00161
Co7 -0.00151 -0.00092 -0.00232
Co8 -0.00068 -0.00008 0.00056
Co9 -0.00063 -0.00110 0.00207
Co10 -0.03886 -0.01834 0.02197
Co11 0.00437 -0.00289 -0.00066
Co12 0.00071 0.00087 -0.00336
Pb1 -0.03566 -0.01593 -0.03052

O1 moved by 0.00755 0.01296 0.00029
O1 -0.11155 -0.15144 -0.03108
O2 0.01669 -0.00260 -0.00506
O3 0.00009 0.00162 0.00052
O4 0.01742 0.03510 0.00389
O5 0.00154 0.00138 0.00064
O6 -0.00038 0.00030 0.00098
O7 0.01193 -0.00171 0.01361
O8 -0.00024 -0.00006 -0.00007
O9 0.00057 -0.00053 0.00184
O10 0.00024 -0.00098 -0.00141
O11 0.00128 -0.00249 -0.00472
O12 -0.00016 -0.00122 0.00007
O13 -0.00541 -0.00753 -0.00239
O14 -0.00222 0.00313 -0.00446
O15 0.00036 -0.00005 -0.00106
O16 -0.01251 0.01144 -0.00573
O17 -0.00186 -0.00028 -0.00352
O18 -0.00632 -0.00260 -0.00020
O19 -0.00181 0.00768 0.00055
Co1 0.00023 0.00239 0.00129
Co2 0.01264 0.03038 0.00757
Co3 -0.00438 0.03175 0.01349
Co4 0.00271 -0.00341 0.00141
Co5 0.00127 -0.00316 0.00112
Co6 -0.00225 -0.00030 0.00057
Co7 0.00044 0.00163 -0.00016
Co8 0.00029 0.00013 -0.00034
Co9 -0.00034 -0.00101 -0.00011
Co10 0.03015 0.02434 -0.02977
Co11 0.00482 0.00134 -0.00290
Co12 -0.00055 -0.00001 0.00232
Pb1 0.04736 0.02677 0.04284

O1 moved by -0.00755 -0.01296 -0.00029
O1 0.11361 0.15392 0.02948
O2 -0.02036 0.00069 -0.00207
O3 0.00039 0.00209 -0.00029
O4 -0.01762 -0.03934 -0.00195
O5 0.00122 0.00141 -0.00141
O6 0.00019 0.00052 -0.00038
O7 -0.01094 0.00241 -0.01508
O8 -0.00001 -0.00006 -0.00032
O9 0.00012 -0.00156 0.00086
O10 0.00030 -0.00068 -0.00122
O11 -0.00227 0.00263 0.00159
O12 0.00056 -0.00073 -0.00119
O13 0.00421 0.01017 -0.00053
O14 0.00165 -0.00541 0.00553
O15 -0.00183 0.00060 0.00139
O16 0.01358 -0.01187 0.00741
O17 0.00418 0.00249 0.00454
O18 -0.00467 0.00451 -0.00132
O19 -0.00350 -0.00366 -0.00442
Co1 0.00063 -0.00018 0.00131
Co2 -0.01110 -0.02947 -0.00750
Co3 0.00064 -0.03329 -0.01430
Co4 0.00012 0.00088 0.00071
Co5 0.00089 0.00231 -0.00020
Co6 0.00003 0.00050 0.00100
Co7 -0.00103 -0.00051 -0.00309
Co8 -0.00094 0.00003 0.00113
Co9 -0.00097 -0.00093 0.00177
Co10 -0.03820 -0.03150 0.03137
Co11 0.00129 -0.00047 -0.00035
Co12 0.00058 -0.00060 -0.00279
Pb1 -0.03071 -0.02494 -0.02992

O1 moved by 0.00042 0.00034 0.01499
O1 -0.08348 0.01112 -0.20597
O2 0.00460 -0.00181 -0.00873
O3 0.00137 0.00310 0.00417
O4 -0.00058 -0.00476 -0.00381
O5 0.00105 -0.00393 0.00611
O6 0.00070 0.00032 0.00477
O7 0.01692 0.00361 0.01160
O8 -0.00041 0.00031 0.00004
O9 0.00030 -0.00111 0.00129
O10 0.00042 -0.00092 0.00003
O11 -0.00049 0.00551 0.00122
O12 0.00030 -0.00038 0.00026
O13 -0.00654 0.00500 -0.01580
O14 0.00083 -0.00998 0.00584
O15 -0.00328 0.00127 0.00540
O16 -0.00607 0.00335 -0.00152
O17 0.01005 -0.01558 0.03116
O18 -0.00949 0.00298 0.01465
O19 0.00034 0.00772 -0.00409
Co1 -0.00165 0.00077 -0.00298
Co2 0.05013 -0.03127 0.06572
Co3 -0.01096 0.01826 0.02262
Co4 0.00115 0.00286 -0.01598
Co5 0.00318 0.00204 0.00513
Co6 -0.00025 0.00076 -0.00216
Co7 -0.00330 -0.00081 -0.00062
Co8 -0.00011 0.00019 -0.00157
Co9 0.00158 -0.00089 -0.00315
Co10 -0.01957 -0.01685 0.03824
Co11 -0.00040 -0.00026 -0.00478
Co12 0.00240 0.00036 -0.00093
Pb1 0.05130 0.01898 0.05361

O1 moved by -0.00042 -0.00034 -0.01499
O1 0.08732 -0.01205 0.20815
O2 -0.00783 -0.00015 0.00151
O3 -0.00094 0.00063 -0.00399
O4 0.00037 0.00107 0.00583
O5 0.00171 0.00667 -0.00689
O6 -0.00091 0.00051 -0.00427
O7 -0.01621 -0.00335 -0.01307
O8 0.00020 -0.00040 -0.00049
O9 0.00039 -0.00095 0.00135
O10 0.00011 -0.00077 -0.00275
O11 -0.00037 -0.00548 -0.00452
O12 0.00008 -0.00158 -0.00141
O13 0.00523 -0.00250 0.01300
O14 -0.00141 0.00778 -0.00467
O15 0.00183 -0.00077 -0.00511
O16 0.00746 -0.00355 0.00342
O17 -0.00747 0.01715 -0.02923
O18 -0.00175 -0.00099 -0.01564
O19 -0.00555 -0.00355 0.00016
Co1 0.00248 0.00147 0.00565
Co2 -0.05208 0.03441 -0.06853
Co3 0.00710 -0.01986 -0.02333
Co4 0.00156 -0.00527 0.01803
Co5 -0.00108 -0.00292 -0.00439
Co6 -0.00195 -0.00060 0.00383
Co7 0.00265 0.00194 -0.00252
Co8 -0.00054 -0.00005 0.00242
Co9 -0.00286 -0.00105 0.00487
Co10 0.01220 0.01007 -0.03828
Co11 0.00642 0.00107 0.00156
Co12 -0.00228 -0.00090 0.00046
Pb1 -0.03389 -0.01608 -0.04140

O2 moved by 0.01500 0.00010 0.00027
O1 0.03953 -0.00162 0.00636
O2 -0.18753 0.03140 0.00576
O3 0.00013 0.00189 -0.00021
O4 0.01004 -0.02665 0.00077
O5 0.00178 0.00138 -0.00126
O6 -0.00024 0.00058 -0.00044
O7 0.00311 -0.00440 -0.00848
O8 -0.00046 -0.00010 -0.00002
O9 0.00034 -0.00126 0.00169
O10 0.00020 -0.00083 -0.00053
O11 0.00066 0.00351 0.00202
O12 0.00065 -0.00080 -0.00040
O13 -0.00158 0.00102 -0.00142
O14 -0.00604 0.00198 0.00329
O15 -0.00117 -0.00010 0.00150
O16 0.00502 0.01300 0.00445
O17 0.01223 0.00334 -0.00127
O18 -0.00060 0.00819 0.01087
O19 -0.00216 0.01483 -0.00017
Co1 0.00041 0.00033 0.00080
Co2 0.00891 0.00737 -0.00269
Co3 -0.00301 -0.00328 0.00057
Co4 -0.00291 0.00271 0.00141
Co5 0.02648 0.00636 -0.00012
Co6 -0.00029 0.00034 0.00055
Co7 -0.00071 0.00077 -0.00332
Co8 -0.00021 0.00009 0.00007
Co9 -0.00065 -0.00098 0.00067
Co10 0.02684 -0.02256 0.01561
Co11 0.00329 -0.00281 0.00051
Co12 0.00077 0.00019 -0.00259
Pb1 0.06719 -0.03394 -0.03427

O2 moved by -0.01500 -0.00010 -0.00027
O1 -0.03723 0.00046 -0.00374
O2 0.18292 -0.03470 -0.01726
O3 0.00051 0.00186 0.00043
O4 -0.01029 0.02289 0.00110
O5 0.00097 0.00143 0.00050
O6 0.00007 0.00020 0.00114
O7 -0.00189 0.00529 0.00716
O8 0.00016 -0.00013 -0.00044
O9 0.00039 -0.00084 0.00104
O10 0.00037 -0.00077 -0.00221
O11 -0.00148 -0.00347 -0.00530
O12 -0.00026 -0.00123 -0.00082
O13 0.00051 0.00135 -0.00126
O14 0.00535 -0.00461 -0.00261
O15 -0.00030 0.00082 -0.00110
O16 -0.00406 -0.01393 -0.00278
O17 -0.01013 -0.00134 0.00258
O18 -0.01035 -0.00636 -0.01212
O19 -0.00321 -0.01089 -0.00395
Co1 0.00047 0.00185 0.00181
Co2 -0.00659 -0.00540 0.00160
Co3 -0.00107 0.00355 -0.00003
Co4 0.00570 -0.00520 0.00054
Co5 -0.02361 -0.00706 0.00108
Co6 -0.00199 -0.00013 0.00101
Co7 0.00017 0.00025 0.00023
Co8 -0.00042 0.00011 0.00075
Co9 -0.00073 -0.00094 0.00106
Co10 -0.02955 0.01561 -0.01485
Co11 0.00269 0.00372 -0.00385
Co12 -0.00079 -0.00077 0.00223
Pb1 -0.05631 0.03833 0.04777

O2 moved by 0.00755 0.01296 0.00029
O1 0.02108 -0.00323 0.00322
O2 -0.06563 -0.09548 -0.03211
O3 0.00178 0.00377 0.00200
O4 -0.01314 0.01417 0.00010
O5 0.00178 -0.00354 0.00246
O6 -0.00024 0.00015 0.00392
O7 0.00423 0.00108 -0.00734
O8 -0.00136 0.00017 -0.00277
O9 -0.00010 -0.00074 -0.00138
O10 0.00071 -0.00047 -0.00547
O11 0.00301 -0.00040 -0.00011
O12 0.00079 -0.00150 -0.00257
O13 0.00036 0.00427 -0.00683
O14 -0.00814 -0.01650 -0.01286
O15 -0.00262 0.00236 0.00142
O16 0.00426 0.01475 0.00760
O17 0.00555 0.00063 0.00075
O18 0.00495 0.00117 0.02082
O19 -0.00615 0.00665 -0.00268
Co1 -0.00039 0.00127 0.00224
Co2 0.00956 0.01633 -0.00094
Co3 -0.00506 -0.00163 0.00274
Co4 -0.00032 0.00443 -0.00664
Co5 0.02455 0.04764 0.03405
Co6 -0.00092 -0.00088 0.00229
Co7 0.00205 -0.00215 0.00260
Co8 -0.00019 -0.00005 0.00236
Co9 -0.00007 -0.00075 0.00174
Co10 0.00063 0.00457 -0.00711
Co11 0.00287 -0.00345 -0.00453
Co12 -0.00069 0.00149 0.00412
Pb1 0.01689 0.00584 -0.00134

O2 moved by -0.00755 -0.01296 -0.00029
O1 -0.01887 0.00189 -0.00040
O2 0.06096 0.09513 0.02913
O3 -0.00133 -0.00008 -0.00185
O4 0.01277 -0.01789 0.00193
O5 0.00101 0.00627 -0.00323
O6 0.00002 0.00061 -0.00336
O7 -0.00304 -0.00025 0.00653
O8 0.00110 -0.00029 0.00237
O9 0.00080 -0.00130 0.00404
O10 -0.00012 -0.00115 0.00268
O11 -0.00386 0.00042 -0.00312
O12 -0.00040 -0.00048 0.00147
O13 -0.00139 -0.00190 0.00411
O14 0.00757 0.01419 0.01400
O15 0.00120 -0.00180 -0.00114
O16 -0.00322 -0.01552 -0.00630
O17 -0.00318 0.00156 0.00034
O18 -0.01606 0.00052 -0.02228
O19 0.00078 -0.00264 -0.00114
Co1 0.00121 0.00093 0.00041
Co2 -0.00688 -0.01392 -0.00066
Co3 0.00103 0.00187 -0.00237
Co4 0.00316 -0.00688 0.00890
Co5 -0.02268 -0.05073 -0.03543
Co6 -0.00134 0.00108 -0.00068
Co7 -0.00256 0.00323 -0.00574
Co8 -0.00044 0.00022 -0.00154
Co9 -0.00126 -0.00119 0.00000
Co10 -0.00644 -0.00947 0.00529
Co11 0.00325 0.00433 0.00128
Co12 0.00069 -0.00207 -0.00455
Pb1 -0.00248 -0.00475 0.01105

O2 moved by 0.00042 0.00034 0.01499
O1 0.00068 -0.00154 -0.00354
O2 0.00760 -0.04285 -0.14102
O3 0.00313 0.00459 0.00513
O4 -0.00412 0.00287 -0.00600
O5 0.00112 -0.00697 0.00719
O6 0.00010 0.00019 0.00699
O7 -0.00184 0.01047 0.00460
O8 -0.00137 0.00016 -0.00225
O9 -0.00036 -0.00050 -0.00124
O10 0.00121 -0.00054 -0.00455
O11 0.00578 0.00330 0.00300
O12 0.00000 -0.00104 -0.00202
O13 -0.00368 -0.00049 0.00030
O14 -0.00355 -0.01736 -0.01984
O15 -0.00391 0.00342 0.00491
O16 -0.00766 -0.00786 0.00280
O17 -0.00375 -0.00035 0.00280
O18 0.01485 0.00733 0.03394
O19 0.00089 -0.00677 -0.00405
Co1 -0.00183 0.00139 -0.00073
Co2 0.00297 -0.00260 0.01031
Co3 -0.00558 -0.00048 0.00335
Co4 0.00093 0.00678 -0.02002
Co5 0.01223 0.03880 0.04677
Co6 -0.00139 -0.00023 -0.00017
Co7 0.00555 -0.00405 0.00381
Co8 -0.00029 -0.00028 0.00111
Co9 0.00163 -0.00142 -0.00162
Co10 0.00711 -0.01136 0.03000
Co11 0.00148 -0.00027 -0.00949
Co12 -0.00390 0.00249 0.00219
Pb1 -0.02402 0.02511 0.04708

O2 moved by -0.00042 -0.00034 -0.01499
O1 0.00117 0.00027 0.00636
O2 -0.01207 0.04259 0.13408
O3 -0.00257 -0.00088 -0.00498
O4 0.00376 -0.00672 0.00795
O5 0.00163 0.00983 -0.00804
O6 -0.00034 0.00056 -0.00645
O7 0.00323 -0.00985 -0.00576
O8 0.00114 -0.00041 0.00185
O9 0.00108 -0.00157 0.00398
O10 -0.00060 -0.00105 0.00179
O11 -0.00672 -0.00334 -0.00628
O12 0.00035 -0.00096 0.00088
O13 0.00271 0.00286 -0.00303
O14 0.00303 0.01516 0.02124
O15 0.00259 -0.00276 -0.00469
O16 0.00864 0.00755 -0.00105
O17 0.00588 0.00239 -0.00176
O18 -0.02543 -0.00533 -0.03473
O19 -0.00635 0.01061 0.00017
Co1 0.00273 0.00080 0.00342
Co2 -0.00066 0.00475 -0.01152
Co3 0.00165 0.00068 -0.00301
Co4 0.00190 -0.00932 0.02217
Co5 -0.01000 -0.04244 -0.04827
Co6 -0.00098 0.00042 0.00176
Co7 -0.00609 0.00513 -0.00695
Co8 -0.00035 0.00048 -0.00025
Co9 -0.00303 -0.00054 0.00339
Co10 -0.01089 0.00542 -0.03024
Co11 0.00467 0.00119 0.00621
Co12 0.00390 -0.00309 -0.00266
Pb1 0.03602 -0.02249 -0.03584

O3 moved by 0.01500 0.00010 0.00027
O1 0.00125 -0.00089 0.00263
O2 -0.00206 0.00099 -0.00063
O3 -0.21736 -0.01718 -0.11491
O4 -0.00024 -0.00182 0.00184
O5 0.00805 0.03177 -0.01488
O6 0.00613 -0.02292 -0.00481
O7 0.00121 0.00109 -0.00108
O8 -0.01001 -0.00845 0.00818
O9 0.00361 -0.00689 -0.00500
O10 0.01132 0.01032 0.01486
O11 -0.00046 -0.00070 -0.00187
O12 -0.00508 -0.00026 -0.00711
O13 -0.00074 0.00110 -0.00126
O14 0.00104 -0.00191 0.00050
O15 0.05619 0.01523 -0.00434
O16 -0.00116 -0.00111 0.00141
O17 -0.00170 0.00189 0.00212
O18 -0.00132 0.00349 0.00342
O19 -0.00466 0.00050 -0.00046
Co1 0.00605 -0.00561 0.00383
Co2 0.00094 0.00158 -0.00079
Co3 -0.00178 0.00008 0.00015
Co4 0.07657 0.02914 0.05654
Co5 0.00147 -0.00120 0.00012
Co6 0.05284 -0.03121 0.04713
Co7 -0.00400 -0.00060 -0.00052
Co8 0.00443 -0.00066 0.00238
Co9 0.01251 0.00285 0.01812
Co10 -0.00146 -0.00420 -0.00382
Co11 0.00248 0.00434 -0.00318
Co12 -0.00179 0.00004 -0.00199
Pb1 0.00774 0.00116 0.00313

O3 moved by -0.01500 -0.00010 -0.00027
O1 0.00079 -0.00033 0.00016
O2 -0.00160 -0.00287 -0.00639
O3 0.21840 0.02859 0.11494
O4 0.00002 -0.00192 0.00024
O5 -0.00534 -0.03033 0.01505
O6 -0.00612 0.02361 0.00562
O7 -0.00001 -0.00033 -0.00004
O8 0.00992 0.00856 -0.00879
O9 -0.00290 0.00491 0.00755
O10 -0.01071 -0.01171 -0.01710
O11 -0.00046 0.00081 -0.00142
O12 0.00541 -0.00193 0.00583
O13 -0.00035 0.00120 -0.00146
O14 -0.00150 -0.00044 0.00060
O15 -0.05718 -0.01438 0.00434
O16 0.00221 0.00051 0.00020
O17 0.00404 0.00031 -0.00093
O18 -0.00993 -0.00193 -0.00498
O19 -0.00074 0.00329 -0.00337
Co1 -0.00552 0.00792 -0.00154
Co2 0.00052 -0.00005 0.00036
Co3 -0.00225 0.00013 0.00030
Co4 -0.07856 -0.03403 -0.05924
Co5 0.00067 0.00037 0.00079
Co6 -0.05114 0.02724 -0.04113
Co7 0.00350 0.00155 -0.00230
Co8 -0.00512 0.00088 -0.00151
Co9 -0.01377 -0.00476 -0.01666
Co10 -0.00405 -0.00089 0.00215
Co11 0.00361 -0.00362 -0.00009
Co12 0.00182 -0.00061 0.00160
Pb1 0.00634 0.00020 0.00695

O3 moved by 0.00755 0.01296 0.00029
O1 0.00136 -0.00119 0.00317
O2 -0.00197 0.00194 0.00031
O3 -0.12440 -0.19719 -0.12907
O4 -0.00046 -0.00157 0.00197
O5 0.03086 0.05615 -0.02119
O6 -0.01499 0.01759 -0.00231
O7 0.00201 0.00136 -0.00110
O8 -0.00359 0.00586 -0.00759
O9 -0.00673 -0.00359 0.00670
O10 0.01347 0.00136 0.01452
O11 -0.00031 0.00052 -0.00162
O12 -0.00196 -0.00524 -0.00379
O13 0.00001 0.00108 -0.00129
O14 -0.00176 -0.00286 -0.00163
O15 0.01434 0.00140 0.00100
O16 -0.00207 -0.00181 0.00186
O17 0.00082 0.00488 0.00985
O18 -0.00292 0.00373 0.00127
O19 -0.00295 0.00407 -0.00359
Co1 0.00511 -0.00397 0.00581
Co2 0.00073 0.00163 -0.00062
Co3 -0.00136 0.00000 -0.00004
Co4 0.08011 0.02528 0.05737
Co5 0.00182 -0.00058 0.00037
Co6 0.00828 0.01540 0.01237
Co7 -0.00028 -0.00133 0.00065
Co8 -0.00059 0.00275 0.00283
Co9 -0.00159 0.07617 0.05844
Co10 -0.00399 -0.00481 -0.00406
Co11 0.00475 0.00075 -0.00167
Co12 0.00002 -0.00090 -0.00202
Pb1 0.00821 0.00310 0.00282

O3 moved by -0.00755 -0.01296 -0.00029
O1 0.00065 -0.00007 -0.00034
O2 -0.00168 -0.00379 -0.00729
O3 0.13155 0.19692 0.12948
O4 0.00024 -0.00219 0.00008
O5 -0.02886 -0.05556 0.02180
O6 0.01533 -0.01635 0.00309
O7 -0.00074 -0.00051 0.00000
O8 0.00337 -0.00575 0.00701
O9 0.00785 0.00159 -0.00445
O10 -0.01328 -0.00352 -0.01703
O11 -0.00063 -0.00044 -0.00170
O12 0.00231 0.00342 0.00258
O13 -0.00106 0.00126 -0.00146
O14 0.00121 0.00045 0.00261
O15 -0.01618 -0.00132 -0.00076
O16 0.00301 0.00112 -0.00024
O17 0.00151 -0.00286 -0.00886
O18 -0.00840 -0.00217 -0.00275
O19 -0.00243 -0.00018 -0.00031
Co1 -0.00476 0.00644 -0.00330
Co2 0.00075 -0.00010 0.00020
Co3 -0.00268 0.00019 0.00053
Co4 -0.08247 -0.02747 -0.06056
Co5 0.00036 -0.00022 0.00056
Co6 -0.01021 -0.01541 -0.01058
Co7 -0.00023 0.00259 -0.00364
Co8 -0.00017 -0.00269 -0.00191
Co9 -0.00006 -0.07168 -0.05266
Co10 -0.00160 -0.00034 0.00237
Co11 0.00134 0.00002 -0.00168
Co12 0.00002 0.00035 0.00171
Pb1 0.00591 -0.00173 0.00721

O3 moved by 0.00042 0.00034 0.01499
O1 0.00238 -0.00110 0.00554
O2 -0.00223 0.00149 0.00162
O3 -0.11795 -0.08478 -0.17106
O4 -0.00024 -0.00221 0.00359
O5 -0.00240 0.01240 -0.01393
O6 -0.00126 -0.00106 -0.00867
O7 0.00205 0.00143 -0.00001
O8 0.00000 -0.01168 0.01090
O9 -0.00575 0.00649 0.01124
O10 0.02087 0.01096 0.01897
O11 -0.00141 0.00058 -0.00022
O12 -0.00380 -0.00290 -0.00577
O13 -0.00007 0.00036 -0.00055
O14 0.00009 -0.00226 0.00042
O15 0.00864 0.00460 -0.00837
O16 -0.00207 -0.00122 0.00162
O17 0.00134 0.01072 0.01746
O18 -0.00067 0.00155 0.00485
O19 -0.00479 -0.00268 0.00510
Co1 0.00559 -0.00303 0.01150
Co2 0.00055 0.00259 -0.00244
Co3 -0.00011 0.00002 -0.00149
Co4 0.04542 0.02108 0.04251
Co5 0.00100 -0.00177 -0.00171
Co6 0.04039 -0.01875 0.05147
Co7 -0.00418 -0.00205 -0.00281
Co8 0.00242 0.00083 -0.00197
Co9 0.00760 0.05865 0.05663
Co10 -0.00338 -0.00399 -0.00973
Co11 0.00304 0.00242 -0.00165
Co12 -0.00069 0.00017 -0.00356
Pb1 0.00965 0.00311 -0.00973

O3 moved by -0.00042 -0.00034 -0.01499
O1 -0.00039 -0.00017 -0.00274
O2 -0.00138 -0.00343 -0.00868
O3 0.11767 0.08812 0.16871
O4 -0.00001 -0.00158 -0.00157
O5 0.00573 -0.00945 0.01288
O6 0.00136 0.00193 0.00936
O7 -0.00087 -0.00065 -0.00108
O8 -0.00011 0.01149 -0.01132
O9 0.00619 -0.00853 -0.00817
O10 -0.01993 -0.01234 -0.02117
O11 0.00049 -0.00042 -0.00303
O12 0.00419 0.00088 0.00463
O13 -0.00097 0.00201 -0.00219
O14 -0.00060 -0.00006 0.00065
O15 -0.01036 -0.00417 0.00861
O16 0.00314 0.00060 -0.00003
O17 0.00109 -0.00883 -0.01677
O18 -0.01050 0.00037 -0.00647
O19 -0.00055 0.00667 -0.00914
Co1 -0.00482 0.00538 -0.00877
Co2 0.00092 -0.00109 0.00201
Co3 -0.00392 0.00019 0.00197
Co4 -0.04501 -0.02514 -0.04088
Co5 0.00114 0.00097 0.00262
Co6 -0.03954 0.01716 -0.04853
Co7 0.00353 0.00305 -0.00025
Co8 -0.00309 -0.00054 0.00285
Co9 -0.00933 -0.05709 -0.05353
Co10 -0.00220 -0.00116 0.00832
Co11 0.00300 -0.00161 -0.00178
Co12 0.00073 -0.00084 0.00324
Pb1 0.00442 -0.00176 0.02000

O4 moved by 0.01500 0.00010 0.00027
O1 0.00851 0.01546 0.00025
O2 0.00831 -0.02156 -0.00733
O3 0.00022 0.00155 -0.00003
O4 -0.15483 -0.02231 0.06414
O5 0.00126 0.00221 -0.00112
O6 0.00049 0.00056 -0.00044
O7 -0.00104 -0.00198 0.00672
O8 0.00118 -0.00110 0.00036
O9 0.00010 0.00020 0.00178
O10 0.00013 -0.00067 -0.00247
O11 -0.01663 -0.00143 0.00579
O12 -0.00064 -0.00110 -0.00106
O13 0.00159 0.00226 -0.00319
O14 0.00203 -0.00023 0.00751
O15 -0.00068 -0.00010 -0.00038
O16 0.01926 0.00189 -0.00263
O17 0.00384 0.00370 0.00299
O18 -0.00649 -0.00001 -0.00185
O19 0.00247 0.00068 -0.02900
Co1 0.00029 0.00054 0.00132
Co2 -0.00248 0.00106 -0.00163
Co3 0.08449 0.02586 -0.05659
Co4 0.00245 -0.00183 0.00198
Co5 0.02693 -0.00343 0.00908
Co6 -0.00080 0.00056 0.00092
Co7 -0.00116 0.00243 -0.00089
Co8 -0.00049 0.00025 0.00187
Co9 -0.00063 -0.00087 0.00158
Co10 0.00814 -0.00294 -0.00100
Co11 0.00030 0.00048 -0.00244
Co12 0.00161 -0.00130 -0.00117
Pb1 0.01229 0.00110 0.00669

O4 moved by -0.01500 -0.00010 -0.00027
O1 -0.00659 -0.01699 0.00252
O2 -0.01212 0.01997 0.00039
O3 0.00038 0.00215 0.00012
O4 0.15268 0.01549 -0.05645
O5 0.00146 0.00079 0.00014
O6 -0.00064 0.00020 0.00092
O7 0.00180 0.00263 -0.00744
O8 -0.00149 0.00089 -0.00081
O9 0.00065 -0.00235 0.00099
O10 0.00045 -0.00092 -0.00021
O11 0.01611 0.00169 -0.00921
O12 0.00101 -0.00096 -0.00015
O13 -0.00266 0.00021 0.00062
O14 -0.00255 -0.00212 -0.00649
O15 -0.00067 0.00077 0.00060
O16 -0.01735 -0.00241 0.00404
O17 -0.00149 -0.00154 -0.00189
O18 -0.00456 0.00186 0.00042
O19 -0.00740 0.00314 0.02503
Co1 0.00066 0.00165 0.00140
Co2 0.00397 0.00042 0.00106
Co3 -0.08510 -0.02346 0.05351
Co4 0.00041 -0.00082 0.00040
Co5 -0.02724 0.00368 -0.00999
Co6 -0.00154 -0.00034 0.00069
Co7 0.00059 -0.00128 -0.00228
Co8 -0.00017 -0.00003 -0.00109
Co9 -0.00081 -0.00108 0.00026
Co10 -0.01358 -0.00226 -0.00082
Co11 0.00564 0.00046 -0.00078
Co12 -0.00160 0.00057 0.00072
Pb1 0.00180 -0.00010 0.00349

O4 moved by 0.00755 0.01296 0.00029
O1 0.02195 0.03483 -0.00303
O2 -0.01816 0.01685 -0.00155
O3 0.00027 0.00202 -0.00016
O4 -0.09440 -0.16012 0.05989
O5 0.00083 0.00147 -0.00071
O6 0.00112 0.00064 -0.00058
O7 0.00259 0.00551 -0.00669
O8 0.00045 -0.00027 -0.00027
O9 0.00026 -0.00019 0.00151
O10 0.00025 -0.00086 -0.00247
O11 -0.01303 -0.01135 0.00758
O12 -0.00066 -0.00124 -0.00069
O13 -0.00503 0.00185 0.00302
O14 0.00319 -0.00350 0.00516
O15 -0.00262 -0.00003 0.00324
O16 0.00821 -0.00243 0.00254
O17 0.00275 0.00081 0.00323
O18 -0.00367 -0.00324 -0.00289
O19 0.00296 -0.01146 -0.02323
Co1 0.00004 -0.00055 0.00106
Co2 0.00226 0.00216 -0.00159
Co3 0.06709 0.05825 -0.06464
Co4 0.00086 0.00139 0.00043
Co5 0.00486 0.00635 -0.00289
Co6 0.00018 0.00127 0.00057
Co7 0.00037 0.00225 -0.00181
Co8 -0.00036 0.00053 0.00162
Co9 -0.00034 -0.00152 0.00128
Co10 0.00845 0.04547 0.02947
Co11 -0.00215 -0.00071 -0.00185
Co12 0.00012 -0.00099 -0.00359
Pb1 0.01137 0.01676 -0.00224

O4 moved by -0.00755 -0.01296 -0.00029
O1 -0.01995 -0.03595 0.00549
O2 0.01473 -0.01914 -0.00569
O3 0.00032 0.00168 0.00034
O4 0.09082 0.15351 -0.05785
O5 0.00194 0.00144 -0.00014
O6 -0.00131 0.00013 0.00120
O7 -0.00153 -0.00486 0.00558
O8 -0.00070 0.00003 -0.00016
O9 0.00046 -0.00192 0.00124
O10 0.00033 -0.00073 -0.00022
O11 0.01249 0.01120 -0.01126
O12 0.00103 -0.00079 -0.00053
O13 0.00393 0.00070 -0.00555
O14 -0.00369 0.00127 -0.00405
O15 0.00124 0.00068 -0.00298
O16 -0.00705 0.00175 -0.00081
O17 -0.00029 0.00147 -0.00218
O18 -0.00738 0.00504 0.00143
O19 -0.00830 0.01572 0.01934
Co1 0.00090 0.00274 0.00160
Co2 -0.00075 -0.00073 0.00120
Co3 -0.06752 -0.05520 0.06139
Co4 0.00197 -0.00396 0.00178
Co5 -0.00292 -0.00700 0.00371
Co6 -0.00249 -0.00107 0.00101
Co7 -0.00098 -0.00091 -0.00129
Co8 -0.00030 -0.00032 -0.00080
Co9 -0.00109 -0.00042 0.00049
Co10 -0.01427 -0.04844 -0.02866
Co11 0.00827 0.00164 -0.00146
Co12 -0.00010 0.00025 0.00324
Pb1 0.00220 -0.01785 0.01433

O4 moved by 0.00042 0.00034 0.01499
O1 0.00290 0.00328 -0.00365
O2 -0.00212 -0.00164 -0.01049
O3 0.00089 0.00247 0.00258
O4 0.05812 0.02664 -0.17757
O5 0.00178 -0.00205 0.00334
O6 -0.00070 0.00040 0.00343
O7 -0.00269 -0.01286 0.00942
O8 0.00009 -0.00046 -0.00034
O9 0.00018 -0.00111 0.00087
O10 0.00044 -0.00030 -0.00084
O11 0.01100 0.00488 -0.01803
O12 0.00016 -0.00089 -0.00004
O13 -0.00875 0.00131 0.00371
O14 0.00554 -0.00185 0.00694
O15 -0.00459 0.00100 0.00760
O16 0.00626 -0.00158 0.00141
O17 0.00382 0.00286 0.00218
O18 -0.00303 -0.00069 0.00121
O19 -0.03346 -0.00090 0.04561
Co1 -0.00052 -0.00128 -0.00159
Co2 0.00182 -0.00060 0.00297
Co3 -0.05239 -0.02643 0.05855
Co4 -0.00380 0.00645 -0.01005
Co5 0.01036 -0.00047 0.01661
Co6 0.00132 0.00170 -0.00163
Co7 -0.00036 0.00542 -0.00055
Co8 -0.00025 0.00002 -0.00039
Co9 0.00032 -0.00169 -0.00187
Co10 -0.00063 0.02672 0.03385
Co11 0.00603 -0.00212 -0.00293
Co12 0.00002 -0.00402 -0.00199
Pb1 0.00227 -0.02226 0.03141

O4 moved by -0.00042 -0.00034 -0.01499
O1 -0.00067 -0.00465 0.00637
O2 -0.00155 -0.00024 0.00335
O3 -0.00056 0.00121 -0.00252
O4 -0.05898 -0.03487 0.17827
O5 0.00096 0.00492 -0.00435
O6 0.00049 0.00041 -0.00324
O7 0.00307 0.01398 -0.01072
O8 -0.00029 0.00039 -0.00015
O9 0.00048 -0.00093 0.00174
O10 0.00014 -0.00141 -0.00199
O11 -0.01119 -0.00465 0.01434
O12 0.00021 -0.00105 -0.00118
O13 0.00798 0.00102 -0.00650
O14 -0.00618 -0.00042 -0.00577
O15 0.00334 -0.00064 -0.00780
O16 -0.00436 0.00060 0.00062
O17 -0.00118 -0.00053 -0.00091
O18 -0.00830 0.00286 -0.00245
O19 0.02704 0.00451 -0.04814
Co1 0.00139 0.00367 0.00453
Co2 -0.00039 0.00224 -0.00351
Co3 0.05066 0.02862 -0.05977
Co4 0.00693 -0.00924 0.01267
Co5 -0.00963 0.00037 -0.01680
Co6 -0.00366 -0.00160 0.00353
Co7 -0.00022 -0.00405 -0.00250
Co8 -0.00044 0.00011 0.00129
Co9 -0.00161 -0.00027 0.00379
Co10 -0.00487 -0.02818 -0.03310
Co11 0.00002 0.00319 -0.00019
Co12 0.00005 0.00324 0.00155
Pb1 0.01138 0.02132 -0.02074

O5 moved by 0.01500 0.00010 0.00027
O1 0.00065 -0.00022 0.00123
O2 -0.00148 -0.00054 -0.00348
O3 0.00667 0.03190 -0.00518
O4 -0.00024 -0.00245 0.00158
O5 -0.17143 -0.00164 -0.01310
O6 0.03368 -0.00019 0.00216
O7 0.00094 0.00089 -0.00090
O8 0.00839 0.01145 0.01548
O9 -0.00718 0.00021 0.00012
O10 -0.00425 0.00212 -0.00191
O11 -0.00065 -0.00060 -0.00140
O12 0.00906 -0.01137 -0.01294
O13 0.00006 0.00239 -0.00252
O14 0.00100 -0.00253 0.00088
O15 0.00670 -0.03376 -0.00203
O16 -0.00059 -0.00106 0.00085
O17 0.00380 0.00500 -0.00377
O18 -0.00766 -0.00012 -0.00051
O19 -0.00168 0.00518 0.00454
Co1 0.05912 -0.02239 0.02838
Co2 0.00150 0.00079 0.00003
Co3 -0.00171 0.00063 0.00056
Co4 0.01025 0.00251 0.00129
Co5 0.00120 -0.00059 0.00012
Co6 0.00185 -0.00209 0.00112
Co7 -0.00404 0.00119 -0.00093
Co8 0.00620 -0.00037 0.00090
Co9 0.04703 0.01776 -0.01431
Co10 -0.00182 -0.00181 -0.00199
Co11 -0.00171 0.00082 0.00020
Co12 -0.00104 0.00015 0.00050
Pb1 0.00736 -0.00134 0.00479

O5 moved by -0.01500 -0.00010 -0.00027
O1 0.00141 -0.00105 0.00176
O2 -0.00221 -0.00102 -0.00313
O3 -0.00647 -0.03000 0.00508
O4 -0.00001 -0.00126 0.00062
O5 0.17339 0.00963 0.00618
O6 -0.03334 0.00120 -0.00152
O7 0.00048 0.00007 -0.00026
O8 -0.00870 -0.01148 -0.01570
O9 0.00834 -0.00190 0.00184
O10 0.00447 -0.00413 -0.00094
O11 -0.00031 0.00065 -0.00201
O12 -0.00896 0.01028 0.01224
O13 -0.00109 -0.00013 -0.00020
O14 -0.00160 -0.00006 -0.00004
O15 -0.00776 0.03365 0.00182
O16 0.00130 0.00026 0.00087
O17 -0.00178 -0.00304 0.00501
O18 -0.00305 0.00162 -0.00031
O19 -0.00362 -0.00124 -0.00831
Co1 -0.05465 0.02193 -0.02203
Co2 -0.00003 0.00084 -0.00052
Co3 -0.00230 -0.00046 -0.00009
Co4 -0.00752 -0.00358 0.00073
Co5 0.00105 -0.00028 0.00076
Co6 -0.00442 0.00204 0.00041
Co7 0.00366 0.00024 -0.00184
Co8 -0.00699 0.00030 0.00012
Co9 -0.05133 -0.02171 0.01858
Co10 -0.00369 -0.00353 -0.00012
Co11 0.00792 0.00004 -0.00344
Co12 0.00103 -0.00065 -0.00084
Pb1 0.00677 0.00272 0.00503

O5 moved by 0.00755 0.01296 0.00029
O1 0.00009 0.00013 -0.00313
O2 -0.00144 -0.00556 -0.01058
O3 0.02949 0.05642 0.00506
O4 0.00044 -0.00245 -0.00167
O5 -0.08902 -0.20763 0.09421
O6 0.01711 -0.00285 0.00593
O7 -0.00075 -0.00108 -0.00083
O8 0.00772 -0.00175 0.00584
O9 -0.00199 -0.00136 0.00302
O10 -0.00058 0.01267 -0.01585
O11 -0.00013 -0.00041 -0.00230
O12 0.00116 -0.01080 -0.00814
O13 0.00008 0.00253 -0.00273
O14 0.00057 0.00110 0.00237
O15 -0.01941 0.02606 0.00739
O16 0.00278 0.00107 -0.00075
O17 0.00908 0.00579 -0.00726
O18 -0.01132 0.00649 -0.01260
O19 -0.00112 0.00015 0.00087
Co1 0.01833 0.00813 -0.00435
Co2 0.00120 -0.00096 0.00191
Co3 -0.00318 0.00065 0.00178
Co4 0.00641 0.08344 -0.05101
Co5 0.00062 0.00101 0.00197
Co6 -0.00130 0.00023 -0.00156
Co7 -0.00300 -0.00059 -0.00043
Co8 0.00257 0.00126 -0.00121
Co9 0.03184 0.02640 -0.02308
Co10 -0.00272 0.00482 0.00915
Co11 -0.00078 0.00036 -0.00430
Co12 0.00009 -0.00087 0.00183
Pb1 0.00713 -0.00244 0.01019

O5 moved by -0.00755 -0.01296 -0.00029
O1 0.00198 -0.00140 0.00609
O2 -0.00216 0.00381 0.00381
O3 -0.02937 -0.05464 -0.00505
O4 -0.00067 -0.00130 0.00382
O5 0.09553 0.20536 -0.09278
O6 -0.01732 0.00384 -0.00538
O7 0.00215 0.00201 -0.00034
O8 -0.00821 0.00134 -0.00655
O9 0.00341 -0.00036 -0.00109
O10 0.00121 -0.01470 0.01322
O11 -0.00081 0.00043 -0.00114
O12 -0.00093 0.00990 0.00722
O13 -0.00114 -0.00024 -0.00002
O14 -0.00119 -0.00361 -0.00149
O15 0.01815 -0.02492 -0.00717
O16 -0.00200 -0.00181 0.00243
O17 -0.00688 -0.00382 0.00834
O18 0.00013 -0.00473 0.01128
O19 -0.00420 0.00386 -0.00468
Co1 -0.01734 -0.00691 0.00768
Co2 0.00028 0.00253 -0.00237
Co3 -0.00088 -0.00050 -0.00126
Co4 -0.00351 -0.07708 0.04815
Co5 0.00165 -0.00182 -0.00106
Co6 -0.00149 -0.00017 0.00327
Co7 0.00262 0.00189 -0.00244
Co8 -0.00344 -0.00134 0.00220
Co9 -0.03666 -0.03027 0.02747
Co10 -0.00285 -0.01006 -0.01101
Co11 0.00702 0.00048 0.00093
Co12 -0.00008 0.00038 -0.00215
Pb1 0.00699 0.00379 -0.00018

O5 moved by 0.00042 0.00034 0.01499
O1 0.00317 -0.00089 0.00770
O2 -0.00284 0.00262 0.00385
O3 -0.01352 -0.01242 -0.01272
O4 -0.00077 -0.00198 0.00482
O5 -0.01206 0.11189 -0.13494
O6 -0.00007 0.00296 -0.00907
O7 0.00275 0.00215 0.00030
O8 0.01262 0.00575 0.01706
O9 -0.00019 0.00310 -0.00315
O10 -0.00106 -0.02347 0.01414
O11 -0.00190 -0.00040 -0.00055
O12 -0.01039 0.00174 0.01204
O13 -0.00066 -0.00027 0.00004
O14 0.00072 -0.00392 0.00055
O15 0.00506 -0.01351 -0.01339
O16 -0.00282 -0.00133 0.00195
O17 -0.00940 -0.00655 0.01174
O18 -0.00163 -0.00637 0.01088
O19 0.00192 0.00696 0.01105
Co1 0.02574 -0.02049 0.03882
Co2 0.00037 0.00354 -0.00391
Co3 0.00005 -0.00086 -0.00179
Co4 0.00592 -0.02580 0.03853
Co5 0.00148 -0.00275 -0.00247
Co6 0.00084 -0.00404 0.00910
Co7 -0.00029 0.00733 -0.00470
Co8 -0.00002 -0.00469 -0.00386
Co9 -0.01567 -0.01486 0.03033
Co10 -0.00272 -0.00726 -0.01502
Co11 0.00766 0.00055 0.00063
Co12 -0.00073 0.00113 -0.00279
Pb1 0.00846 0.00209 -0.00546

O5 moved by -0.00042 -0.00034 -0.01499
O1 -0.00121 -0.00039 -0.00493
O2 -0.00074 -0.00464 -0.01098
O3 0.01383 0.01580 0.01246
O4 0.00050 -0.00183 -0.00277
O5 0.01345 -0.10830 0.13238
O6 -0.00017 -0.00215 0.00981
O7 -0.00161 -0.00135 -0.00140
O8 -0.01259 -0.00599 -0.01730
O9 0.00100 -0.00508 0.00569
O10 0.00160 0.02133 -0.01650
O11 0.00099 0.00052 -0.00277
O12 0.01052 -0.00373 -0.01312
O13 -0.00041 0.00263 -0.00273
O14 -0.00117 0.00162 0.00056
O15 -0.00655 0.01417 0.01362
O16 0.00397 0.00070 -0.00036
O17 0.01188 0.00879 -0.01082
O18 -0.00961 0.00828 -0.01261
O19 -0.00742 -0.00315 -0.01520
Co1 -0.02262 0.02105 -0.03495
Co2 0.00111 -0.00206 0.00347
Co3 -0.00409 0.00108 0.00225
Co4 -0.00229 0.02551 -0.03629
Co5 0.00064 0.00197 0.00339
Co6 -0.00305 0.00418 -0.00738
Co7 -0.00030 -0.00616 0.00171
Co8 -0.00068 0.00490 0.00473
Co9 0.01315 0.01223 -0.02800
Co10 -0.00281 0.00223 0.01365
Co11 -0.00165 0.00033 -0.00400
Co12 0.00076 -0.00176 0.00244
Pb1 0.00559 -0.00077 0.01568

O6 moved by 0.01500 0.00010 0.00027
O1 0.00138 -0.00117 0.00236
O2 -0.00207 -0.00054 -0.00282
O3 0.00650 -0.01904 -0.00099
O4 0.00046 -0.00075 0.00054
O5 0.03479 0.00163 -0.00126
O6 -0.16548 0.00495 -0.02006
O7 0.00126 0.00076 -0.00041
O8 0.00517 -0.00310 -0.01294
O9 -0.00051 -0.00135 0.00263
O10 -0.00571 -0.00282 -0.00295
O11 -0.00066 0.00050 -0.00185
O12 0.00582 0.00285 0.01303
O13 -0.00027 0.00138 -0.00142
O14 -0.00115 -0.00158 0.00037
O15 0.00302 0.01903 0.00249
O16 -0.00027 -0.00066 0.00133
O17 0.00367 -0.00500 0.00671
O18 -0.00518 0.00379 0.00069
O19 0.00145 -0.00126 -0.00841
Co1 0.04500 0.01671 -0.01935
Co2 0.00078 0.00127 -0.00033
Co3 -0.00257 0.00001 0.00027
Co4 -0.00021 -0.00030 0.00085
Co5 0.00149 -0.00063 0.00023
Co6 0.00795 0.00078 0.00155
Co7 0.00227 -0.00035 -0.00210
Co8 -0.00331 0.00089 0.00046
Co9 0.04685 -0.01686 0.02715
Co10 -0.00446 -0.00349 -0.00135
Co11 0.01432 0.00232 0.01027
Co12 0.00160 -0.00084 0.00044
Pb1 0.00808 0.00285 0.00463

O6 moved by -0.01500 -0.00010 -0.00027
O1 0.00066 -0.00013 0.00062
O2 -0.00171 -0.00059 -0.00351
O3 -0.00565 0.02299 0.00136
O4 -0.00065 -0.00296 0.00165
O5 -0.03236 0.00067 0.00085
O6 0.16479 0.00065 0.01539
O7 0.00057 0.00048 -0.00089
O8 -0.00527 0.00300 0.01204
O9 0.00149 -0.00044 -0.00033
O10 0.00650 0.00127 -0.00095
O11 -0.00030 -0.00051 -0.00183
O12 -0.00556 -0.00498 -0.01451
O13 -0.00070 0.00111 -0.00155
O14 0.00034 -0.00146 -0.00015
O15 -0.00515 -0.01808 -0.00180
O16 0.00033 -0.00057 0.00061
O17 -0.00115 0.00692 -0.00535
O18 -0.00560 -0.00185 -0.00167
O19 -0.00710 0.00519 0.00471
Co1 -0.04749 -0.01676 0.02484
Co2 0.00086 0.00040 -0.00002
Co3 -0.00143 0.00020 0.00041
Co4 0.00305 -0.00218 0.00050
Co5 0.00098 -0.00015 0.00080
Co6 -0.01001 -0.00118 0.00022
Co7 -0.00268 0.00117 -0.00050
Co8 0.00271 -0.00067 0.00081
Co9 -0.04470 0.01293 -0.02207
Co10 -0.00125 -0.00163 -0.00073
Co11 -0.00813 -0.00161 -0.01412
Co12 -0.00177 0.00028 0.00001
Pb1 0.00640 -0.00150 0.00492

O6 moved by 0.00755 0.01296 0.00029
O1 0.00111 -0.00096 0.00187
O2 -0.00182 -0.00089 -0.00315
O3 -0.01691 0.02016 -0.00186
O4 0.00032 -0.00116 0.00082
O5 0.01760 -0.00156 0.00144
O6 -0.07834 -0.12651 -0.02487
O7 0.00120 0.00084 -0.00038
O8 -0.00103 -0.00087 0.00047
O9 -0.00116 0.00294 -0.00948
O10 -0.00389 -0.00216 -0.00033
O11 -0.00067 0.00035 -0.00153
O12 0.00627 0.00141 0.01246
O13 -0.00032 0.00102 -0.00140
O14 -0.00066 -0.00108 0.00103
O15 0.01956 0.03508 0.00092
O16 -0.00010 -0.00029 0.00079
O17 -0.00123 -0.00165 -0.00018
O18 -0.00422 0.00714 0.00229
O19 -0.00271 -0.00167 -0.00356
Co1 0.03724 0.02431 -0.02103
Co2 0.00071 0.00095 -0.00038
Co3 -0.00246 -0.00004 0.00032
Co4 0.00083 -0.00450 0.00205
Co5 0.00123 -0.00086 0.00024
Co6 0.00310 0.03320 0.02198
Co7 0.00097 0.00173 -0.00268
Co8 -0.00168 -0.00153 0.00023
Co9 0.01022 0.00588 0.00044
Co10 -0.00244 -0.00322 -0.00152
Co11 0.01121 0.01274 0.02047
Co12 0.00080 0.00045 -0.00085
Pb1 0.00732 0.00071 0.00514

O6 moved by -0.00755 -0.01296 -0.00029
O1 0.00090 -0.00032 0.00106
O2 -0.00194 -0.00038 -0.00332
O3 0.01749 -0.01608 0.00226
O4 -0.00054 -0.00257 0.00134
O5 -0.01509 0.00397 -0.00197
O6 0.08239 0.12518 0.02091
O7 0.00052 0.00031 -0.00088
O8 0.00096 0.00068 -0.00146
O9 0.00217 -0.00476 0.01195
O10 0.00471 0.00044 -0.00332
O11 -0.00030 -0.00033 -0.00205
O12 -0.00586 -0.00372 -0.01383
O13 -0.00069 0.00143 -0.00152
O14 -0.00008 -0.00184 -0.00070
O15 -0.02169 -0.03434 -0.00017
O16 0.00037 -0.00084 0.00108
O17 0.00367 0.00361 0.00153
O18 -0.00656 -0.00527 -0.00338
O19 -0.00294 0.00566 -0.00004
Co1 -0.03986 -0.02357 0.02651
Co2 0.00087 0.00068 0.00003
Co3 -0.00155 0.00024 0.00031
Co4 0.00202 0.00222 -0.00060
Co5 0.00116 0.00009 0.00078
Co6 -0.00547 -0.02965 -0.01762
Co7 -0.00132 -0.00089 0.00001
Co8 0.00100 0.00178 0.00097
Co9 -0.01203 -0.00757 0.00118
Co10 -0.00324 -0.00193 -0.00040
Co11 -0.00523 -0.01177 -0.02460
Co12 -0.00089 -0.00107 0.00113
Pb1 0.00710 0.00058 0.00457

O6 moved by 0.00042 0.00034 0.01499
O1 0.00316 -0.00124 0.00595
O2 -0.00274 0.00367 0.00316
O3 -0.00498 0.00210 -0.00883
O4 -0.00087 -0.00255 0.00443
O5 0.00427 0.00702 -0.01005
O6 -0.01670 -0.01496 -0.27612
O7 0.00493 0.00278 -0.00083
O8 -0.01084 0.00450 0.01415
O9 0.00086 -0.01200 0.01679
O10 0.00131 0.00336 -0.01022
O11 -0.00229 -0.00005 -0.00119
O12 0.00995 0.00393 0.01520
O13 -0.00033 0.00094 -0.00134
O14 -0.00080 -0.00477 -0.00245
O15 0.00427 0.00154 -0.00606
O16 -0.00614 -0.00265 0.00223
O17 0.01222 -0.00950 0.01121
O18 -0.00346 0.01161 0.00350
O19 -0.01599 0.00583 0.01104
Co1 -0.02588 -0.01792 0.05557
Co2 0.00056 0.00303 -0.00188
Co3 0.00062 -0.00035 -0.00016
Co4 0.00091 -0.00373 0.00805
Co5 0.00227 -0.00138 -0.00070
Co6 -0.00091 0.02717 0.04875
Co7 0.00091 -0.00123 -0.00456
Co8 0.00019 0.00069 0.00183
Co9 0.02775 -0.01900 0.05483
Co10 -0.00399 -0.00274 -0.01040
Co11 0.01300 0.01416 0.08438
Co12 -0.00086 0.00015 -0.00121
Pb1 0.00964 0.00154 -0.00534

O6 moved by -0.00042 -0.00034 -0.01499
O1 -0.00116 -0.00007 -0.00304
O2 -0.00088 -0.00552 -0.01011
O3 0.00588 0.00182 0.00908
O4 0.00060 -0.00128 -0.00227
O5 -0.00154 -0.00395 0.00906
O6 0.01755 0.01770 0.28215
O7 -0.00370 -0.00192 -0.00028
O8 0.01029 -0.00475 -0.01445
O9 -0.00005 0.00958 -0.01366
O10 -0.00062 -0.00474 0.00701
O11 0.00143 0.00018 -0.00221
O12 -0.00937 -0.00595 -0.01616
O13 -0.00069 0.00151 -0.00149
O14 0.00022 0.00235 0.00332
O15 -0.00583 -0.00053 0.00644
O16 0.00716 0.00187 -0.00049
O17 -0.01001 0.01168 -0.01014
O18 -0.00751 -0.00984 -0.00488
O19 0.01059 -0.00196 -0.01504
Co1 0.02499 0.01880 -0.05174
Co2 0.00096 -0.00155 0.00146
Co3 -0.00466 0.00060 0.00061
Co4 0.00176 0.00091 -0.00628
Co5 -0.00010 0.00064 0.00163
Co6 -0.00145 -0.02436 -0.04585
Co7 -0.00151 0.00218 0.00161
Co8 -0.00082 -0.00039 -0.00086
Co9 -0.02704 0.01568 -0.05164
Co10 -0.00158 -0.00228 0.00880
Co11 -0.00828 -0.01537 -0.09731
Co12 0.00086 -0.00083 0.00104
Pb1 0.00452 -0.00025 0.01541

O7 moved by 0.01500 0.00010 0.00027
O1 0.00541 0.00981 0.01789
O2 0.00059 0.00178 -0.00604
O3 0.00079 0.00306 0.00154
O4 -0.00167 0.00139 -0.00183
O5 0.00158 -0.00052 0.00190
O6 0.00017 0.00055 0.00461
O7 -0.14031 0.00112 -0.01258
O8 0.00233 -0.00237 -0.00713
O9 -0.00139 -0.00055 -0.00242
O10 0.00061 0.00032 -0.00622
O11 0.01817 -0.00231 -0.00076
O12 0.00275 0.00107 0.00171
O13 0.00516 -0.01454 -0.00997
O14 0.00311 0.00122 -0.00690
O15 -0.00244 0.00156 0.00122
O16 -0.04315 -0.00269 -0.00081
O17 0.00048 -0.00049 0.00280
O18 -0.00456 0.00069 0.00405
O19 -0.00406 0.00256 0.00277
Co1 0.00152 0.00162 0.00398
Co2 0.02172 0.00011 0.00585
Co3 0.05848 -0.02921 0.03115
Co4 0.00035 0.00107 -0.00621
Co5 0.06763 0.02704 -0.02044
Co6 -0.00121 -0.00137 0.00234
Co7 -0.00376 0.00067 0.00292
Co8 0.00948 0.00070 0.00250
Co9 -0.00110 -0.00141 0.00138
Co10 -0.00132 -0.00809 -0.00724
Co11 0.00402 -0.00059 -0.00591
Co12 -0.00432 0.00040 0.00429
Pb1 0.00493 0.00734 0.00129

O7 moved by -0.01500 -0.00010 -0.00027
O1 -0.00337 -0.01134 -0.01506
O2 -0.00411 -0.00368 -0.00101
O3 -0.00039 0.00065 -0.00129
O4 0.00094 -0.00485 0.00383
O5 0.00116 0.00322 -0.00261
O6 -0.00040 0.00026 -0.00401
O7 0.14079 0.00417 0.00648
O8 -0.00260 0.00235 0.00673
O9 0.00206 -0.00167 0.00526
O10 -0.00002 -0.00200 0.00358
O11 -0.01867 0.00214 -0.00257
O12 -0.00232 -0.00298 -0.00276
O13 -0.00640 0.01728 0.00717
O14 -0.00370 -0.00344 0.00804
O15 0.00096 -0.00110 -0.00088
O16 0.04463 0.00218 0.00254
O17 0.00190 0.00267 -0.00170
O18 -0.00654 0.00109 -0.00545
O19 -0.00130 0.00119 -0.00655
Co1 -0.00072 0.00064 -0.00140
Co2 -0.02041 0.00093 -0.00601
Co3 -0.05865 0.02737 -0.02850
Co4 0.00250 -0.00351 0.00824
Co5 -0.06878 -0.02999 0.02358
Co6 -0.00101 0.00155 -0.00076
Co7 0.00339 0.00063 -0.00612
Co8 -0.01013 -0.00079 -0.00138
Co9 -0.00012 -0.00057 0.00020
Co10 -0.00421 0.00299 0.00549
Co11 0.00207 0.00146 0.00258
Co12 0.00432 -0.00102 -0.00473
Pb1 0.00913 -0.00590 0.00886

O7 moved by 0.00755 0.01296 0.00029
O1 0.00311 0.00278 0.01294
O2 -0.00487 0.00338 0.00394
O3 0.00133 0.00304 0.00166
O4 -0.00268 0.00608 -0.01186
O5 0.00171 -0.00106 0.00212
O6 0.00016 0.00060 0.00456
O7 -0.06849 -0.14449 -0.01595
O8 -0.00120 -0.00190 -0.00312
O9 -0.00070 0.00312 -0.00606
O10 0.00022 0.00010 -0.00637
O11 0.00928 -0.00293 -0.00091
O12 0.00329 -0.00054 0.00150
O13 -0.00410 0.00933 -0.00186
O14 0.01023 0.00986 -0.01082
O15 -0.00249 0.00194 0.00122
O16 -0.02622 -0.03121 0.00114
O17 -0.00026 -0.00078 0.00425
O18 -0.00413 0.00061 0.00369
O19 -0.00254 0.00238 0.00018
Co1 0.00158 0.00106 0.00377
Co2 0.01444 0.08092 0.03593
Co3 0.00817 0.01502 -0.00034
Co4 0.00120 0.00097 -0.00673
Co5 0.05942 0.04210 -0.01654
Co6 -0.00124 -0.00044 0.00182
Co7 -0.00182 -0.00365 0.00318
Co8 0.00454 0.00930 0.00326
Co9 -0.00154 -0.00148 0.00201
Co10 -0.00180 -0.00232 -0.00572
Co11 0.00289 0.00002 -0.00664
Co12 -0.00338 -0.00218 0.00451
Pb1 0.00589 0.00032 0.00095

O7 moved by -0.00755 -0.01296 -0.00029
O1 -0.00095 -0.00422 -0.00992
O2 0.00159 -0.00528 -0.01121
O3 -0.00070 0.00070 -0.00146
O4 0.00213 -0.00978 0.01410
O5 0.00098 0.00400 -0.00300
O6 -0.00035 0.00014 -0.00387
O7 0.07374 0.14252 0.00906
O8 0.00084 0.00170 0.00280
O9 0.00146 -0.00533 0.00889
O10 0.00037 -0.00165 0.00365
O11 -0.00976 0.00296 -0.00256
O12 -0.00289 -0.00147 -0.00266
O13 0.00292 -0.00688 -0.00109
O14 -0.01119 -0.01220 0.01213
O15 0.00108 -0.00123 -0.00089
O16 0.02736 0.03074 0.00077
O17 0.00258 0.00295 -0.00305
O18 -0.00687 0.00119 -0.00507
O19 -0.00280 0.00145 -0.00412
Co1 -0.00064 0.00108 -0.00114
Co2 -0.01327 -0.07487 -0.03337
Co3 -0.01235 -0.01451 0.00096
Co4 0.00159 -0.00356 0.00877
Co5 -0.06079 -0.04522 0.01950
Co6 -0.00108 0.00068 -0.00028
Co7 0.00125 0.00474 -0.00630
Co8 -0.00536 -0.00900 -0.00214
Co9 0.00014 -0.00045 -0.00028
Co10 -0.00374 -0.00263 0.00409
Co11 0.00314 0.00086 0.00325
Co12 0.00344 0.00159 -0.00487
Pb1 0.00813 0.00089 0.00908

O7 moved by 0.00042 0.00034 0.01499
O1 0.00617 0.01334 0.01388
O2 -0.00993 -0.00434 0.00213
O3 -0.00032 0.00156 0.00075
O4 0.00678 -0.01329 0.01086
O5 0.00098 0.00117 0.00060
O6 0.00016 0.00058 0.00019
O7 -0.00897 -0.01020 -0.23934
O8 -0.00555 0.00314 0.00895
O9 0.00017 -0.00774 0.01002
O10 -0.00040 -0.00109 -0.00019
O11 -0.00208 0.00156 -0.00446
O12 0.00630 0.00280 0.00974
O13 0.00239 -0.00656 -0.00436
O14 0.00350 0.00561 0.00027
O15 -0.00103 -0.00041 0.00116
O16 0.00546 0.00142 -0.02879
O17 0.00170 0.00033 -0.00001
O18 -0.00601 0.00149 -0.00177
O19 -0.00329 0.00234 -0.00204
Co1 -0.00158 0.00009 -0.00213
Co2 0.00907 0.04859 0.06153
Co3 0.02432 -0.02474 0.05121
Co4 0.00196 -0.00142 0.00101
Co5 -0.03438 -0.01334 0.04819
Co6 -0.00069 0.00267 -0.00237
Co7 -0.00092 0.00041 0.00126
Co8 -0.00250 -0.00075 0.06272
Co9 0.00164 -0.00199 -0.00269
Co10 -0.00215 -0.00188 0.00024
Co11 0.00346 0.00090 -0.00009
Co12 0.00062 -0.00114 -0.00304
Pb1 0.00513 0.00084 0.00604

O7 moved by -0.00042 -0.00034 -0.01499
O1 -0.00360 -0.01439 -0.01087
O2 0.00605 0.00252 -0.00905
O3 0.00067 0.00216 -0.00049
O4 -0.00707 0.00913 -0.00855
O5 0.00169 0.00151 -0.00130
O6 -0.00037 0.00027 0.00041
O7 0.00917 0.00975 0.24171
O8 0.00525 -0.00311 -0.00948
O9 0.00049 0.00555 -0.00745
O10 0.00093 -0.00064 -0.00254
O11 0.00134 -0.00130 0.00107
O12 -0.00584 -0.00468 -0.01088
O13 -0.00366 0.00872 0.00160
O14 -0.00386 -0.00807 0.00091
O15 -0.00051 0.00088 -0.00084
O16 -0.00424 -0.00182 0.02994
O17 0.00064 0.00179 0.00113
O18 -0.00512 0.00024 0.00026
O19 -0.00210 0.00141 -0.00179
Co1 0.00236 0.00212 0.00477
Co2 -0.00754 -0.04436 -0.05986
Co3 -0.02667 0.02392 -0.04941
Co4 0.00093 -0.00106 0.00107
Co5 0.03503 0.01186 -0.04590
Co6 -0.00145 -0.00245 0.00401
Co7 0.00045 0.00082 -0.00439
Co8 0.00221 0.00105 -0.06977
Co9 -0.00276 -0.00001 0.00425
Co10 -0.00331 -0.00299 -0.00178
Co11 0.00264 0.00001 -0.00321
Co12 -0.00059 0.00057 0.00253
Pb1 0.00886 0.00053 0.00413

O8 moved by 0.01500 0.00010 0.00027
O1 0.00067 -0.00058 0.00113
O2 -0.00207 -0.00230 -0.00481
O3 -0.00969 0.00347 0.00050
O4 0.00125 -0.00201 0.00119
O5 0.01018 0.00533 0.01223
O6 0.00508 -0.00352 -0.01004
O7 0.00300 -0.00216 -0.00583
O8 -0.22954 0.06059 0.00584
O9 0.00994 -0.01417 0.00837
O10 0.00567 0.01696 0.00193
O11 0.00050 -0.00310 -0.00196
O12 0.04672 -0.00694 0.01091
O13 -0.00204 0.00454 -0.00581
O14 -0.01323 0.00496 -0.00212
O15 -0.00541 -0.00249 0.00418
O16 0.00079 0.00030 0.00090
O17 0.00093 0.00136 0.00013
O18 -0.00542 0.00045 -0.00072
O19 -0.00227 0.00187 -0.00250
Co1 0.01185 -0.00405 -0.00756
Co2 0.00189 0.00199 -0.00076
Co3 -0.00207 -0.00058 0.00180
Co4 0.00350 0.00207 -0.00147
Co5 -0.00003 -0.00211 -0.00034
Co6 0.03061 0.00721 -0.01748
Co7 0.07250 -0.02876 0.02904
Co8 0.06514 -0.03401 -0.02272
Co9 -0.00535 -0.00079 -0.00141
Co10 -0.00265 -0.00281 0.00005
Co11 0.00319 0.00062 0.00060
Co12 -0.00029 -0.00244 0.00033
Pb1 0.00667 0.00103 0.00613

O8 moved by -0.01500 -0.00010 -0.00027
O1 0.00133 -0.00073 0.00172
O2 -0.00152 0.00026 -0.00231
O3 0.01003 0.00034 -0.00036
O4 -0.00143 -0.00175 0.00087
O5 -0.00715 -0.00256 -0.01314
O6 -0.00531 0.00436 0.01065
O7 -0.00186 0.00295 0.00462
O8 0.22874 -0.06296 -0.01022
O9 -0.00941 0.01213 -0.00547
O10 -0.00520 -0.01881 -0.00468
O11 -0.00154 0.00318 -0.00143
O12 -0.04519 0.00469 -0.01179
O13 0.00088 -0.00221 0.00304
O14 0.01299 -0.00736 0.00397
O15 0.00366 0.00318 -0.00378
O16 0.00036 -0.00087 0.00064
O17 0.00140 0.00078 0.00096
O18 -0.00557 0.00134 -0.00067
O19 -0.00310 0.00203 -0.00141
Co1 -0.01111 0.00622 0.01022
Co2 -0.00035 -0.00038 0.00020
Co3 -0.00194 0.00077 -0.00131
Co4 -0.00059 -0.00446 0.00346
Co5 0.00211 0.00109 0.00113
Co6 -0.03094 -0.00585 0.01745
Co7 -0.06949 0.02784 -0.02976
Co8 -0.07122 0.03770 0.02604
Co9 0.00385 -0.00116 0.00319
Co10 -0.00285 -0.00233 -0.00159
Co11 0.00287 0.00026 -0.00392
Co12 0.00026 0.00198 -0.00060
Pb1 0.00733 0.00033 0.00402

O8 moved by 0.00755 0.01296 0.00029
O1 0.00104 -0.00075 0.00158
O2 -0.00197 -0.00139 -0.00387
O3 -0.01195 0.01289 -0.00972
O4 -0.00027 -0.00162 0.00074
O5 0.01579 -0.00398 0.01100
O6 -0.00027 -0.00079 -0.00059
O7 -0.00027 -0.00143 -0.00038
O8 -0.06228 -0.10679 -0.01083
O9 -0.01845 0.02015 -0.00156
O10 0.01702 0.02953 0.00010
O11 0.00513 -0.00321 0.00696
O12 0.03038 -0.00764 0.00559
O13 -0.00589 0.00332 -0.00612
O14 -0.00063 -0.00307 0.00322
O15 -0.00583 -0.00666 0.00051
O16 0.00119 0.00028 0.00056
O17 0.00120 0.00075 0.00006
O18 -0.00564 0.00061 -0.00058
O19 -0.00233 0.00229 -0.00212
Co1 0.00151 0.03370 0.01566
Co2 0.00115 0.00127 -0.00111
Co3 -0.00191 -0.00010 -0.00019
Co4 0.00676 0.00672 0.00095
Co5 0.00100 -0.00046 0.00044
Co6 0.01958 0.01468 -0.00622
Co7 0.00983 0.02207 -0.00634
Co8 0.00409 0.00132 -0.00170
Co9 -0.00303 -0.00544 -0.00036
Co10 -0.00278 -0.00266 -0.00051
Co11 0.00283 -0.00001 -0.00067
Co12 -0.00173 -0.00425 -0.00053
Pb1 0.00674 0.00059 0.00576

O8 moved by -0.00755 -0.01296 -0.00029
O1 0.00097 -0.00051 0.00125
O2 -0.00167 -0.00049 -0.00312
O3 0.01211 -0.00892 0.00965
O4 0.00002 -0.00212 0.00131
O5 -0.01300 0.00674 -0.01187
O6 0.00014 0.00166 0.00145
O7 0.00156 0.00216 -0.00085
O8 0.05956 0.10840 0.01486
O9 0.01924 -0.02242 0.00407
O10 -0.01659 -0.03121 -0.00300
O11 -0.00611 0.00332 -0.01002
O12 -0.02957 0.00543 -0.00678
O13 0.00478 -0.00102 0.00357
O14 0.00049 0.00058 -0.00188
O15 0.00406 0.00732 -0.00021
O16 -0.00014 -0.00091 0.00102
O17 0.00111 0.00139 0.00105
O18 -0.00531 0.00115 -0.00078
O19 -0.00304 0.00162 -0.00179
Co1 -0.00046 -0.03375 -0.01517
Co2 0.00030 0.00030 0.00066
Co3 -0.00208 0.00031 0.00067
Co4 -0.00380 -0.00905 0.00103
Co5 0.00112 -0.00041 0.00045
Co6 -0.01985 -0.01383 0.00623
Co7 -0.01057 -0.02076 0.00300
Co8 -0.00438 -0.00125 0.00206
Co9 0.00161 0.00343 0.00214
Co10 -0.00275 -0.00250 -0.00106
Co11 0.00322 0.00088 -0.00272
Co12 0.00174 0.00367 0.00013
Pb1 0.00733 0.00075 0.00438

O8 moved by 0.00042 0.00034 0.01499
O1 0.00104 -0.00049 0.00166
O2 -0.00158 -0.00406 -0.00550
O3 0.00820 -0.01136 0.01093
O4 0.00052 -0.00226 0.00100
O5 0.01708 -0.00088 0.01670
O6 -0.01277 0.00849 0.01438
O7 -0.00655 0.00082 0.00884
O8 0.00397 -0.01831 -0.15669
O9 -0.00249 0.00768 -0.00511
O10 0.00283 -0.00105 -0.00910
O11 0.00921 -0.00635 0.01067
O12 -0.00828 -0.00184 -0.00633
O13 0.00611 -0.00013 0.00395
O14 -0.00562 0.00631 -0.00906
O15 0.00245 -0.00036 -0.00391
O16 0.00398 0.00312 -0.00138
O17 0.00158 0.00092 0.00112
O18 -0.00583 0.00137 -0.00041
O19 -0.00308 0.00157 -0.00088
Co1 -0.00289 0.01976 0.02925
Co2 0.00072 -0.00059 -0.00138
Co3 -0.00216 0.00053 -0.00335
Co4 -0.00280 0.00297 -0.00219
Co5 -0.00064 -0.00027 -0.00140
Co6 -0.01200 -0.00011 0.02215
Co7 0.02307 -0.01474 0.06044
Co8 -0.02071 0.01084 0.01923
Co9 0.00043 -0.00005 0.00785
Co10 -0.00178 -0.00278 -0.00136
Co11 0.00279 0.00031 -0.00294
Co12 -0.00024 -0.00008 -0.00185
Pb1 0.00545 0.00097 0.00440

O8 moved by -0.00042 -0.00034 -0.01499
O1 0.00106 -0.00073 0.00117
O2 -0.00207 0.00214 -0.00152
O3 -0.00799 0.01532 -0.01103
O4 -0.00068 -0.00142 0.00123
O5 -0.01453 0.00346 -0.01778
O6 0.01275 -0.00779 -0.01417
O7 0.00762 -0.00019 -0.00983
O8 -0.00770 0.02118 0.15619
O9 0.00287 -0.00965 0.00753
O10 -0.00200 -0.00080 0.00643
O11 -0.00976 0.00637 -0.01367
O12 0.00843 0.00005 0.00520
O13 -0.00692 0.00221 -0.00650
O14 0.00572 -0.00886 0.01058
O15 -0.00413 0.00107 0.00428
O16 -0.00285 -0.00357 0.00293
O17 0.00076 0.00119 0.00000
O18 -0.00527 0.00035 -0.00098
O19 -0.00231 0.00221 -0.00292
Co1 0.00383 -0.01965 -0.02804
Co2 0.00075 0.00219 0.00090
Co3 -0.00184 -0.00031 0.00373
Co4 0.00585 -0.00530 0.00410
Co5 0.00270 -0.00073 0.00219
Co6 0.01099 0.00061 -0.02134
Co7 -0.02140 0.01468 -0.06073
Co8 0.01956 -0.01053 -0.01852
Co9 -0.00187 -0.00187 -0.00619
Co10 -0.00366 -0.00222 -0.00040
Co11 0.00330 0.00058 -0.00039
Co12 0.00023 -0.00044 0.00155
Pb1 0.00854 0.00041 0.00573

O9 moved by 0.01500 0.00010 0.00027
O1 0.00099 -0.00033 0.00136
O2 -0.00180 -0.00152 -0.00426
O3 0.00343 -0.00851 -0.00555
O4 -0.00040 -0.00181 0.00089
O5 -0.00636 0.00255 -0.00064
O6 -0.00106 -0.00115 0.00110
O7 -0.00120 0.00004 -0.00059
O8 0.00973 -0.02733 -0.00271
O9 -0.11864 -0.00326 0.00872
O10 0.03014 -0.00014 -0.00189
O11 -0.00280 -0.00166 -0.00124
O12 0.00872 0.02686 0.00432
O13 -0.00038 -0.00489 -0.00919
O14 -0.00050 0.00607 0.00734
O15 0.00247 0.01269 0.00977
O16 0.00103 0.00025 0.00078
O17 0.00117 0.00081 -0.00007
O18 -0.00572 0.00108 -0.00144
O19 -0.00269 0.00197 -0.00227
Co1 0.02786 -0.00976 0.01519
Co2 0.00055 0.00032 0.00013
Co3 -0.00187 0.00005 -0.00029
Co4 0.00631 -0.00112 0.00117
Co5 0.00152 -0.00069 0.00112
Co6 -0.00595 0.00138 -0.00006
Co7 0.02306 -0.00181 -0.00828
Co8 0.00218 0.00539 -0.00171
Co9 0.02793 0.00641 -0.01410
Co10 -0.00273 -0.00232 -0.00017
Co11 0.00267 0.00040 -0.00178
Co12 -0.00440 -0.00068 -0.00168
Pb1 0.00676 0.00065 0.00579

O9 moved by -0.01500 -0.00010 -0.00027
O1 0.00103 -0.00094 0.00147
O2 -0.00182 -0.00038 -0.00273
O3 -0.00298 0.01182 0.00570
O4 0.00016 -0.00194 0.00119
O5 0.00903 -0.00014 0.00008
O6 0.00091 0.00195 -0.00032
O7 0.00241 0.00085 -0.00062
O8 -0.01020 0.02743 0.00214
O9 0.11901 -0.00198 -0.00165
O10 -0.02951 -0.00157 -0.00100
O11 0.00175 0.00214 -0.00168
O12 -0.00830 -0.02835 -0.00543
O13 -0.00066 0.00713 0.00673
O14 0.00004 -0.00841 -0.00604
O15 -0.00375 -0.01221 -0.00960
O16 0.00003 -0.00086 0.00079
O17 0.00113 0.00130 0.00121
O18 -0.00527 0.00068 0.00011
O19 -0.00269 0.00190 -0.00162
Co1 -0.02899 0.01314 -0.01447
Co2 0.00090 0.00123 -0.00056
Co3 -0.00211 0.00018 0.00072
Co4 -0.00348 -0.00093 0.00078
Co5 0.00058 -0.00016 -0.00027
Co6 0.00358 -0.00122 0.00177
Co7 -0.02319 0.00263 0.00457
Co8 -0.00279 -0.00468 0.00202
Co9 -0.02714 -0.00704 0.01385
Co10 -0.00279 -0.00281 -0.00146
Co11 0.00344 0.00044 -0.00157
Co12 0.00440 0.00004 0.00126
Pb1 0.00730 0.00072 0.00435

O9 moved by 0.00755 0.01296 0.00029
O1 0.00067 0.00021 0.00132
O2 -0.00198 -0.00093 -0.00346
O3 -0.00340 -0.00285 0.00404
O4 0.00084 -0.00164 0.00084
O5 -0.00166 0.00104 0.00291
O6 -0.00085 0.00360 -0.00852
O7 0.00018 0.00414 -0.00636
O8 -0.00672 0.01376 0.00566
O9 -0.05958 -0.24643 0.00893
O10 0.01457 -0.00274 -0.00053
O11 -0.00106 -0.01666 -0.00728
O12 0.01750 0.04152 0.01015
O13 0.00271 -0.00227 -0.00862
O14 -0.00325 0.00203 -0.00113
O15 0.00768 0.00693 0.01434
O16 0.00096 -0.00105 0.00176
O17 0.00085 0.00110 0.00020
O18 -0.00533 0.00079 -0.00065
O19 -0.00250 0.00191 -0.00227
Co1 0.00631 0.01080 -0.00561
Co2 0.00039 0.00137 0.00131
Co3 -0.00032 -0.00052 -0.00080
Co4 0.00347 -0.00190 -0.00224
Co5 0.00037 -0.00027 0.00127
Co6 -0.00310 -0.00242 -0.00051
Co7 0.00272 0.08662 0.03702
Co8 0.00362 0.08573 -0.02519
Co9 0.02116 0.01893 -0.02119
Co10 -0.00274 -0.00248 -0.00054
Co11 0.00303 0.00091 -0.00077
Co12 -0.00147 0.00019 0.00021
Pb1 0.00691 0.00057 0.00544

O9 moved by -0.00755 -0.01296 -0.00029
O1 0.00129 -0.00145 0.00151
O2 -0.00161 -0.00105 -0.00357
O3 0.00382 0.00656 -0.00370
O4 -0.00110 -0.00211 0.00123
O5 0.00441 0.00165 -0.00362
O6 0.00061 -0.00292 0.00919
O7 0.00093 -0.00343 0.00512
O8 0.00641 -0.01413 -0.00599
O9 0.05801 0.24494 -0.01035
O10 -0.01418 0.00112 -0.00226
O11 -0.00021 0.01702 0.00477
O12 -0.01667 -0.04249 -0.01109
O13 -0.00379 0.00439 0.00588
O14 0.00270 -0.00428 0.00214
O15 -0.00903 -0.00608 -0.01410
O16 0.00029 0.00052 -0.00022
O17 0.00151 0.00105 0.00090
O18 -0.00568 0.00101 -0.00070
O19 -0.00286 0.00198 -0.00164
Co1 -0.00562 -0.00852 0.00826
Co2 0.00102 0.00018 -0.00173
Co3 -0.00349 0.00083 0.00108
Co4 -0.00057 -0.00060 0.00416
Co5 0.00157 -0.00054 -0.00049
Co6 0.00079 0.00253 0.00221
Co7 -0.00324 -0.08101 -0.03746
Co8 -0.00400 -0.09258 0.02873
Co9 -0.02025 -0.01974 0.02085
Co10 -0.00280 -0.00267 -0.00107
Co11 0.00304 -0.00004 -0.00257
Co12 0.00161 -0.00098 -0.00044
Pb1 0.00711 0.00079 0.00469

O9 moved by 0.00042 0.00034 0.01499
O1 0.00095 0.00009 0.00135
O2 -0.00141 -0.00429 -0.00612
O3 -0.00640 0.01155 0.00959
O4 0.00032 -0.00188 0.00066
O5 0.00047 0.00405 -0.00465
O6 0.00109 -0.01281 0.01541
O7 -0.00349 -0.00629 0.00832
O8 0.00701 -0.00741 -0.00655
O9 0.00537 -0.00007 -0.16430
O10 0.00072 0.00039 -0.00667
O11 0.00258 -0.00680 -0.01425
O12 -0.00391 -0.00776 -0.00492
O13 0.00112 0.00913 0.00749
O14 -0.00233 0.01169 0.01171
O15 0.00738 0.01344 0.01443
O16 0.00528 0.00176 -0.00123
O17 0.00226 0.00123 0.00079
O18 -0.00616 0.00184 -0.00226
O19 -0.00276 0.00162 -0.00192
Co1 0.01077 -0.00728 0.02543
Co2 0.00033 0.00004 -0.00338
Co3 -0.00274 -0.00072 -0.00084
Co4 0.00122 -0.00841 -0.00048
Co5 0.00095 -0.00070 -0.00022
Co6 -0.00030 0.00129 0.00608
Co7 -0.01097 0.04261 0.07240
Co8 -0.00262 -0.02610 0.01870
Co9 -0.01057 -0.00745 0.02564
Co10 -0.00236 -0.00215 0.00003
Co11 0.00251 -0.00021 -0.00344
Co12 0.00011 -0.00128 -0.00235
Pb1 0.00560 0.00083 0.00531

O9 moved by -0.00042 -0.00034 -0.01499
O1 0.00113 -0.00129 0.00146
O2 -0.00222 0.00235 -0.00091
O3 0.00686 -0.00815 -0.00971
O4 -0.00049 -0.00183 0.00154
O5 0.00241 -0.00190 0.00419
O6 -0.00139 0.01398 -0.01515
O7 0.00454 0.00687 -0.00934
O8 -0.00721 0.00713 0.00590
O9 -0.00419 -0.00708 0.16636
O10 -0.00016 -0.00189 0.00397
O11 -0.00353 0.00749 0.01104
O12 0.00421 0.00571 0.00383
O13 -0.00219 -0.00668 -0.00994
O14 0.00181 -0.01371 -0.01015
O15 -0.00896 -0.01329 -0.01443
O16 -0.00403 -0.00228 0.00280
O17 0.00010 0.00089 0.00032
O18 -0.00494 -0.00010 0.00088
O19 -0.00263 0.00218 -0.00190
Co1 -0.01154 0.01071 -0.02396
Co2 0.00108 0.00154 0.00294
Co3 -0.00118 0.00095 0.00118
Co4 0.00177 0.00642 0.00236
Co5 0.00108 -0.00018 0.00102
Co6 -0.00198 -0.00139 -0.00441
Co7 0.01032 -0.03801 -0.07225
Co8 0.00190 0.02566 -0.01803
Co9 0.01064 0.00649 -0.02509
Co10 -0.00311 -0.00289 -0.00178
Co11 0.00361 0.00107 0.00012
Co12 -0.00007 0.00062 0.00206
Pb1 0.00838 0.00057 0.00484

O10 moved by 0.01500 0.00010 0.00027
O1 0.00119 -0.00081 0.00168
O2 -0.00199 -0.00003 -0.00224
O3 0.01139 0.01091 0.02044
O4 -0.00028 -0.00183 0.00125
O5 -0.00303 0.00227 -0.00116
O6 -0.00642 -0.00111 0.00185
O7 0.00125 0.00036 -0.00132
O8 0.00538 0.01637 0.00116
O9 0.03023 -0.00159 0.00075
O10 -0.15602 -0.00105 0.00283
O11 -0.00205 0.00028 -0.00255
O12 0.00580 -0.01888 -0.00433
O13 0.00329 0.00263 0.00315
O14 0.00239 -0.00624 -0.00587
O15 0.01464 -0.00713 -0.02099
O16 -0.00045 -0.00072 0.00133
O17 0.00094 0.00145 0.00192
O18 -0.00535 0.00092 -0.00029
O19 -0.00293 0.00197 -0.00152
Co1 0.04967 0.02111 -0.02184
Co2 -0.00028 0.00205 -0.00019
Co3 -0.00203 -0.00042 0.00039
Co4 -0.00477 -0.00185 0.00026
Co5 0.00208 0.00088 0.00095
Co6 0.00896 -0.00214 0.00133
Co7 -0.00308 0.00120 0.00006
Co8 -0.00389 -0.00045 0.00115
Co9 0.04083 -0.01752 0.02213
Co10 -0.00284 -0.00253 -0.00166
Co11 0.00438 0.00021 -0.00226
Co12 0.00551 0.00118 -0.00047
Pb1 0.00749 0.00045 0.00382

O10 moved by -0.01500 -0.00010 -0.00027
O1 0.00085 -0.00050 0.00129
O2 -0.00183 -0.00089 -0.00392
O3 -0.01037 -0.00720 -0.02025
O4 0.00009 -0.00186 0.00095
O5 0.00573 -0.00032 0.00100
O6 0.00575 0.00164 -0.00024
O7 0.00073 0.00099 -0.00005
O8 -0.00562 -0.01665 -0.00226
O9 -0.02943 -0.00013 0.00173
O10 0.15687 -0.00529 -0.00031
O11 0.00111 -0.00022 -0.00138
O12 -0.00552 0.01661 0.00280
O13 -0.00430 -0.00011 -0.00623
O14 -0.00324 0.00295 0.00579
O15 -0.01675 0.00837 0.02153
O16 0.00027 -0.00064 0.00065
O17 0.00140 0.00048 -0.00051
O18 -0.00536 0.00088 -0.00055
O19 -0.00261 0.00202 -0.00211
Co1 -0.04554 -0.01677 0.02188
Co2 0.00197 -0.00037 -0.00010
Co3 -0.00200 0.00064 0.00038
Co4 0.00768 -0.00027 0.00071
Co5 0.00049 -0.00164 0.00016
Co6 -0.01142 0.00279 0.00052
Co7 0.00277 -0.00056 -0.00254
Co8 0.00328 0.00082 0.00021
Co9 -0.04515 0.01784 -0.02274
Co10 -0.00288 -0.00264 -0.00048
Co11 0.00159 0.00051 -0.00206
Co12 -0.00562 -0.00144 0.00016
Pb1 0.00707 0.00088 0.00572

O10 moved by 0.00755 0.01296 0.00029
O1 0.00082 -0.00071 0.00154
O2 -0.00195 0.00002 -0.00252
O3 0.01523 0.00357 0.02043
O4 -0.00009 -0.00197 0.00163
O5 0.00177 0.01398 -0.02039
O6 -0.00504 -0.00050 0.00482
O7 0.00206 0.00072 -0.00120
O8 0.01808 0.02949 -0.00079
O9 0.01614 -0.00356 0.00195
O10 -0.07793 -0.12188 0.00275
O11 0.00023 0.00354 -0.00693
O12 -0.01296 0.01164 -0.00297
O13 0.00361 0.00069 0.00241
O14 -0.00115 -0.00427 -0.00134
O15 -0.00488 -0.00519 0.00148
O16 -0.00140 -0.00128 0.00132
O17 0.00105 0.00138 0.00120
O18 -0.00511 0.00115 0.00003
O19 -0.00322 0.00192 -0.00157
Co1 0.04208 0.02982 -0.02018
Co2 0.00044 0.00219 -0.00004
Co3 -0.00333 0.00001 0.00068
Co4 -0.00157 -0.00759 -0.00054
Co5 0.00189 -0.00034 0.00100
Co6 0.00367 0.04065 0.01514
Co7 -0.00162 -0.00067 0.00020
Co8 -0.00180 -0.00482 0.00094
Co9 0.00483 0.00756 0.00355
Co10 -0.00290 -0.00227 -0.00138
Co11 0.00324 0.00125 -0.00363
Co12 0.00206 0.00505 -0.00195
Pb1 0.00776 0.00035 0.00408

O10 moved by -0.00755 -0.01296 -0.00029
O1 0.00121 -0.00059 0.00143
O2 -0.00186 -0.00098 -0.00371
O3 -0.01466 0.00075 -0.02013
O4 -0.00006 -0.00172 0.00052
O5 0.00043 -0.01167 0.01970
O6 0.00467 0.00137 -0.00311
O7 -0.00008 0.00060 -0.00014
O8 -0.01806 -0.02985 -0.00023
O9 -0.01515 0.00181 0.00046
O10 0.07434 0.12197 -0.00055
O11 -0.00121 -0.00350 0.00321
O12 0.01322 -0.01392 0.00146
O13 -0.00462 0.00179 -0.00550
O14 0.00040 0.00102 0.00118
O15 0.00233 0.00629 -0.00052
O16 0.00126 -0.00007 0.00063
O17 0.00128 0.00059 0.00017
O18 -0.00561 0.00069 -0.00089
O19 -0.00231 0.00204 -0.00210
Co1 -0.03770 -0.02616 0.02049
Co2 0.00122 -0.00054 -0.00024
Co3 -0.00071 0.00020 0.00007
Co4 0.00466 0.00521 0.00156
Co5 0.00064 -0.00040 0.00012
Co6 -0.00520 -0.04386 -0.01583
Co7 0.00128 0.00145 -0.00275
Co8 0.00125 0.00506 0.00041
Co9 -0.00564 -0.00958 -0.00159
Co10 -0.00282 -0.00287 -0.00070
Co11 0.00271 -0.00052 -0.00068
Co12 -0.00201 -0.00567 0.00153
Pb1 0.00676 0.00097 0.00550

O10 moved by 0.00042 0.00034 0.01499
O1 0.00168 -0.00118 0.00288
O2 -0.00092 -0.00594 -0.00639
O3 0.01628 0.01086 0.02026
O4 -0.00127 -0.00256 0.00170
O5 0.00058 -0.01478 0.01468
O6 -0.00107 0.00273 -0.00777
O7 -0.00412 -0.00247 0.00074
O8 0.00391 0.00082 -0.00830
O9 0.00097 0.00023 -0.00414
O10 0.00397 0.00147 -0.34023
O11 -0.00279 -0.00436 0.00781
O12 -0.00196 -0.00276 -0.00971
O13 0.00611 0.00136 0.00863
O14 -0.00207 0.00846 0.01323
O15 -0.01938 0.00941 0.01616
O16 0.00781 0.00462 -0.00310
O17 0.00073 0.00120 0.00175
O18 -0.00539 0.00064 0.00005
O19 -0.00261 0.00191 -0.00109
Co1 -0.02120 -0.01133 0.05071
Co2 -0.00113 0.00154 -0.00258
Co3 0.00001 -0.00058 -0.00239
Co4 0.00097 -0.00238 -0.00043
Co5 -0.00259 -0.00266 -0.00111
Co6 -0.00030 0.02765 0.05297
Co7 -0.00207 0.00124 -0.00337
Co8 -0.00104 -0.00011 -0.00012
Co9 0.02234 -0.01618 0.05415
Co10 -0.00161 -0.00384 -0.00214
Co11 0.00357 0.00100 -0.00188
Co12 -0.00171 -0.00554 0.14489
Pb1 0.00428 0.00147 0.00387

O10 moved by -0.00042 -0.00034 -0.01499
O1 0.00041 -0.00016 0.00013
O2 -0.00275 0.00437 -0.00028
O3 -0.01591 -0.00701 -0.02030
O4 0.00101 -0.00129 0.00041
O5 0.00206 0.01802 -0.01566
O6 0.00113 -0.00206 0.00927
O7 0.00561 0.00348 -0.00198
O8 -0.00409 -0.00112 0.00736
O9 -0.00003 -0.00225 0.00655
O10 -0.00275 -0.00183 0.32919
O11 0.00182 0.00473 -0.01124
O12 0.00230 0.00048 0.00798
O13 -0.00729 0.00093 -0.01158
O14 0.00181 -0.01122 -0.01274
O15 0.01796 -0.00874 -0.01571
O16 -0.00717 -0.00548 0.00476
O17 0.00160 0.00084 -0.00045
O18 -0.00545 0.00125 -0.00117
O19 -0.00282 0.00205 -0.00270
Co1 0.02428 0.01465 -0.04898
Co2 0.00263 -0.00004 0.00224
Co3 -0.00405 0.00081 0.00301
Co4 0.00174 -0.00024 0.00193
Co5 0.00485 0.00185 0.00221
Co6 -0.00177 -0.03074 -0.05296
Co7 0.00145 -0.00034 0.00058
Co8 0.00045 0.00039 0.00134
Co9 -0.02655 0.01591 -0.05400
Co10 -0.00409 -0.00132 0.00032
Co11 0.00243 -0.00020 -0.00194
Co12 0.00121 0.00432 -0.13176
Pb1 0.00998 -0.00007 0.00594

O11 moved by 0.01500 0.00010 0.00027
O1 0.00269 0.00033 0.00126
O2 -0.00079 0.00231 0.00273
O3 0.00020 0.00209 -0.00079
O4 -0.01668 -0.00730 0.01252
O5 0.00123 0.00186 -0.00179
O6 -0.00025 0.00034 -0.00155
O7 0.01881 0.00062 -0.00259
O8 0.00064 0.00599 0.00923
O9 -0.00202 -0.00060 0.00405
O10 -0.00129 0.00081 -0.00340
O11 -0.13848 -0.01678 0.02716
O12 0.00135 -0.00570 -0.00663
O13 0.00675 0.01880 -0.00030
O14 0.00915 -0.02639 -0.00340
O15 -0.00058 -0.00037 -0.00129
O16 -0.00117 -0.00283 0.00651
O17 0.00162 0.00109 0.00023
O18 -0.00532 0.00126 -0.00112
O19 -0.00310 0.00210 -0.00332
Co1 0.00065 -0.00029 0.00227
Co2 -0.00100 0.00023 -0.00197
Co3 0.06976 0.02733 -0.04866
Co4 0.00121 -0.00147 0.00341
Co5 0.02866 -0.00384 0.01288
Co6 -0.00084 0.00048 0.00217
Co7 0.02324 -0.00038 -0.00880
Co8 -0.00529 0.00036 -0.00191
Co9 -0.00115 -0.00100 0.00311
Co10 -0.00323 0.00105 -0.00108
Co11 0.00237 0.00070 -0.00025
Co12 0.00374 0.00269 -0.00253
Pb1 0.00912 -0.00348 0.00361

O11 moved by -0.01500 -0.00010 -0.00027
O1 -0.00066 -0.00167 0.00136
O2 -0.00284 -0.00424 -0.00981
O3 0.00029 0.00167 0.00104
O4 0.01615 0.00336 -0.01027
O5 0.00150 0.00096 0.00101
O6 0.00005 0.00049 0.00216
O7 -0.01808 0.00000 0.00183
O8 -0.00091 -0.00608 -0.00982
O9 0.00269 -0.00174 -0.00153
O10 0.00183 -0.00257 0.00091
O11 0.13939 0.02062 -0.03629
O12 -0.00097 0.00371 0.00536
O13 -0.00766 -0.01638 -0.00229
O14 -0.00956 0.02374 0.00462
O15 -0.00088 0.00095 0.00166
O16 0.00261 0.00245 -0.00523
O17 0.00073 0.00107 0.00084
O18 -0.00573 0.00052 -0.00033
O19 -0.00233 0.00174 -0.00048
Co1 0.00025 0.00254 0.00034
Co2 0.00246 0.00128 0.00157
Co3 -0.07706 -0.02891 0.05235
Co4 0.00161 -0.00105 -0.00133
Co5 -0.02462 0.00205 -0.01019
Co6 -0.00141 -0.00030 -0.00062
Co7 -0.02381 0.00186 0.00605
Co8 0.00466 -0.00020 0.00276
Co9 -0.00017 -0.00093 -0.00150
Co10 -0.00226 -0.00621 -0.00055
Co11 0.00373 0.00019 -0.00302
Co12 -0.00393 -0.00394 0.00251
Pb1 0.00492 0.00499 0.00661

O11 moved by 0.00755 0.01296 0.00029
O1 -0.00204 -0.00056 0.00619
O2 0.00171 -0.00153 0.00250
O3 -0.00031 0.00283 0.00008
O4 -0.00987 -0.01496 0.01119
O5 0.00076 0.00161 -0.00152
O6 0.00028 0.00046 -0.00069
O7 0.00800 -0.00122 -0.00051
O8 -0.00233 0.00141 -0.00058
O9 -0.00211 -0.01673 -0.00336
O10 -0.00026 0.00345 -0.00614
O11 -0.08350 -0.24624 0.04995
O12 0.00355 -0.00479 -0.00761
O13 0.01479 0.03270 -0.00112
O14 -0.00630 0.01060 0.00281
O15 0.00053 0.00135 0.00017
O16 0.00423 0.00293 -0.00414
O17 0.00140 0.00093 0.00130
O18 -0.00517 0.00115 -0.00007
O19 -0.00297 0.00322 -0.00253
Co1 -0.00108 0.00252 0.00229
Co2 -0.00017 -0.00258 0.00029
Co3 0.05413 0.05547 -0.05062
Co4 0.00139 -0.00207 0.00142
Co5 0.00590 0.00785 -0.00034
Co6 -0.00145 -0.00073 0.00429
Co7 0.00847 0.07202 0.02749
Co8 -0.00220 -0.00077 0.00113
Co9 0.00106 0.00098 0.00214
Co10 -0.00289 0.00080 -0.00282
Co11 0.00261 0.00073 -0.00131
Co12 0.00595 0.09141 -0.02971
Pb1 0.00793 -0.00230 -0.00044

O11 moved by -0.00755 -0.01296 -0.00029
O1 0.00413 -0.00077 -0.00352
O2 -0.00532 -0.00042 -0.00953
O3 0.00105 0.00088 0.00009
O4 0.00921 0.01133 -0.00877
O5 0.00198 0.00133 0.00066
O6 -0.00044 0.00034 0.00140
O7 -0.00676 0.00218 -0.00082
O8 0.00207 -0.00158 0.00026
O9 0.00309 0.01447 0.00565
O10 0.00080 -0.00501 0.00384
O11 0.08604 0.24583 -0.05140
O12 -0.00313 0.00290 0.00643
O13 -0.01619 -0.03085 -0.00172
O14 0.00602 -0.01288 -0.00199
O15 -0.00201 -0.00060 0.00017
O16 -0.00309 -0.00360 0.00575
O17 0.00093 0.00120 -0.00021
O18 -0.00581 0.00067 -0.00130
O19 -0.00246 0.00065 -0.00126
Co1 0.00225 -0.00039 0.00039
Co2 0.00161 0.00396 -0.00057
Co3 -0.06131 -0.05753 0.05434
Co4 0.00134 -0.00050 0.00064
Co5 -0.00359 -0.00875 0.00153
Co6 -0.00081 0.00085 -0.00280
Co7 -0.00904 -0.07477 -0.03291
Co8 0.00147 0.00111 -0.00037
Co9 -0.00275 -0.00288 -0.00029
Co10 -0.00266 -0.00613 0.00114
Co11 0.00348 0.00015 -0.00205
Co12 -0.00622 -0.08506 0.02635
Pb1 0.00613 0.00386 0.01059

O11 moved by 0.00042 0.00034 0.01499
O1 -0.00577 -0.00044 0.00452
O2 0.00186 -0.00130 0.00137
O3 -0.00007 0.00200 0.00152
O4 0.00693 0.00435 -0.01502
O5 0.00168 0.00043 0.00077
O6 -0.00014 0.00072 0.00078
O7 0.00191 0.00087 -0.00347
O8 -0.00072 0.00985 0.01164
O9 0.00075 -0.00862 -0.01129
O10 -0.00048 -0.00634 0.00813
O11 0.03020 0.03780 -0.16248
O12 0.00150 0.00310 0.00405
O13 -0.00101 0.00307 -0.00403
O14 0.00158 -0.00129 -0.00530
O15 0.00060 0.00104 0.00247
O16 0.00332 -0.01044 0.00967
O17 0.00070 0.00094 0.00061
O18 -0.00541 0.00064 -0.00013
O19 -0.00141 0.00176 -0.00223
Co1 -0.00159 0.00255 -0.00389
Co2 0.00062 -0.00069 0.00275
Co3 -0.05007 -0.02732 0.05948
Co4 0.00187 -0.00206 -0.00041
Co5 0.01651 -0.00374 0.02319
Co6 -0.00152 -0.00064 -0.00275
Co7 -0.00531 0.02914 0.06056
Co8 -0.00140 -0.00184 0.00035
Co9 0.00151 0.00075 -0.00322
Co10 -0.00410 -0.00193 -0.00012
Co11 0.00326 0.00064 -0.00176
Co12 -0.00327 -0.03247 0.01942
Pb1 0.00748 -0.00057 0.00457

O11 moved by -0.00042 -0.00034 -0.01499
O1 0.00775 -0.00088 -0.00180
O2 -0.00546 -0.00044 -0.00819
O3 0.00038 0.00172 -0.00125
O4 -0.00755 -0.00823 0.01723
O5 0.00106 0.00214 -0.00137
O6 -0.00011 0.00012 -0.00013
O7 -0.00095 0.00000 0.00221
O8 0.00047 -0.01016 -0.01251
O9 -0.00012 0.00606 0.01382
O10 0.00106 0.00469 -0.01087
O11 -0.02992 -0.03286 0.15881
O12 -0.00117 -0.00515 -0.00519
O13 0.00006 -0.00053 0.00144
O14 -0.00222 -0.00100 0.00649
O15 -0.00215 -0.00061 -0.00214
O16 -0.00193 0.00960 -0.00783
O17 0.00167 0.00118 0.00052
O18 -0.00567 0.00110 -0.00126
O19 -0.00402 0.00200 -0.00150
Co1 0.00242 -0.00023 0.00658
Co2 0.00084 0.00225 -0.00310
Co3 0.04358 0.02615 -0.05725
Co4 0.00102 -0.00026 0.00235
Co5 -0.01303 0.00207 -0.02123
Co6 -0.00064 0.00074 0.00442
Co7 0.00525 -0.03036 -0.06646
Co8 0.00072 0.00199 0.00045
Co9 -0.00275 -0.00271 0.00479
Co10 -0.00140 -0.00314 -0.00165
Co11 0.00287 0.00024 -0.00156
Co12 0.00336 0.03239 -0.01961
Pb1 0.00660 0.00208 0.00552

O12 moved by 0.01500 0.00010 0.00027
O1 0.00108 -0.00108 0.00153
O2 -0.00135 -0.00064 -0.00376
O3 -0.00501 0.00248 -0.00389
O4 -0.00095 -0.00236 0.00108
O5 0.01026 -0.00275 -0.01075
O6 0.00574 0.00414 0.01003
O7 0.00299 0.00245 0.00555
O8 0.04562 0.00795 -0.01005
O9 0.00917 0.01429 -0.00336
O10 0.00589 -0.01927 -0.00341
O11 0.00053 0.00312 -0.00039
O12 -0.22445 -0.06352 -0.02079
O13 -0.01392 -0.00377 0.00617
O14 -0.00089 -0.00529 0.00747
O15 -0.01291 0.00019 -0.00391
O16 -0.00021 0.00000 -0.00034
O17 0.00159 0.00097 0.00017
O18 -0.00564 0.00164 -0.00078
O19 -0.00299 0.00223 -0.00182
Co1 -0.00428 0.00193 0.00343
Co2 0.00122 -0.00084 0.00028
Co3 -0.00236 0.00095 -0.00009
Co4 0.00512 -0.00444 0.00302
Co5 0.00138 -0.00017 -0.00097
Co6 0.03138 -0.00933 0.02203
Co7 0.06652 0.02723 -0.03441
Co8 0.06960 0.03817 0.02813
Co9 0.00937 0.00509 0.00864
Co10 -0.00291 -0.00270 -0.00068
Co11 0.00246 0.00036 -0.00293
Co12 0.00076 0.00213 -0.00069
Pb1 0.00716 0.00081 0.00522

O12 moved by -0.01500 -0.00010 -0.00027
O1 0.00098 -0.00018 0.00126
O2 -0.00227 -0.00139 -0.00333
O3 0.00565 0.00124 0.00416
O4 0.00073 -0.00134 0.00105
O5 -0.00771 0.00533 0.00996
O6 -0.00587 -0.00335 -0.00944
O7 -0.00194 -0.00174 -0.00677
O8 -0.04699 -0.00824 0.00986
O9 -0.00832 -0.01636 0.00615
O10 -0.00528 0.01744 0.00067
O11 -0.00139 -0.00307 -0.00300
O12 0.22548 0.05922 0.01602
O13 0.01280 0.00562 -0.00831
O14 0.00062 0.00313 -0.00624
O15 0.01159 0.00032 0.00432
O16 0.00146 -0.00043 0.00184
O17 0.00079 0.00118 0.00093
O18 -0.00541 0.00015 -0.00068
O19 -0.00237 0.00161 -0.00209
Co1 0.00515 0.00028 -0.00078
Co2 0.00008 0.00244 -0.00084
Co3 -0.00165 -0.00088 0.00044
Co4 -0.00238 0.00212 -0.00100
Co5 0.00070 -0.00074 0.00186
Co6 -0.03558 0.01073 -0.02222
Co7 -0.07073 -0.02768 0.03360
Co8 -0.06496 -0.03448 -0.02462
Co9 -0.01045 -0.00705 -0.00714
Co10 -0.00258 -0.00237 -0.00092
Co11 0.00364 0.00049 -0.00037
Co12 -0.00067 -0.00258 0.00039
Pb1 0.00685 0.00053 0.00497

O12 moved by 0.00755 0.01296 0.00029
O1 0.00138 -0.00132 0.00200
O2 -0.00139 -0.00150 -0.00367
O3 -0.00168 -0.00262 -0.00344
O4 -0.00060 -0.00230 0.00116
O5 -0.00363 -0.00572 -0.00262
O6 0.00625 0.00299 0.00948
O7 0.00349 0.00084 0.00579
O8 0.01836 0.00051 -0.00582
O9 0.02823 0.03449 -0.00818
O10 -0.01240 0.01167 -0.00398
O11 -0.00411 0.00009 0.00284
O12 -0.16584 -0.17046 -0.01545
O13 -0.01047 -0.00879 0.00706
O14 0.00528 -0.00185 0.00335
O15 0.00219 0.01209 -0.01468
O16 0.00018 0.00045 -0.00065
O17 0.00160 0.00092 0.00104
O18 -0.00583 0.00133 -0.00025
O19 -0.00303 0.00204 -0.00139
Co1 -0.00135 -0.00134 0.00404
Co2 0.00088 -0.00063 -0.00090
Co3 -0.00237 0.00103 0.00018
Co4 0.00018 0.00105 0.00339
Co5 0.00152 -0.00071 -0.00121
Co6 0.00495 0.00666 0.01185
Co7 0.05114 0.05504 -0.03717
Co8 0.06814 0.03879 0.02789
Co9 0.00927 0.03044 0.02051
Co10 -0.00267 -0.00316 -0.00159
Co11 0.00331 0.00014 -0.00284
Co12 0.00215 -0.00139 -0.00129
Pb1 0.00686 0.00119 0.00428

O12 moved by -0.00755 -0.01296 -0.00029
O1 0.00061 0.00005 0.00082
O2 -0.00221 -0.00060 -0.00340
O3 0.00227 0.00627 0.00370
O4 0.00034 -0.00140 0.00096
O5 0.00623 0.00833 0.00200
O6 -0.00639 -0.00202 -0.00887
O7 -0.00242 -0.00017 -0.00700
O8 -0.01845 -0.00051 0.00539
O9 -0.02807 -0.03753 0.01103
O10 0.01279 -0.01323 0.00118
O11 0.00328 0.00010 -0.00611
O12 0.16462 0.17108 0.01034
O13 0.00898 0.01088 -0.00902
O14 -0.00567 -0.00022 -0.00224
O15 -0.00383 -0.01180 0.01497
O16 0.00110 -0.00091 0.00216
O17 0.00073 0.00123 0.00004
O18 -0.00519 0.00048 -0.00107
O19 -0.00232 0.00187 -0.00255
Co1 0.00222 0.00374 -0.00128
Co2 0.00036 0.00228 0.00025
Co3 -0.00160 -0.00100 0.00010
Co4 0.00280 -0.00339 -0.00153
Co5 0.00053 -0.00016 0.00211
Co6 -0.00738 -0.00639 -0.01038
Co7 -0.05521 -0.05623 0.03673
Co8 -0.06318 -0.03613 -0.02444
Co9 -0.01012 -0.03434 -0.02060
Co10 -0.00285 -0.00205 0.00000
Co11 0.00275 0.00076 -0.00049
Co12 -0.00189 0.00080 0.00108
Pb1 0.00715 0.00015 0.00588

O12 moved by 0.00042 0.00034 0.01499
O1 0.00108 0.00001 0.00224
O2 -0.00156 -0.00344 -0.00491
O3 -0.00619 0.00188 -0.00504
O4 -0.00059 -0.00173 0.00163
O5 -0.01135 -0.00065 0.01225
O6 0.01348 0.00750 0.01557
O7 0.00272 0.00149 0.01001
O8 0.01257 0.00082 -0.00664
O9 0.00616 0.00971 -0.00380
O10 -0.00351 -0.00127 -0.01019
O11 -0.00671 -0.00462 0.00352
O12 -0.02128 -0.00738 -0.16595
O13 0.00711 0.00553 -0.01078
O14 -0.00953 -0.00470 0.01041
O15 -0.01411 -0.01809 0.01484
O16 0.00449 0.00234 -0.00086
O17 0.00124 0.00057 0.00170
O18 -0.00540 0.00137 -0.00005
O19 -0.00279 0.00213 -0.00103
Co1 -0.00287 0.00126 0.00687
Co2 0.00056 -0.00054 -0.00188
Co3 -0.00287 0.00043 -0.00104
Co4 0.00578 0.00287 -0.00351
Co5 0.00058 -0.00021 -0.00251
Co6 0.02287 -0.00444 0.03212
Co7 -0.02540 -0.01967 0.05943
Co8 0.02413 0.01397 0.02160
Co9 0.00257 0.01733 0.02883
Co10 -0.00226 -0.00365 -0.00223
Co11 0.00342 0.00009 -0.00343
Co12 0.00201 -0.00052 -0.00167
Pb1 0.00563 0.00157 0.00418

O12 moved by -0.00042 -0.00034 -0.01499
O1 0.00091 -0.00129 0.00060
O2 -0.00206 0.00145 -0.00213
O3 0.00670 0.00190 0.00527
O4 0.00037 -0.00201 0.00045
O5 0.01407 0.00341 -0.01337
O6 -0.01382 -0.00680 -0.01541
O7 -0.00154 -0.00069 -0.01096
O8 -0.01261 -0.00078 0.00581
O9 -0.00525 -0.01178 0.00642
O10 0.00374 -0.00058 0.00744
O11 0.00558 0.00470 -0.00661
O12 0.02482 0.00799 0.16587
O13 -0.00862 -0.00350 0.00843
O14 0.00899 0.00216 -0.00892
O15 0.01258 0.01888 -0.01482
O16 -0.00332 -0.00287 0.00242
O17 0.00108 0.00156 -0.00058
O18 -0.00559 0.00042 -0.00128
O19 -0.00258 0.00175 -0.00290
Co1 0.00398 0.00119 -0.00405
Co2 0.00084 0.00208 0.00130
Co3 -0.00116 -0.00029 0.00142
Co4 -0.00292 -0.00537 0.00547
Co5 0.00154 -0.00066 0.00335
Co6 -0.02677 0.00535 -0.03162
Co7 0.02266 0.01930 -0.06021
Co8 -0.02388 -0.01327 -0.02085
Co9 -0.00365 -0.02130 -0.02884
Co10 -0.00324 -0.00149 0.00064
Co11 0.00265 0.00080 0.00004
Co12 -0.00192 -0.00007 0.00139
Pb1 0.00841 -0.00022 0.00593

O13 moved by 0.01500 0.00010 0.00027
O1 -0.01217 0.00141 -0.00423
O2 -0.00282 0.00065 -0.00677
O3 0.00000 0.00262 0.00059
O4 0.00217 -0.00812 -0.00708
O5 0.00195 0.00172 -0.00053
O6 0.00011 0.00050 0.00047
O7 0.00604 -0.00703 0.00232
O8 -0.00181 -0.00555 0.00661
O9 0.00015 0.00255 0.00314
O10 0.00403 0.00162 0.00558
O11 0.00683 0.01412 -0.00284
O12 -0.01316 -0.00431 0.00741
O13 -0.24124 -0.03617 -0.05060
O14 0.03605 0.00400 0.00004
O15 0.00061 0.00304 -0.00122
O16 0.00075 -0.00402 0.00303
O17 0.00168 0.00185 -0.00022
O18 -0.00594 0.00070 -0.00260
O19 -0.00244 0.00159 -0.00294
Co1 -0.00009 -0.00003 -0.00257
Co2 0.06774 -0.01854 0.05031
Co3 0.00791 -0.00146 0.00105
Co4 0.00107 -0.00177 0.00246
Co5 -0.00193 -0.00238 -0.00020
Co6 0.00131 -0.00029 -0.00019
Co7 0.06756 0.01784 -0.03502
Co8 -0.00179 0.00147 -0.00165
Co9 -0.00064 0.00092 -0.00015
Co10 -0.00160 -0.00062 0.00291
Co11 0.00266 0.00046 -0.00111
Co12 0.07097 0.03302 0.02494
Pb1 0.00605 0.00015 0.00882

O13 moved by -0.01500 -0.00010 -0.00027
O1 0.01435 -0.00301 0.00739
O2 -0.00080 -0.00250 -0.00038
O3 0.00051 0.00114 -0.00034
O4 -0.00242 0.00435 0.00928
O5 0.00084 0.00106 -0.00031
O6 -0.00031 0.00031 0.00015
O7 -0.00497 0.00759 -0.00356
O8 0.00139 0.00535 -0.00708
O9 0.00039 -0.00468 -0.00028
O10 -0.00348 -0.00335 -0.00788
O11 -0.00771 -0.01381 -0.00074
O12 0.01359 0.00273 -0.00900
O13 0.23943 0.04153 0.04990
O14 -0.03575 -0.00637 0.00109
O15 -0.00209 -0.00239 0.00150
O16 0.00024 0.00374 -0.00150
O17 0.00068 0.00027 0.00139
O18 -0.00514 0.00110 0.00118
O19 -0.00294 0.00223 -0.00098
Co1 0.00105 0.00235 0.00518
Co2 -0.06351 0.01870 -0.04777
Co3 -0.01192 0.00169 -0.00038
Co4 0.00174 -0.00078 -0.00037
Co5 0.00416 0.00155 0.00119
Co6 -0.00343 0.00021 0.00194
Co7 -0.06482 -0.01502 0.02969
Co8 0.00112 -0.00144 0.00235
Co9 -0.00080 -0.00266 0.00187
Co10 -0.00376 -0.00432 -0.00454
Co11 0.00341 0.00042 -0.00218
Co12 -0.07687 -0.03713 -0.02842
Pb1 0.00783 0.00108 0.00134

O13 moved by 0.00755 0.01296 0.00029
O1 -0.00147 -0.01090 0.00184
O2 -0.00240 0.00298 -0.00657
O3 0.00012 0.00218 -0.00035
O4 0.00194 -0.00486 -0.00301
O5 0.00274 0.00234 -0.00179
O6 0.00014 0.00019 0.00016
O7 -0.01035 0.01279 -0.00569
O8 0.00195 -0.00242 0.00217
O9 -0.00516 0.00030 0.00941
O10 0.00337 -0.00079 0.00251
O11 0.01836 0.03034 -0.00168
O12 -0.01040 -0.01022 0.00743
O13 -0.15360 -0.15571 -0.02669
O14 0.01494 -0.00209 0.00006
O15 0.00045 0.00303 -0.00186
O16 0.01000 -0.00540 0.01533
O17 0.00187 0.00148 -0.00031
O18 -0.00576 0.00069 -0.00259
O19 -0.00237 0.00155 -0.00287
Co1 -0.00001 -0.00048 -0.00129
Co2 0.01476 0.02869 0.00215
Co3 -0.00664 0.03546 0.01837
Co4 0.00066 -0.00231 0.00344
Co5 0.00010 -0.00233 -0.00124
Co6 0.00187 -0.00058 0.00101
Co7 0.05283 0.04136 -0.04075
Co8 0.00050 -0.00277 -0.00231
Co9 -0.00081 0.00188 0.00237
Co10 -0.00223 -0.00109 0.00234
Co11 0.00286 0.00016 -0.00120
Co12 0.06465 0.03542 0.02203
Pb1 0.00707 0.00103 0.00931

O13 moved by -0.00755 -0.01296 -0.00029
O1 0.00394 0.00936 0.00119
O2 -0.00119 -0.00487 -0.00042
O3 0.00033 0.00156 0.00060
O4 -0.00202 0.00108 0.00495
O5 0.00001 0.00041 0.00096
O6 -0.00034 0.00064 0.00044
O7 0.01164 -0.01239 0.00448
O8 -0.00220 0.00223 -0.00250
O9 0.00565 -0.00249 -0.00656
O10 -0.00283 -0.00086 -0.00482
O11 -0.01901 -0.02949 -0.00172
O12 0.01107 0.00830 -0.00894
O13 0.15437 0.15539 0.02754
O14 -0.01527 -0.00037 0.00092
O15 -0.00197 -0.00244 0.00211
O16 -0.00885 0.00503 -0.01345
O17 0.00049 0.00063 0.00141
O18 -0.00535 0.00108 0.00112
O19 -0.00300 0.00219 -0.00102
Co1 0.00100 0.00271 0.00394
Co2 -0.01363 -0.02735 -0.00278
Co3 0.00216 -0.03307 -0.01645
Co4 0.00218 -0.00025 -0.00131
Co5 0.00198 0.00153 0.00219
Co6 -0.00393 0.00054 0.00072
Co7 -0.05025 -0.03782 0.03479
Co8 -0.00127 0.00290 0.00296
Co9 -0.00061 -0.00363 -0.00056
Co10 -0.00323 -0.00381 -0.00392
Co11 0.00322 0.00073 -0.00208
Co12 -0.07000 -0.03786 -0.02499
Pb1 0.00692 0.00032 0.00093

O13 moved by 0.00042 0.00034 0.01499
O1 -0.00753 0.00317 -0.01289
O2 -0.00189 -0.00718 -0.00186
O3 0.00034 0.00190 0.00095
O4 -0.00207 0.00402 0.00589
O5 0.00025 0.00049 0.00103
O6 -0.00002 0.00044 0.00041
O7 -0.00825 0.00506 -0.00368
O8 -0.00454 -0.00324 0.00527
O9 -0.00776 -0.00482 0.01045
O10 0.00487 0.00093 0.00878
O11 0.00114 0.00080 -0.00439
O12 0.00726 0.00406 -0.01028
O13 -0.05750 -0.00403 -0.17606
O14 0.00607 0.00289 -0.00183
O15 -0.00193 -0.00233 0.00221
O16 0.02015 0.00043 0.01189
O17 0.00043 0.00197 0.00013
O18 -0.00572 0.00051 -0.00053
O19 -0.00182 0.00217 -0.00215
Co1 0.00107 0.00308 -0.00142
Co2 0.04967 -0.02874 0.06862
Co3 -0.00969 0.02498 0.02697
Co4 0.00261 -0.00103 -0.00030
Co5 -0.00092 -0.00141 0.00212
Co6 -0.00294 0.00052 -0.00269
Co7 -0.02390 -0.01258 0.05298
Co8 0.00120 -0.00038 0.00036
Co9 0.00013 -0.00240 -0.00433
Co10 -0.00350 -0.00410 -0.00016
Co11 0.00310 0.00090 -0.00252
Co12 0.03332 0.01329 0.02139
Pb1 0.00836 0.00060 0.00538

O13 moved by -0.00042 -0.00034 -0.01499
O1 0.00993 -0.00470 0.01574
O2 -0.00168 0.00521 -0.00522
O3 0.00020 0.00183 -0.00068
O4 0.00180 -0.00766 -0.00374
O5 0.00252 0.00227 -0.00179
O6 -0.00016 0.00039 0.00026
O7 0.00920 -0.00454 0.00229
O8 0.00440 0.00323 -0.00589
O9 0.00872 0.00273 -0.00807
O10 -0.00439 -0.00262 -0.01149
O11 -0.00215 -0.00078 0.00116
O12 -0.00653 -0.00578 0.00889
O13 0.05179 0.00550 0.17103
O14 -0.00678 -0.00534 0.00307
O15 0.00042 0.00290 -0.00187
O16 -0.01865 -0.00051 -0.00986
O17 0.00188 0.00016 0.00107
O18 -0.00531 0.00125 -0.00087
O19 -0.00353 0.00169 -0.00178
Co1 -0.00017 -0.00084 0.00404
Co2 -0.04497 0.02830 -0.06603
Co3 0.00550 -0.02285 -0.02533
Co4 0.00022 -0.00148 0.00229
Co5 0.00299 0.00055 -0.00114
Co6 0.00074 -0.00040 0.00432
Co7 0.02506 0.01501 -0.05800
Co8 -0.00189 0.00052 0.00047
Co9 -0.00150 0.00050 0.00605
Co10 -0.00189 -0.00088 -0.00146
Co11 0.00296 -0.00001 -0.00084
Co12 -0.03427 -0.01431 -0.02161
Pb1 0.00555 0.00060 0.00472

O14 moved by 0.01500 0.00010 0.00027
O1 -0.00180 -0.00130 0.00261
O2 -0.00735 -0.00691 -0.00680
O3 0.00155 -0.00062 0.00045
O4 0.00214 0.00076 0.00695
O5 0.00264 0.00167 0.00048
O6 -0.00083 0.00052 -0.00022
O7 0.00386 0.01091 0.00272
O8 -0.01329 0.00716 -0.00620
O9 0.00034 -0.00439 -0.00024
O10 0.00300 -0.00332 -0.00285
O11 0.00878 -0.01223 -0.00005
O12 -0.00025 0.00588 -0.00978
O13 0.03488 -0.00241 0.00399
O14 -0.22010 0.07440 0.01745
O15 -0.00077 0.00035 0.00075
O16 0.00529 -0.00502 -0.01246
O17 0.00109 0.00126 0.00073
O18 -0.00591 0.00054 -0.00040
O19 -0.00300 0.00186 -0.00101
Co1 0.00128 -0.00087 0.00009
Co2 0.01710 0.01169 -0.01018
Co3 -0.00406 0.00002 0.00159
Co4 0.00128 -0.00070 0.00049
Co5 0.02456 0.00157 -0.00030
Co6 0.00016 0.00053 0.00055
Co7 0.06587 -0.03212 0.03536
Co8 -0.00188 -0.00168 0.00205
Co9 -0.00215 -0.00030 0.00308
Co10 -0.00100 -0.00431 -0.00243
Co11 0.00321 0.00071 -0.00117
Co12 0.07895 -0.04585 -0.02821
Pb1 0.00643 0.00218 0.00268

O14 moved by -0.01500 -0.00010 -0.00027
O1 0.00385 0.00011 0.00009
O2 0.00367 0.00550 0.00017
O3 -0.00106 0.00444 -0.00025
O4 -0.00245 -0.00438 -0.00477
O5 0.00008 0.00100 -0.00125
O6 0.00062 0.00029 0.00091
O7 -0.00244 -0.00977 -0.00397
O8 0.01287 -0.00705 0.00507
O9 0.00041 0.00239 0.00308
O10 -0.00246 0.00165 0.00047
O11 -0.00955 0.01252 -0.00360
O12 0.00082 -0.00790 0.00877
O13 -0.03682 0.00459 -0.00698
O14 0.22040 -0.07481 -0.01212
O15 -0.00079 0.00032 -0.00039
O16 -0.00452 0.00409 0.01434
O17 0.00123 0.00088 0.00039
O18 -0.00505 0.00122 -0.00093
O19 -0.00237 0.00199 -0.00290
Co1 -0.00031 0.00335 0.00271
Co2 -0.01697 -0.01111 0.01104
Co3 -0.00001 0.00009 -0.00103
Co4 0.00159 -0.00172 0.00146
Co5 -0.02197 -0.00239 0.00102
Co6 -0.00251 -0.00067 0.00128
Co7 -0.07034 0.03521 -0.04153
Co8 0.00132 0.00171 -0.00128
Co9 0.00073 -0.00154 -0.00138
Co10 -0.00458 -0.00075 0.00079
Co11 0.00285 0.00015 -0.00224
Co12 -0.07399 0.04146 0.02530
Pb1 0.00777 -0.00089 0.00747

O14 moved by 0.00755 0.01296 0.00029
O1 0.00009 0.00308 -0.00564
O2 -0.00138 -0.02101 -0.01918
O3 0.00030 -0.00072 -0.00063
O4 0.00187 -0.00339 0.00339
O5 0.00102 0.00447 -0.00229
O6 -0.00048 0.00087 -0.00303
O7 0.00401 0.01543 0.00691
O8 -0.00160 -0.00134 0.00316
O9 0.00642 -0.00340 0.01127
O10 -0.00254 -0.00241 0.00654
O11 -0.01756 0.01816 -0.00085
O12 -0.00354 0.00383 -0.00813
O13 0.02178 -0.00400 0.00485
O14 -0.04450 -0.10268 -0.01612
O15 0.00038 -0.00199 -0.00007
O16 0.01254 0.00175 -0.00906
O17 0.00233 0.00283 -0.00266
O18 -0.00822 0.00084 -0.00572
O19 -0.00226 0.00144 -0.00277
Co1 0.00057 0.00069 -0.00237
Co2 0.01189 0.02093 -0.01113
Co3 -0.00051 -0.00188 -0.00110
Co4 0.00135 -0.00365 0.00766
Co5 0.00763 0.05252 0.04296
Co6 -0.00052 0.00095 -0.00215
Co7 0.00713 0.02101 -0.00408
Co8 -0.00342 -0.00402 -0.00154
Co9 -0.00104 -0.00034 -0.00125
Co10 -0.00069 -0.00395 0.00412
Co11 0.00339 0.00097 0.00278
Co12 0.00268 0.00166 -0.00390
Pb1 0.00291 0.00328 0.00973

O14 moved by -0.00755 -0.01296 -0.00029
O1 0.00196 -0.00436 0.00848
O2 -0.00229 0.01925 0.01215
O3 0.00023 0.00445 0.00084
O4 -0.00225 -0.00030 -0.00151
O5 0.00177 -0.00184 0.00162
O6 0.00024 -0.00016 0.00374
O7 -0.00269 -0.01439 -0.00763
O8 0.00118 0.00139 -0.00392
O9 -0.00574 0.00135 -0.00885
O10 0.00305 0.00094 -0.00924
O11 0.01676 -0.01820 -0.00229
O12 0.00403 -0.00577 0.00678
O13 -0.02315 0.00652 -0.00762
O14 0.04599 0.09830 0.01245
O15 -0.00190 0.00266 0.00049
O16 -0.01158 -0.00266 0.01026
O17 0.00004 -0.00070 0.00375
O18 -0.00274 0.00098 0.00440
O19 -0.00306 0.00244 -0.00115
Co1 0.00028 0.00148 0.00497
Co2 -0.01198 -0.02037 0.01230
Co3 -0.00349 0.00196 0.00174
Co4 0.00151 0.00130 -0.00578
Co5 -0.00523 -0.05057 -0.03967
Co6 -0.00174 -0.00081 0.00373
Co7 -0.00744 -0.02053 0.00173
Co8 0.00277 0.00420 0.00247
Co9 -0.00034 -0.00158 0.00295
Co10 -0.00496 -0.00103 -0.00568
Co11 0.00265 -0.00015 -0.00621
Co12 -0.00313 -0.00183 0.00401
Pb1 0.01128 -0.00202 0.00040

O14 moved by 0.00042 0.00034 0.01499
O1 -0.00090 -0.00533 0.00663
O2 0.00147 -0.01869 -0.02436
O3 0.00011 -0.00061 0.00009
O4 0.00686 -0.00062 0.00734
O5 0.00172 0.00344 -0.00044
O6 0.00012 0.00131 -0.00270
O7 -0.00660 -0.00828 -0.00028
O8 -0.00345 0.00499 -0.01017
O9 0.00682 -0.00704 0.01229
O10 -0.00572 0.00084 0.01192
O11 -0.00456 0.00553 -0.00747
O12 0.00655 -0.00140 0.00855
O13 0.00032 0.00067 -0.00357
O14 0.01476 -0.02779 -0.15482
O15 -0.00050 -0.00144 -0.00032
O16 0.00278 0.01609 0.00768
O17 0.00167 0.00211 -0.00102
O18 -0.00840 0.00086 -0.00505
O19 -0.00212 0.00201 -0.00231
Co1 0.00054 -0.00025 -0.00401
Co2 -0.00940 -0.01141 0.01762
Co3 -0.00185 -0.00038 0.00170
Co4 0.00146 -0.00244 0.00565
Co5 -0.00233 0.04302 0.05887
Co6 0.00040 0.00174 -0.00325
Co7 0.02282 -0.01457 0.06019
Co8 -0.00137 0.00118 -0.00202
Co9 -0.00089 -0.00039 -0.00340
Co10 0.00243 -0.00375 0.00161
Co11 0.00324 0.00114 0.00206
Co12 -0.02466 0.01642 0.01585
Pb1 -0.00130 0.00298 0.00688

O14 moved by -0.00042 -0.00034 -0.01499
O1 0.00296 0.00402 -0.00379
O2 -0.00515 0.01672 0.01710
O3 0.00016 0.00431 0.00018
O4 -0.00710 -0.00299 -0.00521
O5 0.00097 -0.00083 -0.00017
O6 -0.00044 -0.00050 0.00331
O7 0.00792 0.00864 -0.00096
O8 0.00279 -0.00478 0.00955
O9 -0.00644 0.00512 -0.00997
O10 0.00647 -0.00255 -0.01469
O11 0.00397 -0.00557 0.00426
O12 -0.00646 -0.00029 -0.00978
O13 -0.00110 0.00154 0.00082
O14 -0.01179 0.02218 0.15595
O15 -0.00103 0.00194 0.00069
O16 -0.00186 -0.01644 -0.00605
O17 0.00068 0.00002 0.00211
O18 -0.00270 0.00084 0.00360
O19 -0.00326 0.00170 -0.00150
Co1 0.00028 0.00248 0.00666
Co2 0.00964 0.01236 -0.01722
Co3 -0.00209 0.00056 -0.00115
Co4 0.00148 0.00013 -0.00367
Co5 0.00418 -0.04091 -0.05540
Co6 -0.00256 -0.00164 0.00490
Co7 -0.02548 0.01686 -0.06607
Co8 0.00072 -0.00111 0.00287
Co9 -0.00029 -0.00159 0.00492
Co10 -0.00791 -0.00115 -0.00327
Co11 0.00285 -0.00025 -0.00536
Co12 0.02521 -0.01723 -0.01616
Pb1 0.01535 -0.00163 0.00324

O15 moved by 0.01500 0.00010 0.00027
O1 0.00129 0.00054 -0.00105
O2 -0.00217 -0.00272 -0.00645
O3 0.05695 -0.01335 0.00800
O4 -0.00005 -0.00395 -0.00268
O5 0.00844 -0.02428 0.00544
O6 0.00375 0.02208 0.00472
O7 -0.00095 -0.00065 -0.00079
O8 -0.00471 -0.00341 0.00288
O9 0.00340 0.00693 0.00948
O10 0.01606 -0.01367 -0.01965
O11 -0.00038 0.00145 -0.00032
O12 -0.01198 0.00978 -0.01402
O13 0.00086 0.00179 -0.00262
O14 -0.00028 0.00000 0.00063
O15 -0.22112 0.00734 0.11474
O16 0.00260 0.00049 0.00032
O17 0.00312 0.00012 -0.00071
O18 -0.00998 0.00085 -0.01333
O19 -0.00384 -0.00067 -0.00075
Co1 0.01895 -0.00679 -0.01537
Co2 0.00081 -0.00069 0.00133
Co3 -0.00241 0.00067 0.00087
Co4 0.05964 -0.02197 -0.03483
Co5 0.00058 0.00087 0.00115
Co6 0.07304 0.03222 -0.04040
Co7 -0.00285 0.00075 -0.00223
Co8 0.00326 0.00232 -0.00241
Co9 0.00208 0.00438 0.00021
Co10 -0.00205 0.00027 0.00284
Co11 0.00320 -0.00043 -0.00286
Co12 -0.00116 -0.00096 0.00246
Pb1 0.00590 0.00066 0.00509

O15 moved by -0.01500 -0.00010 -0.00027
O1 0.00079 -0.00181 0.00398
O2 -0.00145 0.00105 -0.00027
O3 -0.05637 0.01764 -0.00839
O4 -0.00016 0.00021 0.00481
O5 -0.00557 0.02691 -0.00625
O6 -0.00415 -0.02135 -0.00389
O7 0.00237 0.00154 -0.00044
O8 0.00447 0.00303 -0.00366
O9 -0.00291 -0.00906 -0.00708
O10 -0.01549 0.01218 0.01726
O11 -0.00057 -0.00136 -0.00305
O12 0.01225 -0.01147 0.01237
O13 -0.00190 0.00058 -0.00019
O14 -0.00026 -0.00256 0.00018
O15 0.22282 0.00044 -0.11525
O16 -0.00189 -0.00126 0.00137
O17 -0.00090 0.00193 0.00193
O18 -0.00108 0.00097 0.01236
O19 -0.00153 0.00461 -0.00312
Co1 -0.01759 0.00906 0.01815
Co2 0.00069 0.00225 -0.00174
Co3 -0.00163 -0.00047 -0.00033
Co4 -0.05287 0.01710 0.03305
Co5 0.00168 -0.00165 -0.00022
Co6 -0.08219 -0.03710 0.04675
Co7 0.00214 0.00008 -0.00033
Co8 -0.00378 -0.00205 0.00343
Co9 -0.00356 -0.00638 0.00147
Co10 -0.00360 -0.00553 -0.00466
Co11 0.00292 0.00129 -0.00066
Co12 0.00105 0.00039 -0.00272
Pb1 0.00826 0.00075 0.00487

O15 moved by 0.00755 0.01296 0.00029
O1 0.00103 -0.00029 0.00117
O2 -0.00244 0.00062 -0.00215
O3 0.04186 -0.01212 0.00754
O4 -0.00053 -0.00290 0.00011
O5 -0.02421 0.03136 -0.00977
O6 0.01733 0.03678 0.00245
O7 0.00109 0.00070 -0.00134
O8 -0.00500 -0.00759 0.00070
O9 0.01253 0.00309 0.01675
O10 0.00171 -0.00928 -0.00250
O11 -0.00099 0.00201 -0.00033
O12 -0.00606 0.01673 -0.02349
O13 0.00258 0.00280 -0.00436
O14 -0.00021 -0.00306 -0.00102
O15 -0.10173 -0.18268 -0.00798
O16 -0.00091 -0.00182 0.00145
O17 -0.00060 -0.00053 0.00115
O18 -0.00619 -0.00391 -0.00532
O19 -0.00377 0.00061 -0.00090
Co1 0.00940 0.08414 0.04047
Co2 0.00189 0.00034 0.00111
Co3 -0.00112 0.00160 0.00079
Co4 0.00452 -0.00215 0.00453
Co5 0.00091 0.00011 0.00039
Co6 0.05420 0.04372 -0.02510
Co7 -0.00218 -0.00083 -0.00031
Co8 0.00431 0.00435 0.00111
Co9 -0.00165 0.00042 0.00388
Co10 -0.00250 -0.00178 -0.00118
Co11 0.00196 -0.00092 -0.00145
Co12 -0.00264 -0.00101 0.00062
Pb1 0.00742 0.00141 0.00271

O15 moved by -0.00755 -0.01296 -0.00029
O1 0.00103 -0.00101 0.00186
O2 -0.00123 -0.00207 -0.00431
O3 -0.04059 0.01584 -0.00776
O4 0.00027 -0.00071 0.00224
O5 0.02714 -0.02817 0.00863
O6 -0.01821 -0.03590 -0.00154
O7 0.00046 0.00028 0.00005
O8 0.00436 0.00694 -0.00159
O9 -0.01203 -0.00532 -0.01429
O10 -0.00033 0.00739 -0.00029
O11 0.00001 -0.00197 -0.00312
O12 0.00593 -0.01816 0.02189
O13 -0.00360 -0.00045 0.00152
O14 -0.00027 0.00026 0.00167
O15 0.10866 0.18034 0.00010
O16 0.00141 0.00091 0.00032
O17 0.00269 0.00266 0.00022
O18 -0.00471 0.00557 0.00455
O19 -0.00160 0.00337 -0.00289
Co1 -0.00938 -0.07589 -0.03390
Co2 -0.00037 0.00133 -0.00154
Co3 -0.00282 -0.00137 -0.00028
Co4 -0.00228 -0.00048 -0.00257
Co5 0.00136 -0.00095 0.00053
Co6 -0.06319 -0.04653 0.03082
Co7 0.00153 0.00161 -0.00206
Co8 -0.00457 -0.00415 0.00010
Co9 0.00003 -0.00221 -0.00186
Co10 -0.00311 -0.00354 -0.00095
Co11 0.00417 0.00176 -0.00210
Co12 0.00238 0.00059 -0.00075
Pb1 0.00686 -0.00004 0.00704

O15 moved by 0.00042 0.00034 0.01499
O1 0.00030 -0.00169 0.00663
O2 -0.00062 -0.00031 0.00117
O3 -0.00192 0.00483 -0.00812
O4 -0.00077 0.00172 0.00836
O5 -0.00096 0.01165 -0.01433
O6 0.00265 0.00110 -0.00586
O7 0.00156 0.00098 0.00041
O8 0.00372 -0.00218 -0.00430
O9 0.01020 0.00992 0.01592
O10 -0.02128 0.01230 0.01469
O11 -0.00200 0.00099 0.00079
O12 -0.00447 -0.01543 0.01393
O13 -0.00183 -0.00032 0.00070
O14 0.00034 -0.00181 -0.00001
O15 0.11124 -0.07494 -0.16150
O16 -0.00038 -0.00075 0.00105
O17 -0.00257 -0.00054 0.00134
O18 -0.01125 -0.00173 0.03567
O19 -0.00129 0.00586 -0.00205
Co1 -0.00971 0.05538 0.04746
Co2 -0.00070 0.00304 -0.00326
Co3 0.00091 -0.00006 -0.00318
Co4 -0.03448 0.01600 0.03034
Co5 0.00000 -0.00137 -0.00186
Co6 -0.04328 -0.01185 0.03646
Co7 0.00487 -0.00280 -0.00313
Co8 -0.00219 0.00197 -0.00312
Co9 -0.00444 -0.00318 0.00974
Co10 -0.00302 -0.00811 -0.01029
Co11 0.00338 0.00147 -0.00200
Co12 0.00039 -0.00033 -0.00223
Pb1 0.00760 0.00013 0.00031

O15 moved by -0.00042 -0.00034 -0.01499
O1 0.00175 0.00050 -0.00393
O2 -0.00305 -0.00164 -0.00829
O3 0.00268 -0.00121 0.00818
O4 0.00055 -0.00572 -0.00670
O5 0.00359 -0.00844 0.01321
O6 -0.00293 -0.00035 0.00651
O7 -0.00045 -0.00019 -0.00149
O8 -0.00403 0.00194 0.00374
O9 -0.00921 -0.01193 -0.01290
O10 0.02146 -0.01366 -0.01714
O11 0.00107 -0.00082 -0.00399
O12 0.00481 0.01323 -0.01513
O13 0.00075 0.00265 -0.00334
O14 -0.00083 -0.00045 0.00106
O15 -0.11316 0.07448 0.16199
O16 0.00157 0.00013 0.00052
O17 0.00497 0.00275 -0.00016
O18 0.00038 0.00398 -0.03780
O19 -0.00417 -0.00214 -0.00186
Co1 0.01062 -0.05022 -0.04417
Co2 0.00216 -0.00159 0.00285
Co3 -0.00501 0.00023 0.00371
Co4 0.03988 -0.02018 -0.02872
Co5 0.00214 0.00059 0.00283
Co6 0.03926 0.01117 -0.03480
Co7 -0.00545 0.00382 0.00005
Co8 0.00157 -0.00171 0.00405
Co9 0.00289 0.00132 -0.00783
Co10 -0.00259 0.00282 0.00899
Co11 0.00273 -0.00043 -0.00139
Co12 -0.00034 -0.00033 0.00193
Pb1 0.00639 0.00132 0.00974

O16 moved by 0.01500 0.00010 0.00027
O1 0.00509 -0.01823 -0.00498
O2 0.00300 0.00109 -0.01175
O3 -0.00145 -0.00005 -0.00240
O4 0.01763 -0.00361 0.00603
O5 0.00048 0.00467 -0.00379
O6 -0.00032 0.00035 -0.00637
O7 -0.04360 -0.00528 0.00489
O8 0.00006 0.00057 0.00310
O9 0.00074 -0.00094 0.00584
O10 -0.00015 -0.00224 0.00606
O11 -0.00200 0.00504 0.00105
O12 -0.00077 -0.00112 0.00332
O13 -0.00075 0.01233 0.01803
O14 0.00404 0.00998 0.00279
O15 0.00154 -0.00240 -0.00082
O16 -0.13807 -0.00512 0.00476
O17 0.00299 0.00114 -0.00506
O18 -0.00819 0.00200 -0.00755
O19 0.00253 0.00137 -0.00436
Co1 -0.00023 0.00185 -0.00114
Co2 0.02199 0.00407 0.00491
Co3 0.05797 -0.02965 0.01997
Co4 0.00247 -0.00456 0.01179
Co5 0.07372 0.02620 -0.04427
Co6 -0.00217 0.00189 -0.00149
Co7 0.00181 0.00079 -0.00804
Co8 -0.00016 -0.00020 -0.00286
Co9 0.00058 -0.00143 -0.00145
Co10 -0.00423 0.00336 0.00755
Co11 0.00566 0.00151 0.00338
Co12 -0.00048 0.00024 -0.00728
Pb1 0.00025 -0.00370 0.00984

O16 moved by -0.01500 -0.00010 -0.00027
O1 -0.00286 0.01638 0.00807
O2 -0.00668 -0.00287 0.00490
O3 0.00184 0.00378 0.00260
O4 -0.01880 0.00013 -0.00366
O5 0.00231 -0.00201 0.00305
O6 0.00004 0.00040 0.00689
O7 0.04437 0.00621 -0.00646
O8 -0.00024 -0.00066 -0.00366
O9 -0.00006 -0.00109 -0.00334
O10 0.00079 0.00063 -0.00892
O11 0.00179 -0.00535 -0.00427
O12 0.00106 -0.00089 -0.00449
O13 -0.00043 -0.00936 -0.02073
O14 -0.00498 -0.01218 -0.00156
O15 -0.00300 0.00293 0.00114
O16 0.13929 -0.00022 0.00178
O17 -0.00057 0.00095 0.00621
O18 -0.00285 -0.00011 0.00612
O19 -0.00789 0.00242 0.00061
Co1 0.00104 0.00038 0.00388
Co2 -0.02019 -0.00205 -0.00533
Co3 -0.06552 0.03168 -0.02199
Co4 0.00042 0.00213 -0.00976
Co5 -0.06777 -0.02494 0.04229
Co6 -0.00011 -0.00172 0.00321
Co7 -0.00209 0.00053 0.00491
Co8 -0.00049 0.00035 0.00404
Co9 -0.00185 -0.00057 0.00320
Co10 -0.00133 -0.00835 -0.00942
Co11 0.00048 -0.00061 -0.00655
Co12 0.00043 -0.00089 0.00696
Pb1 0.01384 0.00493 0.00002

O16 moved by 0.00755 0.01296 0.00029
O1 -0.00274 0.00550 0.00114
O2 0.01258 0.00868 -0.01484
O3 -0.00131 -0.00013 -0.00188
O4 0.01069 -0.00589 0.00271
O5 0.00041 0.00469 -0.00290
O6 -0.00024 0.00066 -0.00493
O7 -0.02341 -0.03236 0.00382
O8 0.00041 0.00057 0.00429
O9 0.00099 -0.00204 0.00521
O10 -0.00002 -0.00215 0.00662
O11 -0.00326 0.00719 -0.00897
O12 -0.00014 -0.00052 0.00357
O13 -0.00400 0.00373 0.00887
O14 -0.00269 0.00870 0.01589
O15 0.00118 -0.00289 -0.00068
O16 -0.07236 -0.14405 -0.00815
O17 0.00046 0.00313 -0.00174
O18 -0.00836 0.00337 -0.00836
O19 -0.00068 0.00074 -0.00287
Co1 0.00037 0.00152 -0.00179
Co2 0.01462 0.08679 0.04306
Co3 0.00625 0.01652 -0.00627
Co4 0.00227 -0.00417 0.01051
Co5 0.06476 0.04197 -0.03967
Co6 -0.00168 0.00177 -0.00224
Co7 0.00155 0.00392 -0.00820
Co8 -0.00022 0.00050 -0.00451
Co9 -0.00008 -0.00137 -0.00216
Co10 -0.00383 -0.00332 0.00607
Co11 0.00510 0.00349 0.00433
Co12 0.00048 -0.00196 -0.00701
Pb1 0.00291 -0.00265 0.01079

O16 moved by -0.00755 -0.01296 -0.00029
O1 0.00517 -0.00693 0.00212
O2 -0.01567 -0.01033 0.00779
O3 0.00191 0.00388 0.00206
O4 -0.01135 0.00223 -0.00032
O5 0.00231 -0.00188 0.00211
O6 0.00000 0.00002 0.00568
O7 0.02470 0.03296 -0.00561
O8 -0.00064 -0.00082 -0.00492
O9 -0.00021 -0.00005 -0.00267
O10 0.00067 0.00064 -0.00956
O11 0.00283 -0.00720 0.00548
O12 0.00047 -0.00154 -0.00487
O13 0.00281 -0.00101 -0.01197
O14 0.00142 -0.01104 -0.01446
O15 -0.00260 0.00367 0.00104
O16 0.06914 0.14649 0.01572
O17 0.00188 -0.00111 0.00297
O18 -0.00259 -0.00154 0.00708
O19 -0.00474 0.00310 -0.00100
Co1 0.00056 0.00065 0.00454
Co2 -0.01307 -0.09030 -0.04681
Co3 -0.01021 -0.01680 0.00667
Co4 0.00053 0.00171 -0.00862
Co5 -0.05879 -0.04038 0.03809
Co6 -0.00066 -0.00162 0.00393
Co7 -0.00200 -0.00296 0.00521
Co8 -0.00040 -0.00033 0.00571
Co9 -0.00135 -0.00055 0.00401
Co10 -0.00173 -0.00169 -0.00790
Co11 0.00098 -0.00265 -0.00761
Co12 -0.00047 0.00143 0.00684
Pb1 0.01110 0.00389 -0.00100

O16 moved by 0.00042 0.00034 0.01499
O1 0.00093 -0.00813 -0.00096
O2 0.00211 0.00532 -0.00222
O3 0.00071 0.00263 0.00082
O4 -0.00295 0.00181 0.00162
O5 0.00131 -0.00038 0.00073
O6 0.00023 0.00002 0.00141
O7 -0.00184 0.00084 -0.02951
O8 0.00009 -0.00032 -0.00222
O9 0.00038 0.00013 -0.00057
O10 0.00065 -0.00066 -0.00497
O11 0.00528 -0.00883 0.00688
O12 -0.00089 -0.00193 -0.00197
O13 0.00114 0.01662 0.00948
O14 -0.01364 -0.00434 0.00825
O15 -0.00121 0.00106 0.00039
O16 0.00134 -0.01644 -0.15778
O17 -0.00290 0.00546 0.00620
O18 -0.00484 -0.00348 0.00363
O19 0.00260 0.00172 -0.00067
Co1 -0.00005 0.00127 0.00279
Co2 0.01144 0.05289 0.06700
Co3 0.02913 -0.02772 0.04802
Co4 0.00177 0.00028 -0.00376
Co5 -0.03578 -0.01368 0.05260
Co6 -0.00129 -0.00011 0.00212
Co7 0.00152 0.00017 -0.00178
Co8 -0.00020 0.00001 0.00449
Co9 -0.00031 -0.00128 0.00205
Co10 -0.00323 -0.00127 -0.00092
Co11 0.00156 0.00067 -0.01678
Co12 -0.00125 -0.00077 0.00190
Pb1 0.00819 -0.00163 0.00347

O16 moved by -0.00042 -0.00034 -0.01499
O1 0.00159 0.00695 0.00377
O2 -0.00596 -0.00717 -0.00486
O3 -0.00037 0.00108 -0.00056
O4 0.00273 -0.00584 0.00058
O5 0.00141 0.00303 -0.00141
O6 -0.00044 0.00081 -0.00084
O7 0.00301 -0.00038 0.02873
O8 -0.00027 0.00029 0.00174
O9 0.00027 -0.00215 0.00315
O10 -0.00013 -0.00106 0.00225
O11 -0.00613 0.00925 -0.01042
O12 0.00127 0.00001 0.00087
O13 -0.00262 -0.01441 -0.01249
O14 0.01341 0.00181 -0.00726
O15 -0.00031 -0.00063 -0.00007
O16 0.00022 0.01700 0.16415
O17 0.00515 -0.00327 -0.00497
O18 -0.00626 0.00513 -0.00506
O19 -0.00790 0.00207 -0.00308
Co1 0.00085 0.00099 -0.00013
Co2 -0.01031 -0.05439 -0.06928
Co3 -0.03505 0.02926 -0.04935
Co4 0.00111 -0.00270 0.00579
Co5 0.03959 0.01373 -0.05268
Co6 -0.00085 0.00027 -0.00046
Co7 -0.00202 0.00107 -0.00147
Co8 -0.00047 0.00009 -0.00352
Co9 -0.00088 -0.00069 -0.00046
Co10 -0.00225 -0.00369 -0.00060
Co11 0.00454 0.00024 0.01331
Co12 0.00128 0.00019 -0.00235
Pb1 0.00580 0.00306 0.00672

O17 moved by 0.01500 0.00010 0.00027
O1 -0.00010 -0.00381 0.01083
O2 0.00956 -0.00242 -0.00876
O3 -0.00254 0.00321 0.00049
O4 0.00256 -0.00175 0.00342
O5 0.00427 0.00914 -0.01116
O6 0.00218 -0.00410 0.01155
O7 -0.00010 -0.00076 0.00004
O8 -0.00041 0.00004 0.00022
O9 0.00036 -0.00147 0.00247
O10 0.00007 -0.00078 -0.00174
O11 -0.00004 0.00010 -0.00211
O12 0.00059 -0.00074 -0.00054
O13 -0.00003 0.00171 -0.00211
O14 -0.00032 0.00017 0.00102
O15 0.00146 -0.00265 -0.00361
O16 0.00231 -0.00213 -0.00312
O17 -0.13394 0.04573 -0.01955
O18 0.02704 -0.02251 -0.00156
O19 0.01422 0.00679 -0.00599
Co1 0.00590 0.00253 0.00234
Co2 -0.00173 -0.00080 0.00144
Co3 -0.00075 0.00077 -0.00031
Co4 0.00892 -0.00213 0.00636
Co5 0.00008 0.00086 0.00117
Co6 -0.00212 -0.00292 -0.00122
Co7 -0.00115 0.00046 -0.00168
Co8 -0.00022 0.00036 0.00085
Co9 -0.00598 -0.00147 0.00158
Co10 0.00924 -0.00105 0.00894
Co11 0.04053 -0.02613 0.00669
Co12 0.00025 -0.00053 -0.00035
Pb1 0.01985 0.00624 0.00414

O17 moved by -0.01500 -0.00010 -0.00027
O1 0.00231 0.00239 -0.00779
O2 -0.01295 0.00038 0.00136
O3 0.00314 0.00026 -0.00060
O4 -0.00281 -0.00210 -0.00148
O5 -0.00148 -0.00622 0.01037
O6 -0.00244 0.00485 -0.01102
O7 0.00128 0.00156 -0.00112
O8 0.00012 -0.00030 -0.00064
O9 0.00038 -0.00066 0.00030
O10 0.00048 -0.00082 -0.00093
O11 -0.00091 0.00001 -0.00112
O12 -0.00020 -0.00130 -0.00067
O13 -0.00101 0.00067 -0.00060
O14 -0.00018 -0.00244 0.00010
O15 -0.00271 0.00338 0.00393
O16 -0.00123 0.00152 0.00471
O17 0.13937 -0.04231 0.02170
O18 -0.03859 0.02515 0.00023
O19 -0.01972 -0.00311 0.00202
Co1 -0.00499 -0.00035 0.00033
Co2 0.00310 0.00229 -0.00189
Co3 -0.00331 -0.00061 0.00075
Co4 -0.00723 -0.00012 -0.00315
Co5 0.00209 -0.00159 -0.00021
Co6 -0.00020 0.00313 0.00279
Co7 0.00051 0.00062 -0.00149
Co8 -0.00041 -0.00014 -0.00002
Co9 0.00453 -0.00037 0.00025
Co10 -0.01845 -0.00425 -0.01257
Co11 -0.03297 0.02446 -0.00932
Co12 -0.00021 -0.00010 -0.00009
Pb1 -0.00535 -0.00394 0.00562

O17 moved by 0.00755 0.01296 0.00029
O1 -0.00620 0.00038 -0.00760
O2 0.00603 -0.00336 -0.00741
O3 -0.00061 0.00599 0.00885
O4 0.00348 -0.00354 0.00369
O5 0.00634 0.00813 -0.01249
O6 -0.00387 -0.00141 -0.00296
O7 -0.00112 -0.00120 -0.00081
O8 -0.00003 -0.00050 -0.00008
O9 0.00014 -0.00111 0.00207
O10 0.00060 -0.00064 -0.00138
O11 -0.00025 -0.00004 -0.00196
O12 0.00029 -0.00096 -0.00098
O13 0.00039 0.00147 -0.00097
O14 -0.00015 0.00115 0.00165
O15 -0.00034 -0.00228 -0.00311
O16 0.00141 0.00080 0.00259
O17 -0.03062 -0.11314 0.02864
O18 -0.01038 0.00829 -0.00106
O19 0.00989 0.02028 -0.00639
Co1 0.00318 0.00064 0.00438
Co2 0.00103 -0.00387 0.00207
Co3 -0.00132 0.00175 -0.00047
Co4 0.00609 0.01172 0.00914
Co5 0.00018 0.00134 0.00130
Co6 -0.00284 0.00089 0.00021
Co7 -0.00108 0.00069 -0.00189
Co8 -0.00026 0.00039 0.00066
Co9 -0.00345 -0.00442 0.00211
Co10 -0.00347 0.00884 0.00350
Co11 -0.00137 0.02486 -0.00604
Co12 0.00029 -0.00063 -0.00044
Pb1 0.02801 0.03945 -0.01510

O17 moved by -0.00755 -0.01296 -0.00029
O1 0.00807 -0.00184 0.01037
O2 -0.00934 0.00126 0.00002
O3 0.00122 -0.00244 -0.00868
O4 -0.00376 -0.00043 -0.00167
O5 -0.00360 -0.00514 0.01167
O6 0.00363 0.00225 0.00347
O7 0.00222 0.00200 -0.00026
O8 -0.00025 0.00025 -0.00031
O9 0.00062 -0.00101 0.00073
O10 -0.00005 -0.00095 -0.00128
O11 -0.00068 0.00016 -0.00127
O12 0.00008 -0.00107 -0.00020
O13 -0.00142 0.00090 -0.00171
O14 -0.00035 -0.00339 -0.00052
O15 -0.00095 0.00300 0.00342
O16 -0.00026 -0.00139 -0.00101
O17 0.03122 0.11129 -0.02447
O18 -0.00031 -0.00673 -0.00035
O19 -0.01566 -0.01598 0.00244
Co1 -0.00224 0.00151 -0.00175
Co2 0.00040 0.00528 -0.00248
Co3 -0.00273 -0.00155 0.00091
Co4 -0.00364 -0.01428 -0.00688
Co5 0.00196 -0.00210 -0.00036
Co6 0.00053 -0.00066 0.00133
Co7 0.00043 0.00040 -0.00129
Co8 -0.00038 -0.00016 0.00015
Co9 0.00201 0.00253 -0.00033
Co10 -0.00308 -0.01386 -0.00528
Co11 0.00822 -0.02402 0.00278
Co12 -0.00025 -0.00001 0.00000
Pb1 -0.01168 -0.03388 0.02256

O17 moved by 0.00042 0.00034 0.01499
O1 0.01938 -0.01670 0.03095
O2 -0.00342 0.00028 -0.00137
O3 0.00139 0.01187 0.01729
O4 0.00240 -0.00028 0.00255
O5 -0.00306 -0.00488 0.01069
O6 0.00576 -0.00442 0.01103
O7 0.00281 0.00323 -0.00125
O8 -0.00055 -0.00050 0.00034
O9 -0.00026 -0.00111 0.00168
O10 0.00149 -0.00090 -0.00031
O11 -0.00077 0.00111 -0.00161
O12 -0.00021 -0.00024 0.00050
O13 -0.00131 0.00070 -0.00183
O14 -0.00002 -0.00487 -0.00094
O15 -0.00199 0.00152 0.00075
O16 -0.00514 0.00019 0.00651
O17 -0.01887 0.04195 -0.12806
O18 -0.00796 0.00112 -0.00896
O19 -0.00435 0.00058 -0.00313
Co1 -0.00122 0.00286 -0.00281
Co2 -0.00282 0.00502 -0.00296
Co3 -0.00159 -0.00131 -0.00305
Co4 0.00830 -0.00176 0.01554
Co5 0.00230 -0.00035 -0.00105
Co6 -0.00405 0.00069 -0.00355
Co7 0.00022 0.00023 -0.00131
Co8 -0.00010 0.00005 -0.00038
Co9 0.00042 -0.00223 -0.00335
Co10 0.00500 -0.00397 0.02830
Co11 0.01081 -0.01085 0.01018
Co12 -0.00080 -0.00032 -0.00036
Pb1 -0.00178 -0.01677 0.02970

O17 moved by -0.00042 -0.00034 -0.01499
O1 -0.01779 0.01588 -0.02887
O2 -0.00020 -0.00224 -0.00563
O3 -0.00078 -0.00797 -0.01689
O4 -0.00267 -0.00363 -0.00056
O5 0.00573 0.00773 -0.01144
O6 -0.00581 0.00508 -0.01038
O7 -0.00159 -0.00249 0.00017
O8 0.00028 0.00023 -0.00080
O9 0.00101 -0.00100 0.00109
O10 -0.00092 -0.00067 -0.00241
O11 -0.00016 -0.00100 -0.00164
O12 0.00058 -0.00181 -0.00173
O13 0.00022 0.00172 -0.00095
O14 -0.00048 0.00258 0.00198
O15 0.00065 -0.00086 -0.00050
O16 0.00626 -0.00080 -0.00493
O17 0.02385 -0.04205 0.12892
O18 -0.00283 0.00069 0.00760
O19 -0.00107 0.00338 -0.00074
Co1 0.00216 -0.00067 0.00551
Co2 0.00432 -0.00357 0.00248
Co3 -0.00243 0.00147 0.00351
Co4 -0.00697 -0.00011 -0.01180
Co5 -0.00016 -0.00045 0.00198
Co6 0.00173 -0.00051 0.00516
Co7 -0.00087 0.00082 -0.00182
Co8 -0.00054 0.00017 0.00124
Co9 -0.00187 0.00034 0.00520
Co10 -0.01204 -0.00115 -0.03048
Co11 -0.00488 0.01177 -0.01355
Co12 0.00084 -0.00029 -0.00005
Pb1 0.01645 0.01937 -0.01994

O18 moved by 0.01500 0.00010 0.00027
O1 0.00356 -0.00303 -0.00223
O2 0.00295 0.00837 0.01683
O3 0.00471 0.00246 0.00502
O4 -0.00117 0.00072 0.00359
O5 -0.00099 -0.00404 0.00386
O6 0.00013 0.00166 0.00242
O7 0.00165 0.00144 -0.00106
O8 -0.00007 -0.00038 -0.00049
O9 0.00014 -0.00072 0.00078
O10 0.00029 -0.00050 -0.00131
O11 -0.00026 0.00033 -0.00149
O12 0.00004 -0.00129 -0.00049
O13 -0.00093 0.00117 -0.00155
O14 -0.00062 -0.00416 -0.00231
O15 -0.00522 0.00218 -0.00502
O16 -0.00224 -0.00217 0.00167
O17 0.03434 -0.02417 -0.00259
O18 -0.08726 0.03393 -0.02070
O19 0.00854 0.01794 -0.00535
Co1 -0.00237 0.00090 0.00017
Co2 0.00272 0.00196 -0.00129
Co3 -0.00157 0.00050 0.00035
Co4 0.03600 -0.01550 0.02820
Co5 0.00208 -0.00334 -0.00148
Co6 -0.00159 0.00128 0.00094
Co7 0.00051 -0.00027 -0.00055
Co8 -0.00038 -0.00002 0.00028
Co9 0.00245 -0.00162 -0.00125
Co10 0.01372 -0.02492 -0.01043
Co11 0.00881 0.01247 -0.00195
Co12 -0.00056 0.00015 0.00022
Pb1 -0.01742 -0.00134 -0.00305

O18 moved by -0.01500 -0.00010 -0.00027
O1 -0.00158 0.00172 0.00498
O2 -0.00643 -0.01051 -0.02412
O3 -0.00389 0.00130 -0.00475
O4 0.00093 -0.00459 -0.00169
O5 0.00375 0.00716 -0.00490
O6 -0.00031 -0.00093 -0.00181
O7 -0.00049 -0.00062 -0.00001
O8 -0.00023 0.00004 0.00005
O9 0.00063 -0.00142 0.00207
O10 0.00031 -0.00107 -0.00137
O11 -0.00068 -0.00021 -0.00173
O12 0.00031 -0.00076 -0.00076
O13 -0.00009 0.00121 -0.00115
O14 0.00012 0.00190 0.00339
O15 0.00399 -0.00138 0.00513
O16 0.00335 0.00154 -0.00009
O17 -0.03138 0.02556 0.00356
O18 0.07574 -0.03059 0.01780
O19 -0.01388 -0.01380 0.00138
Co1 0.00342 0.00125 0.00254
Co2 -0.00125 -0.00048 0.00083
Co3 -0.00247 -0.00032 0.00011
Co4 -0.03309 0.01174 -0.02445
Co5 0.00009 0.00258 0.00242
Co6 -0.00084 -0.00105 0.00059
Co7 -0.00116 0.00132 -0.00260
Co8 -0.00026 0.00028 0.00056
Co9 -0.00400 -0.00036 0.00308
Co10 -0.01968 0.01990 0.00909
Co11 -0.00303 -0.01134 -0.00134
Co12 0.00059 -0.00079 -0.00065
Pb1 0.03154 0.00269 0.01359

O18 moved by 0.00755 0.01296 0.00029
O1 0.00063 -0.00450 0.00155
O2 0.00681 0.00055 0.01235
O3 0.00482 0.00362 0.00292
O4 -0.00143 -0.00422 0.00089
O5 -0.00048 0.00461 -0.00455
O6 0.00229 0.00576 0.01053
O7 0.00095 0.00075 -0.00024
O8 -0.00049 -0.00029 0.00013
O9 0.00041 -0.00111 0.00189
O10 0.00027 -0.00043 -0.00156
O11 -0.00004 0.00027 -0.00174
O12 0.00076 -0.00109 -0.00012
O13 -0.00090 0.00106 -0.00175
O14 -0.00072 -0.00261 -0.00088
O15 -0.00304 -0.00341 -0.00450
O16 0.00006 0.00067 -0.00254
O17 -0.00306 0.00812 -0.00075
O18 -0.01865 -0.15150 -0.03543
O19 0.01707 0.03293 -0.00583
Co1 0.00371 0.00174 0.00021
Co2 0.00138 0.00149 -0.00007
Co3 -0.00162 0.00075 0.00051
Co4 0.00109 0.01816 -0.01307
Co5 0.00147 -0.00266 -0.00050
Co6 -0.00215 -0.00150 0.00013
Co7 -0.00006 -0.00020 -0.00112
Co8 -0.00020 0.00026 0.00054
Co9 -0.00479 -0.00196 -0.00013
Co10 -0.01205 0.04993 0.03474
Co11 0.01081 0.03962 -0.00039
Co12 -0.00024 -0.00021 -0.00019
Pb1 -0.00261 0.00540 0.00872

O18 moved by -0.00755 -0.01296 -0.00029
O1 0.00130 0.00314 0.00125
O2 -0.01053 -0.00250 -0.01965
O3 -0.00424 -0.00006 -0.00287
O4 0.00120 0.00047 0.00106
O5 0.00327 -0.00172 0.00371
O6 -0.00245 -0.00497 -0.00981
O7 0.00017 0.00005 -0.00081
O8 0.00021 0.00006 -0.00052
O9 0.00034 -0.00102 0.00091
O10 0.00027 -0.00117 -0.00111
O11 -0.00088 -0.00016 -0.00147
O12 -0.00037 -0.00093 -0.00105
O13 -0.00012 0.00130 -0.00093
O14 0.00023 0.00035 0.00200
O15 0.00175 0.00408 0.00462
O16 0.00107 -0.00129 0.00407
O17 0.00517 -0.00589 0.00185
O18 0.00509 0.14928 0.03593
O19 -0.02223 -0.02921 0.00190
Co1 -0.00274 0.00047 0.00241
Co2 0.00007 -0.00001 -0.00039
Co3 -0.00243 -0.00056 -0.00007
Co4 0.00180 -0.02024 0.01518
Co5 0.00065 0.00187 0.00142
Co6 -0.00012 0.00170 0.00141
Co7 -0.00059 0.00130 -0.00206
Co8 -0.00045 -0.00004 0.00027
Co9 0.00330 0.00015 0.00192
Co10 0.00804 -0.05701 -0.03871
Co11 -0.00351 -0.03308 -0.00202
Co12 0.00028 -0.00042 -0.00024
Pb1 0.01647 -0.00399 0.00156

O18 moved by 0.00042 0.00034 0.01499
O1 -0.00524 0.00334 0.01632
O2 0.00895 0.01696 0.03041
O3 0.00474 0.00174 0.00580
O4 -0.00132 -0.00384 0.00283
O5 0.00107 -0.01251 0.01155
O6 0.00106 0.00310 0.00464
O7 0.00536 0.00276 -0.00171
O8 -0.00019 -0.00004 0.00004
O9 -0.00041 -0.00056 -0.00018
O10 0.00044 -0.00033 -0.00079
O11 -0.00087 0.00099 -0.00109
O12 0.00012 -0.00050 -0.00003
O13 -0.00241 0.00011 -0.00112
O14 0.00011 -0.00719 -0.00371
O15 -0.01445 0.00162 0.03739
O16 -0.00640 -0.00533 0.00535
O17 0.00082 0.00109 -0.00772
O18 -0.02466 -0.02681 -0.18419
O19 -0.00357 0.00438 -0.00393
Co1 -0.00661 0.00130 -0.00476
Co2 0.00048 0.00347 -0.00523
Co3 -0.00022 -0.00055 -0.00204
Co4 0.03473 -0.02224 0.06090
Co5 0.00311 -0.00350 -0.00294
Co6 -0.00072 0.00183 -0.00164
Co7 0.00141 -0.00013 -0.00040
Co8 0.00003 -0.00059 -0.00055
Co9 0.00689 -0.00092 -0.00548
Co10 -0.00735 0.03397 0.03549
Co11 0.00428 0.00818 0.01053
Co12 -0.00096 0.00046 0.00001
Pb1 0.00178 -0.00033 0.00595

O18 moved by -0.00042 -0.00034 -0.01499
O1 0.00757 -0.00453 -0.01398
O2 -0.01313 -0.01923 -0.03823
O3 -0.00387 0.00198 -0.00562
O4 0.00109 -0.00008 -0.00105
O5 0.00169 0.01531 -0.01248
O6 -0.00124 -0.00233 -0.00414
O7 -0.00416 -0.00195 0.00063
O8 -0.00012 -0.00024 -0.00049
O9 0.00112 -0.00158 0.00289
O10 0.00019 -0.00126 -0.00197
O11 -0.00007 -0.00091 -0.00219
O12 0.00028 -0.00148 -0.00124
O13 0.00138 0.00228 -0.00160
O14 -0.00061 0.00495 0.00481
O15 0.01284 -0.00096 -0.03635
O16 0.00746 0.00474 -0.00374
O17 0.00154 0.00108 0.00895
O18 0.00991 0.03620 0.18026
O19 -0.00215 -0.00090 0.00023
Co1 0.00769 0.00103 0.00771
Co2 0.00107 -0.00199 0.00483
Co3 -0.00379 0.00081 0.00252
Co4 -0.02850 0.01606 -0.05439
Co5 -0.00102 0.00277 0.00385
Co6 -0.00187 -0.00173 0.00334
Co7 -0.00207 0.00123 -0.00273
Co8 -0.00065 0.00080 0.00146
Co9 -0.00855 -0.00104 0.00742
Co10 0.00305 -0.04266 -0.03872
Co11 0.00193 -0.00703 -0.01374
Co12 0.00098 -0.00109 -0.00041
Pb1 0.01201 0.00171 0.00386

O19 moved by 0.01500 0.00010 0.00027
O1 0.00082 0.00042 0.00438
O2 -0.00110 -0.00553 -0.00001
O3 -0.00157 0.00265 -0.00195
O4 0.00462 0.00178 -0.02864
O5 0.00238 0.00256 0.00445
O6 0.00433 -0.00181 -0.01288
O7 -0.00075 0.00137 -0.00110
O8 0.00026 0.00006 -0.00057
O9 0.00036 -0.00085 0.00133
O10 0.00011 -0.00124 -0.00118
O11 -0.00087 0.00001 -0.00032
O12 -0.00012 -0.00124 -0.00067
O13 -0.00030 0.00139 -0.00050
O14 -0.00056 -0.00052 0.00114
O15 -0.00185 -0.00024 0.00165
O16 0.00569 -0.00107 0.00591
O17 0.01815 0.00617 -0.00173
O18 0.00568 0.01724 -0.00207
O19 -0.14958 0.01496 0.06677
Co1 -0.00208 -0.00016 0.00170
Co2 0.00027 0.00084 -0.00131
Co3 -0.00819 -0.00195 0.00021
Co4 0.00138 -0.00387 0.00190
Co5 0.00383 -0.00089 -0.00036
Co6 0.00058 0.00214 0.00213
Co7 -0.00038 0.00068 -0.00204
Co8 -0.00053 0.00003 0.00022
Co9 0.00176 -0.00103 0.00267
Co10 0.01432 0.00236 -0.00993
Co11 0.06805 -0.00211 -0.01420
Co12 0.00024 -0.00033 -0.00042
Pb1 0.03506 -0.03184 -0.01485

O19 moved by -0.01500 -0.00010 -0.00027
O1 0.00114 -0.00181 -0.00146
O2 -0.00230 0.00331 -0.00724
O3 0.00226 0.00104 0.00206
O4 -0.00527 -0.00570 0.03066
O5 0.00030 0.00040 -0.00536
O6 -0.00447 0.00259 0.01337
O7 0.00183 -0.00057 0.00006
O8 -0.00054 -0.00035 0.00014
O9 0.00041 -0.00127 0.00149
O10 0.00045 -0.00034 -0.00148
O11 0.00000 0.00014 -0.00295
O12 0.00049 -0.00081 -0.00054
O13 -0.00073 0.00098 -0.00218
O14 0.00007 -0.00174 -0.00003
O15 0.00045 0.00097 -0.00131
O16 -0.00446 0.00044 -0.00438
O17 -0.01571 -0.00388 0.00279
O18 -0.01668 -0.01556 0.00072
O19 0.15247 -0.01096 -0.07209
Co1 0.00299 0.00226 0.00094
Co2 0.00115 0.00064 0.00086
Co3 0.00415 0.00216 0.00017
Co4 0.00136 0.00149 0.00026
Co5 -0.00172 0.00014 0.00124
Co6 -0.00288 -0.00184 -0.00058
Co7 -0.00026 0.00040 -0.00113
Co8 -0.00012 0.00021 0.00058
Co9 -0.00316 -0.00090 -0.00083
Co10 -0.01985 -0.00675 0.00813
Co11 -0.06983 0.00321 0.01325
Co12 -0.00020 -0.00033 -0.00003
Pb1 -0.02133 0.03239 0.02460

O19 moved by 0.00755 0.01296 0.00029
O1 0.00522 0.00278 0.00764
O2 0.00991 -0.00512 -0.00956
O3 -0.00174 0.00510 -0.00489
O4 0.00093 -0.01357 -0.01556
O5 0.00467 -0.00165 0.00658
O6 -0.00064 -0.00279 -0.00280
O7 0.00058 0.00102 -0.00046
O8 -0.00001 0.00036 -0.00064
O9 0.00038 -0.00101 0.00112
O10 0.00016 -0.00108 -0.00127
O11 -0.00057 0.00124 -0.00107
O12 0.00027 -0.00117 -0.00046
O13 -0.00068 0.00112 -0.00069
O14 -0.00046 -0.00134 0.00101
O15 -0.00364 -0.00002 0.00450
O16 0.00263 -0.00158 0.00328
O17 0.01406 0.01925 -0.00233
O18 0.01375 0.03273 0.00020
O19 -0.06597 -0.11595 0.00445
Co1 -0.00144 0.00019 0.00048
Co2 -0.00154 0.00201 -0.00125
Co3 -0.00347 -0.00470 -0.00019
Co4 -0.00867 -0.00345 -0.00537
Co5 0.00312 0.00060 0.00105
Co6 0.00303 0.00062 0.00146
Co7 0.00007 0.00050 -0.00183
Co8 -0.00061 -0.00003 -0.00001
Co9 0.00099 0.00071 0.00184
Co10 -0.00481 0.02442 -0.01265
Co11 0.03829 0.00352 -0.00616
Co12 0.00021 -0.00026 -0.00011
Pb1 -0.00397 0.05750 0.03344

O19 moved by -0.00755 -0.01296 -0.00029
O1 -0.00345 -0.00434 -0.00461
O2 -0.01320 0.00284 0.00236
O3 0.00243 -0.00138 0.00511
O4 -0.00160 0.00875 0.01736
O5 -0.00193 0.00434 -0.00730
O6 0.00067 0.00356 0.00322
O7 0.00063 -0.00018 -0.00058
O8 -0.00027 -0.00061 0.00025
O9 0.00037 -0.00111 0.00169
O10 0.00040 -0.00052 -0.00134
O11 -0.00043 -0.00109 -0.00209
O12 0.00010 -0.00085 -0.00071
O13 -0.00034 0.00123 -0.00196
O14 -0.00002 -0.00096 0.00009
O15 0.00213 0.00072 -0.00396
O16 -0.00155 0.00101 -0.00173
O17 -0.01129 -0.01709 0.00331
O18 -0.02445 -0.02987 -0.00116
O19 0.05958 0.11978 -0.00518
Co1 0.00228 0.00190 0.00205
Co2 0.00291 -0.00052 0.00071
Co3 -0.00059 0.00469 0.00082
Co4 0.01116 0.00129 0.00689
Co5 -0.00084 -0.00145 -0.00013
Co6 -0.00527 -0.00031 0.00003
Co7 -0.00070 0.00056 -0.00137
Co8 -0.00003 0.00025 0.00078
Co9 -0.00235 -0.00262 -0.00006
Co10 -0.00035 -0.02647 0.00974
Co11 -0.03437 -0.00232 0.00331
Co12 -0.00018 -0.00035 -0.00033
Pb1 0.02055 -0.05891 -0.02548

O19 moved by 0.00042 0.00034 0.01499
O1 0.00119 0.00228 -0.00057
O2 0.00044 -0.00315 -0.00576
O3 0.00158 -0.00094 0.00705
O4 -0.02745 -0.01147 0.04734
O5 0.00776 0.00076 0.01285
O6 -0.00690 0.00190 0.01326
O7 0.00516 0.00023 -0.00079
O8 -0.00070 -0.00001 0.00079
O9 0.00006 -0.00123 0.00140
O10 0.00058 -0.00065 -0.00057
O11 -0.00182 0.00021 -0.00197
O12 0.00030 -0.00047 0.00030
O13 -0.00150 0.00070 -0.00145
O14 0.00071 -0.00261 0.00017
O15 0.00041 0.00079 0.00015
O16 -0.00176 -0.00007 0.00224
O17 -0.00223 -0.00123 -0.00061
O18 -0.00810 -0.00045 -0.00265
O19 0.06399 -0.03375 -0.13049
Co1 -0.00063 0.00376 -0.00232
Co2 -0.00004 0.00018 -0.00022
Co3 0.00388 0.00336 -0.00081
Co4 0.00027 -0.00566 -0.00395
Co5 0.00139 0.00171 -0.00034
Co6 -0.00357 -0.00061 -0.00259
Co7 -0.00027 0.00023 -0.00198
Co8 0.00024 -0.00011 -0.00064
Co9 0.00003 -0.00101 -0.00613
Co10 -0.00801 -0.01616 0.02310
Co11 -0.00847 0.00243 0.00318
Co12 -0.00053 0.00036 -0.00014
Pb1 -0.01601 0.06062 0.05190

O19 moved by -0.00042 -0.00034 -0.01499
O1 0.00075 -0.00362 0.00339
O2 -0.00407 0.00115 -0.00132
O3 -0.00095 0.00450 -0.00691
O4 0.02793 0.00799 -0.04658
O5 -0.00483 0.00218 -0.01355
O6 0.00662 -0.00113 -0.01260
O7 -0.00415 0.00059 -0.00026
O8 0.00042 -0.00025 -0.00121
O9 0.00068 -0.00088 0.00138
O10 0.00000 -0.00091 -0.00214
O11 0.00104 -0.00003 -0.00137
O12 0.00006 -0.00159 -0.00152
O13 0.00046 0.00169 -0.00122
O14 -0.00120 0.00033 0.00093
O15 -0.00175 -0.00011 0.00015
O16 0.00301 -0.00065 -0.00059
O17 0.00451 0.00321 0.00166
O18 -0.00282 0.00237 0.00122
O19 -0.07209 0.03898 0.12829
Co1 0.00152 -0.00162 0.00498
Co2 0.00151 0.00133 -0.00024
Co3 -0.00793 -0.00316 0.00114
Co4 0.00245 0.00324 0.00620
Co5 0.00065 -0.00248 0.00116
Co6 0.00126 0.00087 0.00417
Co7 -0.00037 0.00090 -0.00115
Co8 -0.00088 0.00033 0.00148
Co9 -0.00149 -0.00091 0.00798
Co10 0.00318 0.01206 -0.02477
Co11 0.01468 -0.00146 -0.00666
Co12 0.00056 -0.00103 -0.00028
Pb1 0.03124 -0.06196 -0.04201

Co1 moved by 0.01500 0.00010 0.00027
O1 0.00126 -0.00094 -0.00073
O2 -0.00178 -0.00188 -0.00587
O3 0.00563 0.00422 0.00510
O4 -0.00032 -0.00226 0.00000
O5 0.05661 -0.01043 0.02162
O6 0.04799 0.01944 -0.02753
O7 0.00175 0.00096 -0.00262
O8 0.01125 -0.00491 -0.00321
O9 0.03007 -0.01172 0.01339
O10 0.04617 0.01652 -0.02343
O11 -0.00017 -0.00191 -0.00365
O12 -0.00429 -0.00032 -0.00375
O13 -0.00121 0.00082 -0.00072
O14 0.00056 -0.00147 0.00059
O15 0.01710 0.00216 -0.00911
O16 -0.00006 0.00005 0.00035
O17 0.00664 0.00107 -0.00135
O18 -0.00832 0.00638 -0.00802
O19 -0.00517 0.00126 -0.00298
Co1 -0.30574 -0.02936 0.01035
Co2 0.00056 0.00044 0.00119
Co3 -0.00340 -0.00068 0.00232
Co4 -0.00229 -0.04454 0.01719
Co5 0.00178 -0.00022 0.00261
Co6 0.00405 0.05563 0.01593
Co7 0.00415 0.01427 0.01782
Co8 -0.00276 -0.01211 -0.00202
Co9 0.09652 0.00004 0.00372
Co10 -0.00305 0.00023 0.00420
Co11 -0.00102 -0.00183 -0.01623
Co12 0.00016 0.00061 -0.01356
Pb1 0.00735 0.00045 0.00812

Co1 moved by -0.01500 -0.00010 -0.00027
O1 0.00075 -0.00033 0.00358
O2 -0.00182 -0.00015 -0.00120
O3 -0.00554 -0.00045 -0.00518
O4 0.00007 -0.00154 0.00202
O5 -0.05707 0.01586 -0.02540
O6 -0.04466 -0.01645 0.02513
O7 -0.00065 -0.00017 0.00157
O8 -0.01160 0.00471 0.00277
O9 -0.02701 0.00839 -0.00867
O10 -0.04909 -0.02089 0.02405
O11 -0.00074 0.00213 0.00051
O12 0.00484 -0.00177 0.00254
O13 0.00006 0.00146 -0.00194
O14 -0.00093 -0.00079 0.00059
O15 -0.01893 -0.00165 0.00987
O16 0.00126 -0.00062 0.00119
O17 -0.00435 0.00100 0.00250
O18 -0.00272 -0.00462 0.00661
O19 -0.00019 0.00264 -0.00088
Co1 0.30825 0.02992 -0.00736
Co2 0.00089 0.00107 -0.00168
Co3 -0.00062 0.00088 -0.00189
Co4 0.00492 0.04320 -0.01530
Co5 0.00032 -0.00061 -0.00172
Co6 -0.00574 -0.05551 -0.01429
Co7 -0.00489 -0.01291 -0.02087
Co8 0.00220 0.01221 0.00289
Co9 -0.09817 -0.00213 -0.00202
Co10 -0.00246 -0.00539 -0.00575
Co11 0.00712 0.00272 0.01290
Co12 -0.00017 -0.00119 0.01316
Pb1 0.00667 0.00091 0.00202

Co1 moved by 0.00755 0.01296 0.00029
O1 0.00205 -0.00004 -0.00007
O2 -0.00247 -0.00085 -0.00444
O3 -0.00238 0.00114 -0.00053
O4 -0.00064 -0.00342 -0.00160
O5 0.01100 0.01382 -0.00624
O6 0.03928 0.02555 -0.03046
O7 0.00166 0.00047 -0.00252
O8 0.00021 0.03479 0.01598
O9 0.00519 0.00922 -0.00070
O10 0.03856 0.02633 -0.02337
O11 -0.00159 0.00128 -0.00148
O12 -0.00143 -0.00343 -0.00217
O13 -0.00200 -0.00001 0.00066
O14 -0.00159 -0.00070 -0.00066
O15 0.00058 0.08220 0.03772
O16 0.00083 -0.00014 0.00069
O17 0.00519 -0.00004 0.00106
O18 -0.00714 0.00448 -0.00431
O19 -0.00506 0.00130 -0.00019
Co1 -0.17753 -0.27122 -0.00364
Co2 -0.00063 0.00031 0.00088
Co3 -0.00216 -0.00075 0.00124
Co4 -0.01859 0.00852 0.01047
Co5 0.00136 0.00091 0.00258
Co6 0.05909 0.09224 0.00106
Co7 0.01715 -0.00509 0.01744
Co8 -0.01410 0.00613 -0.00244
Co9 0.04875 -0.01913 0.01350
Co10 -0.00302 -0.00042 0.00213
Co11 0.00046 -0.00398 -0.01421
Co12 0.00146 -0.00064 -0.01277
Pb1 0.00749 0.00112 0.00611

Co1 moved by -0.00755 -0.01296 -0.00029
O1 -0.00006 -0.00122 0.00290
O2 -0.00112 -0.00113 -0.00261
O3 0.00335 0.00223 0.00088
O4 0.00040 -0.00036 0.00364
O5 -0.00892 -0.01035 0.00505
O6 -0.03612 -0.02356 0.02817
O7 -0.00048 0.00028 0.00141
O8 -0.00110 -0.03297 -0.01433
O9 -0.00420 -0.01141 0.00349
O10 -0.04170 -0.02943 0.02368
O11 0.00065 -0.00104 -0.00174
O12 0.00173 0.00169 0.00079
O13 0.00085 0.00230 -0.00338
O14 0.00126 -0.00163 0.00180
O15 -0.00084 -0.08790 -0.04124
O16 0.00029 -0.00047 0.00086
O17 -0.00282 0.00221 0.00004
O18 -0.00395 -0.00249 0.00298
O19 -0.00035 0.00258 -0.00379
Co1 0.17850 0.27857 0.00815
Co2 0.00207 0.00117 -0.00132
Co3 -0.00185 0.00096 -0.00078
Co4 0.02160 -0.01225 -0.00837
Co5 0.00075 -0.00171 -0.00164
Co6 -0.06195 -0.09213 0.00037
Co7 -0.01749 0.00585 -0.02034
Co8 0.01329 -0.00567 0.00334
Co9 -0.04991 0.01753 -0.01185
Co10 -0.00256 -0.00477 -0.00362
Co11 0.00557 0.00489 0.01069
Co12 -0.00147 -0.00008 0.01247
Pb1 0.00658 0.00025 0.00405

Co1 moved by 0.00042 0.00034 0.01499
O1 0.00043 -0.00018 -0.00294
O2 -0.00230 0.00046 -0.00563
O3 0.00280 0.00546 0.01010
O4 -0.00013 -0.00217 -0.00210
O5 0.02600 -0.01973 0.03585
O6 -0.02021 -0.01341 0.05326
O7 0.00344 0.00172 -0.00422
O8 -0.00955 0.02462 0.02919
O9 0.01650 -0.01859 0.02688
O10 -0.02168 -0.01175 0.04886
O11 0.00057 0.00070 -0.00688
O12 0.00214 0.00075 0.00459
O13 -0.00444 0.00037 -0.00393
O14 -0.00143 -0.00463 -0.00475
O15 -0.01824 0.05383 0.04590
O16 -0.00208 -0.00255 0.00239
O17 0.00240 0.00403 -0.00370
O18 -0.00667 0.00060 -0.00706
O19 -0.00233 0.00081 -0.00555
Co1 0.00407 -0.01606 -0.23985
Co2 0.00098 -0.00072 0.00350
Co3 -0.00464 -0.00031 0.00388
Co4 -0.00397 -0.01921 0.02029
Co5 0.00345 0.00208 0.00470
Co6 0.01992 -0.00204 -0.04620
Co7 0.02401 0.01048 0.03400
Co8 -0.00975 -0.00274 0.00648
Co9 0.00388 0.01309 -0.04254
Co10 -0.00347 0.00049 0.00740
Co11 -0.00443 -0.00239 0.01310
Co12 -0.00350 -0.00284 0.01251
Pb1 0.00824 -0.00020 0.01220

Co1 moved by -0.00042 -0.00034 -0.01499
O1 0.00157 -0.00112 0.00583
O2 -0.00132 -0.00230 -0.00129
O3 -0.00220 -0.00179 -0.01000
O4 -0.00012 -0.00161 0.00416
O5 -0.02547 0.02422 -0.03789
O6 0.02232 0.01531 -0.05366
O7 -0.00215 -0.00082 0.00307
O8 0.00913 -0.02251 -0.02833
O9 -0.01362 0.01518 -0.02268
O10 0.02018 0.00907 -0.05059
O11 -0.00151 -0.00049 0.00369
O12 -0.00162 -0.00272 -0.00600
O13 0.00329 0.00195 0.00115
O14 0.00098 0.00221 0.00582
O15 0.01701 -0.05550 -0.04612
O16 0.00298 0.00178 -0.00075
O17 -0.00009 -0.00195 0.00484
O18 -0.00434 0.00131 0.00575
O19 -0.00303 0.00310 0.00163
Co1 -0.00398 0.01779 0.24081
Co2 0.00051 0.00224 -0.00395
Co3 0.00063 0.00052 -0.00340
Co4 0.00680 0.01664 -0.01830
Co5 -0.00125 -0.00288 -0.00375
Co6 -0.02209 0.00216 0.04775
Co7 -0.02407 -0.00925 -0.03642
Co8 0.00902 0.00311 -0.00549
Co9 -0.00537 -0.01498 0.04448
Co10 -0.00213 -0.00568 -0.00901
Co11 0.01069 0.00337 -0.01674
Co12 0.00335 0.00204 -0.01271
Pb1 0.00590 0.00156 -0.00216

Co2 moved by 0.01500 0.00010 0.00027
O1 0.07140 -0.02891 0.05443
O2 0.00551 0.00386 -0.00150
O3 0.00058 0.00173 -0.00013
O4 -0.00343 0.00167 0.00215
O5 0.00210 0.00170 -0.00096
O6 -0.00011 0.00032 0.00011
O7 0.02158 0.00542 0.00853
O8 0.00098 -0.00036 -0.00031
O9 0.00024 -0.00131 0.00100
O10 -0.00081 -0.00055 -0.00319
O11 -0.00222 0.00012 -0.00160
O12 0.00079 -0.00108 -0.00086
O13 0.06386 -0.02025 0.04377
O14 0.01749 0.00327 -0.00992
O15 -0.00060 0.00173 -0.00134
O16 0.02144 0.00469 0.01255
O17 -0.00122 0.00286 -0.00301
O18 -0.00351 0.00052 -0.00116
O19 -0.00312 -0.00039 -0.00270
Co1 0.00039 -0.00041 0.00166
Co2 -0.22649 0.03831 -0.11404
Co3 0.00578 -0.03950 -0.00943
Co4 0.00114 -0.00145 0.00223
Co5 0.00696 0.03585 0.01061
Co6 0.00077 -0.00001 0.00211
Co7 -0.01353 -0.00214 -0.00328
Co8 -0.00173 0.00035 -0.00055
Co9 -0.00121 0.00038 0.00330
Co10 -0.01693 -0.00806 0.00267
Co11 0.00303 0.00095 -0.00251
Co12 0.01880 -0.00054 0.00137
Pb1 0.03207 0.00118 0.00975

Co2 moved by -0.01500 -0.00010 -0.00027
O1 -0.06546 0.02484 -0.04720
O2 -0.00985 -0.00634 -0.00480
O3 0.00005 0.00197 0.00029
O4 0.00315 -0.00558 -0.00014
O5 0.00062 0.00129 0.00005
O6 -0.00005 0.00046 0.00050
O7 -0.02034 -0.00450 -0.00958
O8 -0.00127 0.00010 -0.00016
O9 0.00051 -0.00085 0.00182
O10 0.00136 -0.00106 0.00061
O11 0.00131 0.00014 -0.00163
O12 -0.00035 -0.00094 -0.00042
O13 -0.06752 0.02504 -0.05032
O14 -0.01667 -0.00471 0.00983
O15 -0.00079 -0.00103 0.00165
O16 -0.02045 -0.00568 -0.01094
O17 0.00349 -0.00076 0.00413
O18 -0.00748 0.00128 -0.00033
O19 -0.00223 0.00428 -0.00128
Co1 0.00057 0.00259 0.00096
Co2 0.22601 -0.03659 0.11346
Co3 -0.00980 0.03975 0.00979
Co4 0.00164 -0.00118 -0.00002
Co5 -0.00478 -0.03655 -0.00976
Co6 -0.00307 0.00021 -0.00055
Co7 0.01292 0.00324 0.00002
Co8 0.00109 -0.00015 0.00146
Co9 -0.00023 -0.00227 -0.00155
Co10 0.01133 0.00295 -0.00406
Co11 0.00302 -0.00003 -0.00076
Co12 -0.01872 -0.00004 -0.00212
Pb1 -0.01803 0.00005 0.00079

Co2 moved by 0.00755 0.01296 0.00029
O1 0.01099 0.03074 -0.00074
O2 0.00703 0.01313 -0.00546
O3 0.00110 0.00223 0.00153
O4 -0.00157 0.00122 0.00036
O5 0.00172 -0.00021 0.00177
O6 0.00023 0.00024 0.00217
O7 0.01008 0.07839 0.04082
O8 0.00146 -0.00030 -0.00147
O9 -0.00009 -0.00035 0.00047
O10 0.00075 0.00008 -0.00166
O11 -0.00172 -0.00292 -0.00276
O12 -0.00089 -0.00167 -0.00183
O13 0.01712 0.02755 -0.00218
O14 0.01897 0.01630 -0.01621
O15 -0.00195 0.00125 0.00141
O16 0.01204 0.09203 0.05387
O17 -0.00135 -0.00191 0.00263
O18 -0.00352 0.00085 0.00136
O19 -0.00283 0.00198 -0.00287
Co1 0.00016 0.00008 0.00024
Co2 -0.08031 -0.33606 -0.05283
Co3 -0.02843 0.02106 -0.00608
Co4 0.00201 -0.00041 -0.00371
Co5 0.03168 0.05949 0.00474
Co6 -0.00018 0.00046 0.00020
Co7 -0.00571 0.00756 -0.01471
Co8 -0.00137 0.00023 0.00970
Co9 -0.00064 -0.00085 0.00071
Co10 -0.01026 0.00203 -0.01162
Co11 0.00228 0.00090 -0.00245
Co12 0.00727 -0.00637 0.00252
Pb1 0.01593 -0.00678 0.00184

Co2 moved by -0.00755 -0.01296 -0.00029
O1 -0.00850 -0.03201 0.00398
O2 -0.01162 -0.01596 -0.00016
O3 -0.00042 0.00145 -0.00136
O4 0.00118 -0.00501 0.00163
O5 0.00103 0.00314 -0.00261
O6 -0.00039 0.00052 -0.00150
O7 -0.00796 -0.08263 -0.04608
O8 -0.00175 0.00006 0.00103
O9 0.00085 -0.00185 0.00233
O10 -0.00022 -0.00165 -0.00097
O11 0.00092 0.00305 -0.00046
O12 0.00130 -0.00036 0.00056
O13 -0.01830 -0.02453 -0.00091
O14 -0.01783 -0.01762 0.01518
O15 0.00056 -0.00049 -0.00106
O16 -0.01159 -0.08712 -0.04776
O17 0.00372 0.00390 -0.00137
O18 -0.00748 0.00102 -0.00276
O19 -0.00253 0.00192 -0.00112
Co1 0.00077 0.00207 0.00236
Co2 0.08073 0.33613 0.05259
Co3 0.02424 -0.02072 0.00649
Co4 0.00075 -0.00212 0.00576
Co5 -0.02942 -0.06006 -0.00377
Co6 -0.00210 -0.00025 0.00135
Co7 0.00485 -0.00669 0.01143
Co8 0.00071 -0.00001 -0.00896
Co9 -0.00082 -0.00101 0.00108
Co10 0.00487 -0.00692 0.01022
Co11 0.00375 0.00002 -0.00080
Co12 -0.00713 0.00588 -0.00289
Pb1 -0.00217 0.00783 0.00829

Co2 moved by 0.00042 0.00034 0.01499
O1 0.06498 -0.02916 0.06916
O2 -0.00415 0.00019 0.00762
O3 -0.00025 0.00171 -0.00210
O4 -0.00163 -0.00268 0.00431
O5 0.00175 0.00373 -0.00410
O6 -0.00021 0.00025 -0.00135
O7 0.00550 0.03679 0.05949
O8 -0.00051 -0.00081 -0.00135
O9 0.00072 0.00053 -0.00178
O10 0.00027 -0.00062 -0.00374
O11 -0.00232 0.00151 0.00127
O12 0.00076 -0.00197 -0.00220
O13 0.04692 -0.02405 0.06431
O14 -0.00975 -0.00782 0.01766
O15 0.00087 0.00097 -0.00294
O16 0.00499 0.05249 0.07004
O17 0.00272 0.00274 -0.00228
O18 -0.00640 0.00178 -0.00577
O19 -0.00376 0.00143 -0.00197
Co1 0.00177 0.00147 0.00491
Co2 -0.11322 0.00097 -0.30898
Co3 -0.00753 -0.00918 -0.02685
Co4 0.00169 -0.00358 0.00827
Co5 0.00973 -0.00192 -0.02435
Co6 -0.00091 -0.00171 0.00433
Co7 -0.00220 -0.01874 0.01919
Co8 -0.00092 0.00489 0.00926
Co9 -0.00253 0.00040 0.00525
Co10 -0.00254 -0.02089 0.01811
Co11 0.00320 0.00146 0.00133
Co12 0.00331 0.00399 0.00629
Pb1 0.00965 0.00579 0.01869

Co2 moved by -0.00042 -0.00034 -0.01499
O1 -0.05893 0.02619 -0.06424
O2 -0.00019 -0.00268 -0.01419
O3 0.00085 0.00194 0.00224
O4 0.00133 -0.00120 -0.00231
O5 0.00099 -0.00078 0.00323
O6 0.00004 0.00052 0.00191
O7 -0.00479 -0.03965 -0.06245
O8 0.00028 0.00060 0.00096
O9 0.00000 -0.00272 0.00470
O10 0.00029 -0.00100 0.00117
O11 0.00146 -0.00131 -0.00450
O12 -0.00040 -0.00003 0.00099
O13 -0.05187 0.02837 -0.07010
O14 0.01053 0.00635 -0.01704
O15 -0.00224 -0.00035 0.00326
O16 -0.00340 -0.04913 -0.06673
O17 -0.00050 -0.00058 0.00335
O18 -0.00459 0.00006 0.00418
O19 -0.00161 0.00249 -0.00202
Co1 -0.00087 0.00072 -0.00235
Co2 0.11393 -0.00015 0.30976
Co3 0.00346 0.00944 0.02728
Co4 0.00114 0.00100 -0.00600
Co5 -0.00760 0.00112 0.02522
Co6 -0.00141 0.00197 -0.00284
Co7 0.00167 0.02041 -0.02282
Co8 0.00030 -0.00492 -0.00860
Co9 0.00114 -0.00232 -0.00356
Co10 -0.00309 0.01519 -0.01912
Co11 0.00287 -0.00048 -0.00450
Co12 -0.00341 -0.00460 -0.00687
Pb1 0.00461 -0.00450 -0.00829

Co3 moved by 0.01500 0.00010 0.00027
O1 0.00974 -0.00792 -0.00707
O2 -0.00272 -0.00383 -0.00702
O3 0.00052 0.00242 0.00192
O4 0.08267 0.02569 -0.05063
O5 0.00166 -0.00007 0.00166
O6 -0.00069 0.00015 0.00298
O7 0.05717 -0.02113 0.02329
O8 -0.00020 0.00002 -0.00042
O9 0.00049 0.00065 0.00057
O10 0.00023 -0.00233 0.00069
O11 0.07481 0.02543 -0.05222
O12 -0.00015 -0.00125 -0.00147
O13 0.00946 -0.00890 -0.00842
O14 -0.00227 0.00165 0.00067
O15 -0.00113 0.00155 0.00306
O16 0.06376 -0.02851 0.03392
O17 0.00246 0.00112 0.00084
O18 -0.00507 0.00118 0.00106
O19 -0.00895 0.00379 0.00407
Co1 -0.00086 0.00174 -0.00126
Co2 0.00842 -0.03405 -0.00569
Co3 -0.37709 0.03966 0.08426
Co4 0.00037 0.00007 -0.00356
Co5 0.06790 -0.00034 0.00456
Co6 -0.00094 -0.00028 -0.00082
Co7 0.00436 -0.01080 -0.01527
Co8 -0.00081 -0.00128 0.00976
Co9 0.00054 -0.00008 -0.00176
Co10 0.00288 -0.01528 -0.01924
Co11 0.00461 0.00020 -0.00178
Co12 0.00125 0.01355 0.00088
Pb1 0.00759 0.01712 0.00218

Co3 moved by -0.01500 -0.00010 -0.00027
O1 -0.00754 0.00651 0.01003
O2 -0.00094 0.00195 -0.00008
O3 0.00014 0.00126 -0.00175
O4 -0.08681 -0.03188 0.05678
O5 0.00110 0.00298 -0.00250
O6 0.00054 0.00062 -0.00232
O7 -0.06008 0.02437 -0.02698
O8 -0.00012 -0.00022 0.00005
O9 0.00026 -0.00287 0.00223
O10 0.00032 0.00071 -0.00332
O11 -0.07199 -0.02343 0.04502
O12 0.00052 -0.00080 0.00024
O13 -0.01078 0.01147 0.00562
O14 0.00177 -0.00407 0.00037
O15 -0.00027 -0.00083 -0.00272
O16 -0.05924 0.02557 -0.02954
O17 -0.00009 0.00098 0.00023
O18 -0.00593 0.00076 -0.00238
O19 0.00363 0.00008 -0.00799
Co1 0.00179 0.00042 0.00386
Co2 -0.00694 0.03557 0.00527
Co3 0.37368 -0.03903 -0.08431
Co4 0.00239 -0.00258 0.00564
Co5 -0.06553 -0.00043 -0.00352
Co6 -0.00136 0.00050 0.00234
Co7 -0.00496 0.01178 0.01194
Co8 0.00016 0.00150 -0.00908
Co9 -0.00197 -0.00181 0.00352
Co10 -0.00828 0.01015 0.01777
Co11 0.00145 0.00068 -0.00149
Co12 -0.00113 -0.01403 -0.00130
Pb1 0.00623 -0.01592 0.00809

Co3 moved by 0.00755 0.01296 0.00029
O1 0.00431 0.02923 0.01380
O2 -0.00520 -0.00239 -0.00565
O3 0.00040 0.00204 0.00089
O4 0.06113 0.05554 -0.04837
O5 0.00200 0.00103 -0.00027
O6 -0.00046 0.00017 0.00124
O7 0.00622 0.01790 -0.00838
O8 -0.00075 0.00005 -0.00002
O9 0.00039 -0.00088 0.00023
O10 -0.00018 -0.00137 -0.00095
O11 0.06238 0.05545 -0.05222
O12 0.00080 -0.00058 -0.00081
O13 0.00273 0.03018 0.01446
O14 -0.00123 -0.00168 0.00025
O15 -0.00042 0.00216 0.00141
O16 0.00549 0.01840 -0.00723
O17 0.00242 0.00243 -0.00060
O18 -0.00490 0.00149 -0.00047
O19 -0.00764 -0.00075 0.00397
Co1 -0.00083 0.00096 -0.00025
Co2 -0.02967 0.02408 -0.01125
Co3 -0.15526 -0.21948 0.09096
Co4 0.00054 -0.00059 0.00004
Co5 0.03841 -0.01097 0.00869
Co6 -0.00009 -0.00039 0.00076
Co7 -0.00543 -0.01465 -0.00126
Co8 -0.00152 -0.00141 0.00126
Co9 0.00008 0.00073 0.00068
Co10 -0.00463 -0.02077 -0.00762
Co11 0.00391 0.00023 -0.00165
Co12 0.01069 0.01679 0.00004
Pb1 0.01633 0.01700 0.00805

Co3 moved by -0.00755 -0.01296 -0.00029
O1 -0.00263 -0.02889 -0.00947
O2 0.00154 0.00054 -0.00138
O3 0.00025 0.00167 -0.00075
O4 -0.06588 -0.06178 0.05514
O5 0.00074 0.00194 -0.00065
O6 0.00030 0.00059 -0.00063
O7 -0.00510 -0.01731 0.00728
O8 0.00044 -0.00029 -0.00043
O9 0.00035 -0.00134 0.00246
O10 0.00074 -0.00021 -0.00173
O11 -0.05926 -0.05375 0.04495
O12 -0.00041 -0.00146 -0.00048
O13 -0.00356 -0.02962 -0.01868
O14 0.00082 -0.00071 0.00078
O15 -0.00099 -0.00142 -0.00111
O16 -0.00452 -0.01873 0.00892
O17 -0.00007 -0.00026 0.00166
O18 -0.00608 0.00035 -0.00096
O19 0.00227 0.00474 -0.00795
Co1 0.00181 0.00119 0.00294
Co2 0.03124 -0.02272 0.01076
Co3 0.15190 0.22079 -0.09106
Co4 0.00225 -0.00203 0.00214
Co5 -0.03633 0.01018 -0.00787
Co6 -0.00222 0.00060 0.00082
Co7 0.00483 0.01565 -0.00192
Co8 0.00087 0.00164 -0.00033
Co9 -0.00154 -0.00264 0.00115
Co10 -0.00088 0.01581 0.00618
Co11 0.00214 0.00068 -0.00168
Co12 -0.01066 -0.01749 -0.00079
Pb1 -0.00234 -0.01572 0.00242

Co3 moved by 0.00042 0.00034 0.01499
O1 0.00111 0.01640 0.02459
O2 -0.00168 0.00168 -0.00054
O3 0.00025 0.00157 -0.00160
O4 -0.05447 -0.04295 0.06115
O5 0.00176 0.00298 -0.00244
O6 -0.00016 0.00044 -0.00005
O7 0.02922 -0.01734 0.04899
O8 0.00147 -0.00144 -0.00367
O9 -0.00011 -0.00178 0.00031
O10 0.00030 -0.00048 -0.00400
O11 -0.04755 -0.02925 0.05601
O12 -0.00005 -0.00080 -0.00184
O13 -0.00008 0.02032 0.02420
O14 0.00101 -0.00355 0.00195
O15 -0.00002 0.00067 -0.00325
O16 0.02319 -0.02146 0.05048
O17 0.00075 0.00064 -0.00276
O18 -0.00531 0.00119 -0.00303
O19 -0.00280 0.00141 -0.00272
Co1 0.00241 0.00103 0.00481
Co2 -0.00912 -0.00056 -0.02738
Co3 0.07761 0.05515 -0.29594
Co4 0.00126 -0.00272 0.00576
Co5 0.00102 0.00834 -0.02124
Co6 -0.00082 -0.00140 0.00382
Co7 -0.01725 0.01074 0.02116
Co8 0.00396 -0.00208 0.00838
Co9 -0.00296 -0.00021 0.00472
Co10 -0.02306 0.00404 0.02747
Co11 0.00369 0.00009 0.00032
Co12 0.00319 -0.00315 0.00707
Pb1 0.01326 0.00243 0.01903

Co3 moved by -0.00042 -0.00034 -0.01499
O1 0.00081 -0.01614 -0.02094
O2 -0.00193 -0.00368 -0.00655
O3 0.00032 0.00208 0.00173
O4 0.05131 0.03640 -0.05779
O5 0.00101 -0.00013 0.00162
O6 0.00000 0.00034 0.00061
O7 -0.03081 0.01993 -0.05106
O8 -0.00177 0.00127 0.00334
O9 0.00085 -0.00028 0.00244
O10 0.00024 -0.00115 0.00134
O11 0.04970 0.03133 -0.06101
O12 0.00042 -0.00125 0.00064
O13 -0.00077 -0.01996 -0.02781
O14 -0.00146 0.00125 -0.00085
O15 -0.00134 -0.00007 0.00353
O16 -0.01930 0.01896 -0.04710
O17 0.00158 0.00147 0.00379
O18 -0.00566 0.00060 0.00149
O19 -0.00243 0.00271 -0.00129
Co1 -0.00156 0.00120 -0.00222
Co2 0.01045 0.00197 0.02686
Co3 -0.08159 -0.05401 0.29591
Co4 0.00159 0.00018 -0.00351
Co5 0.00108 -0.00904 0.02210
Co6 -0.00149 0.00164 -0.00228
Co7 0.01709 -0.00992 -0.02464
Co8 -0.00479 0.00236 -0.00758
Co9 0.00161 -0.00169 -0.00301
Co10 0.01687 -0.00861 -0.02809
Co11 0.00240 0.00083 -0.00356
Co12 -0.00309 0.00259 -0.00752
Pb1 0.00070 -0.00123 -0.00884

Co4 moved by 0.01500 0.00010 0.00027
O1 0.00513 -0.00154 0.00088
O2 -0.00608 -0.00056 -0.00419
O3 0.08036 0.05301 0.04495
O4 0.00106 -0.00312 -0.00452
O5 0.01037 0.00157 0.00426
O6 -0.00170 0.00065 -0.00008
O7 -0.00060 0.00076 -0.00002
O8 0.00195 0.00505 -0.00459
O9 0.00526 -0.00162 0.00072
O10 -0.00598 -0.00087 -0.00158
O11 -0.00065 0.00016 -0.00122
O12 0.00391 -0.00466 0.00379
O13 -0.00087 0.00052 -0.00015
O14 -0.00039 -0.00106 0.00060
O15 0.05372 -0.02652 -0.03578
O16 0.00171 0.00014 0.00102
O17 0.00966 0.00204 0.00777
O18 0.02884 -0.02002 0.03080
O19 -0.00260 -0.00971 -0.00286
Co1 -0.00341 -0.01948 -0.00329
Co2 0.00049 0.00151 0.00014
Co3 -0.00310 -0.00028 0.00017
Co4 -0.23209 -0.00854 -0.05878
Co5 0.00104 -0.00067 0.00079
Co6 0.04682 -0.00117 0.00619
Co7 0.00501 0.00080 -0.00171
Co8 -0.00468 -0.00019 0.00024
Co9 -0.00295 0.02390 0.00687
Co10 -0.01680 0.00876 0.01609
Co11 0.00979 -0.01278 -0.00176
Co12 0.00165 -0.00040 0.00042
Pb1 0.01515 0.01426 -0.00544

Co4 moved by -0.01500 -0.00010 -0.00027
O1 -0.00309 0.00029 0.00201
O2 0.00246 -0.00133 -0.00282
O3 -0.07514 -0.04552 -0.04081
O4 -0.00127 -0.00070 0.00654
O5 -0.00740 0.00156 -0.00469
O6 0.00154 0.00016 0.00048
O7 0.00180 0.00005 -0.00107
O8 -0.00214 -0.00518 0.00417
O9 -0.00451 -0.00049 0.00176
O10 0.00650 -0.00078 -0.00106
O11 -0.00029 -0.00006 -0.00204
O12 -0.00342 0.00267 -0.00483
O13 -0.00018 0.00180 -0.00253
O14 -0.00010 -0.00129 0.00047
O15 -0.05919 0.02956 0.03926
O16 -0.00066 -0.00078 0.00058
O17 -0.00636 -0.00011 -0.00750
O18 -0.04013 0.02272 -0.03328
O19 -0.00284 0.01359 -0.00097
Co1 0.00349 0.02228 0.00594
Co2 0.00095 0.00001 -0.00061
Co3 -0.00093 0.00045 0.00028
Co4 0.23316 -0.00176 0.05453
Co5 0.00111 -0.00015 0.00013
Co6 -0.04900 0.00095 -0.00365
Co7 -0.00558 0.00039 -0.00138
Co8 0.00398 0.00029 0.00059
Co9 0.00228 -0.02507 -0.00498
Co10 0.01123 -0.01402 -0.01763
Co11 -0.00363 0.01337 -0.00156
Co12 -0.00161 -0.00018 -0.00085
Pb1 -0.00103 -0.01278 0.01525

Co4 moved by 0.00755 0.01296 0.00029
O1 0.00003 -0.00149 0.00455
O2 -0.00074 0.00274 0.00269
O3 0.06777 0.03648 0.04195
O4 -0.00005 0.00028 0.00484
O5 0.00806 0.07413 -0.01805
O6 0.00009 -0.00320 -0.00179
O7 0.00193 0.00184 -0.00049
O8 0.00354 0.00892 0.00077
O9 0.00296 -0.00173 -0.00565
O10 -0.00369 -0.00692 -0.00229
O11 -0.00075 -0.00059 -0.00225
O12 -0.00091 0.00117 0.00525
O13 -0.00114 0.00010 -0.00052
O14 0.00014 -0.00384 -0.00042
O15 0.01068 -0.00521 -0.00333
O16 -0.00173 -0.00148 0.00226
O17 0.00419 0.01517 0.00374
O18 0.00019 0.01535 -0.00029
O19 -0.00490 -0.00486 -0.00597
Co1 -0.03945 0.02326 -0.01593
Co2 0.00060 0.00199 -0.00200
Co3 -0.00150 -0.00007 -0.00101
Co4 -0.12041 -0.18721 -0.00417
Co5 0.00143 -0.00177 -0.00100
Co6 0.02765 -0.01738 0.01096
Co7 0.00359 0.00643 -0.00252
Co8 -0.00299 -0.00496 -0.00043
Co9 0.03715 0.04972 -0.00425
Co10 -0.00395 -0.01673 0.00234
Co11 0.00271 0.01414 -0.00255
Co12 0.00033 0.00148 0.00031
Pb1 0.00918 0.00418 -0.00501

Co4 moved by -0.00755 -0.01296 -0.00029
O1 0.00202 0.00031 -0.00172
O2 -0.00292 -0.00469 -0.00982
O3 -0.06497 -0.03411 -0.03954
O4 -0.00019 -0.00413 -0.00277
O5 -0.00598 -0.08257 0.02463
O6 -0.00006 0.00422 0.00233
O7 -0.00063 -0.00097 -0.00060
O8 -0.00377 -0.00879 -0.00146
O9 -0.00185 -0.00013 0.00757
O10 0.00394 0.00514 -0.00050
O11 -0.00021 0.00058 -0.00112
O12 0.00127 -0.00278 -0.00600
O13 0.00007 0.00218 -0.00212
O14 -0.00068 0.00143 0.00144
O15 -0.01118 0.00498 0.00229
O16 0.00268 0.00079 -0.00064
O17 -0.00210 -0.01302 -0.00230
O18 -0.01174 -0.01497 -0.00026
O19 -0.00050 0.00897 0.00253
Co1 0.03925 -0.02115 0.01852
Co2 0.00084 -0.00047 0.00155
Co3 -0.00255 0.00023 0.00149
Co4 0.11902 0.19707 -0.00393
Co5 0.00076 0.00100 0.00194
Co6 -0.02855 0.01668 -0.00846
Co7 -0.00386 -0.00499 -0.00052
Co8 0.00208 0.00483 0.00131
Co9 -0.03662 -0.04936 0.00656
Co10 -0.00161 0.01190 -0.00412
Co11 0.00324 -0.01327 -0.00072
Co12 -0.00026 -0.00197 -0.00069
Pb1 0.00508 -0.00301 0.01489

Co4 moved by 0.00042 0.00034 0.01499
O1 -0.00227 0.00200 -0.01532
O2 -0.00089 -0.00990 -0.02417
O3 0.06131 0.03855 0.04104
O4 0.00083 -0.00300 -0.01022
O5 0.00152 -0.05578 0.03783
O6 -0.00008 0.00165 0.00742
O7 -0.00647 -0.00433 -0.00031
O8 -0.00241 0.00161 -0.00346
O9 0.00079 -0.00494 -0.00025
O10 -0.00009 -0.00202 -0.00263
O11 0.00196 -0.00087 -0.00314
O12 0.00233 0.00075 -0.00500
O13 0.00087 0.00314 -0.00275
O14 -0.00092 0.00673 0.00486
O15 -0.03532 0.02402 0.02988
O16 0.01119 0.00448 -0.00422
O17 0.00657 0.00756 0.01331
O18 0.01918 -0.02960 0.05527
O19 -0.00178 -0.00577 -0.00698
Co1 0.01522 0.00250 0.01972
Co2 0.00175 -0.00539 0.00696
Co3 -0.00666 0.00151 0.00491
Co4 -0.05609 0.02825 -0.28376
Co5 -0.00037 0.00286 0.00598
Co6 0.00039 -0.01124 0.01471
Co7 -0.00264 0.00136 0.00018
Co8 -0.00097 0.00093 0.01043
Co9 -0.01491 0.00163 0.01936
Co10 0.00929 0.02159 0.07313
Co11 -0.00104 -0.00652 -0.01715
Co12 0.00157 -0.00158 0.00150
Pb1 -0.00187 -0.01023 0.03263

Co4 moved by -0.00042 -0.00034 -0.01499
O1 0.00429 -0.00337 0.01851
O2 -0.00256 0.00797 0.01736
O3 -0.05807 -0.03311 -0.04099
O4 -0.00115 -0.00095 0.01243
O5 0.00116 0.05620 -0.03858
O6 -0.00009 -0.00093 -0.00673
O7 0.00786 0.00524 -0.00085
O8 0.00211 -0.00183 0.00289
O9 -0.00003 0.00276 0.00286
O10 0.00063 0.00046 -0.00032
O11 -0.00287 0.00101 -0.00027
O12 -0.00192 -0.00274 0.00372
O13 -0.00195 -0.00069 -0.00009
O14 0.00032 -0.00923 -0.00402
O15 0.03166 -0.02213 -0.02880
O16 -0.01041 -0.00530 0.00605
O17 -0.00273 -0.00593 -0.01386
O18 -0.03315 0.03526 -0.06090
O19 -0.00356 0.01003 0.00313
Co1 -0.01442 -0.00042 -0.01687
Co2 -0.00026 0.00697 -0.00746
Co3 0.00270 -0.00131 -0.00447
Co4 0.06018 -0.03385 0.29218
Co5 0.00261 -0.00360 -0.00509
Co6 -0.00262 0.01141 -0.01293
Co7 0.00208 -0.00035 -0.00307
Co8 0.00032 -0.00070 -0.00932
Co9 0.01351 -0.00347 -0.01748
Co10 -0.01538 -0.02747 -0.07653
Co11 0.00705 0.00741 0.01375
Co12 -0.00160 0.00095 -0.00169
Pb1 0.01629 0.01166 -0.02283

Co5 moved by 0.01500 0.00010 0.00027
O1 0.00087 -0.00046 0.00366
O2 0.02264 0.01314 0.00809
O3 0.00075 0.00249 -0.00005
O4 0.02816 -0.01385 0.01183
O5 0.00141 0.00085 -0.00009
O6 0.00016 0.00025 0.00150
O7 0.07073 0.03234 -0.03883
O8 -0.00123 0.00044 -0.00192
O9 0.00085 -0.00202 0.00128
O10 0.00116 -0.00049 -0.00516
O11 0.02540 -0.00984 0.01209
O12 0.00053 -0.00068 -0.00115
O13 -0.00362 0.00196 -0.00321
O14 0.02277 -0.00615 -0.00218
O15 -0.00123 0.00048 -0.00091
O16 0.06915 0.02882 -0.03688
O17 0.00014 0.00059 0.00178
O18 -0.00451 0.00080 0.00134
O19 0.00008 0.00263 -0.00177
Co1 0.00120 0.00101 0.00377
Co2 0.00672 0.03296 0.00704
Co3 0.06460 0.00459 -0.00217
Co4 0.00136 -0.00090 -0.00035
Co5 -0.31014 -0.08563 0.01764
Co6 -0.00147 -0.00027 0.00239
Co7 0.00182 0.00868 0.01350
Co8 0.00024 0.00072 -0.00594
Co9 -0.00147 -0.00169 0.00260
Co10 -0.00459 0.00578 0.01146
Co11 0.00233 0.00024 -0.00438
Co12 -0.00211 -0.00904 0.00104
Pb1 0.00727 -0.00779 0.00373

Co5 moved by -0.01500 -0.00010 -0.00027
O1 0.00120 -0.00097 -0.00079
O2 -0.02690 -0.01438 -0.01442
O3 -0.00013 0.00124 0.00023
O4 -0.02610 0.00921 -0.00785
O5 0.00133 0.00192 -0.00071
O6 -0.00031 0.00050 -0.00083
O7 -0.06617 -0.02854 0.03441
O8 0.00090 -0.00065 0.00143
O9 -0.00016 -0.00008 0.00142
O10 -0.00059 -0.00113 0.00243
O11 -0.02786 0.01077 -0.01728
O12 -0.00012 -0.00136 -0.00002
O13 0.00247 0.00057 0.00053
O14 -0.02390 0.00351 0.00286
O15 -0.00022 0.00023 0.00129
O16 -0.07214 -0.03256 0.04218
O17 0.00218 0.00149 -0.00071
O18 -0.00632 0.00107 -0.00259
O19 -0.00540 0.00125 -0.00232
Co1 -0.00033 0.00120 -0.00112
Co2 -0.00518 -0.03159 -0.00758
Co3 -0.06901 -0.00436 0.00251
Co4 0.00143 -0.00153 0.00235
Co5 0.31328 0.08489 -0.01736
Co6 -0.00086 0.00048 -0.00082
Co7 -0.00203 -0.00779 -0.01668
Co8 -0.00086 -0.00053 0.00673
Co9 0.00009 -0.00023 -0.00084
Co10 -0.00130 -0.01066 -0.01287
Co11 0.00370 0.00063 0.00108
Co12 0.00197 0.00853 -0.00140
Pb1 0.00733 0.00880 0.00649

Co5 moved by 0.00755 0.01296 0.00029
O1 0.00170 -0.00370 0.00473
O2 0.01545 0.05308 0.03798
O3 -0.00012 0.00236 -0.00118
O4 0.01046 0.00068 0.00571
O5 0.00127 0.00269 -0.00232
O6 -0.00015 -0.00001 0.00004
O7 0.06161 0.04620 -0.03238
O8 -0.00208 0.00093 -0.00092
O9 0.00041 -0.00128 0.00117
O10 0.00183 -0.00120 -0.00517
O11 0.01068 0.00465 0.00318
O12 0.00059 -0.00125 -0.00067
O13 -0.00377 0.00058 -0.00308
O14 0.01202 0.04555 0.03339
O15 0.00015 0.00032 -0.00126
O16 0.05560 0.04228 -0.03023
O17 0.00172 0.00193 0.00111
O18 -0.00751 0.00007 -0.00235
O19 -0.00183 0.00358 -0.00005
Co1 0.00099 0.00224 0.00467
Co2 0.03465 0.05843 0.00010
Co3 0.03153 -0.00822 0.00650
Co4 0.00111 -0.00235 0.00323
Co5 -0.22650 -0.25328 -0.04367
Co6 -0.00236 -0.00091 0.00325
Co7 0.01071 -0.00262 0.01217
Co8 0.00068 -0.00028 -0.00714
Co9 -0.00125 -0.00139 0.00305
Co10 0.00686 -0.00415 0.00782
Co11 0.00297 0.00007 -0.00325
Co12 -0.01075 0.00670 0.00079
Pb1 -0.00668 0.00827 0.00455

Co5 moved by -0.00755 -0.01296 -0.00029
O1 0.00040 0.00246 -0.00198
O2 -0.01915 -0.05242 -0.04187
O3 0.00067 0.00131 0.00138
O4 -0.01080 -0.00447 -0.00361
O5 0.00149 0.00009 0.00158
O6 -0.00003 0.00082 0.00059
O7 -0.05600 -0.04317 0.02809
O8 0.00177 -0.00109 0.00047
O9 0.00030 -0.00081 0.00157
O10 -0.00132 -0.00040 0.00262
O11 -0.01126 -0.00445 -0.00662
O12 -0.00017 -0.00071 -0.00043
O13 0.00263 0.00176 0.00033
O14 -0.01287 -0.05083 -0.03516
O15 -0.00160 0.00028 0.00163
O16 -0.05880 -0.04507 0.03458
O17 0.00066 0.00018 -0.00008
O18 -0.00345 0.00171 0.00095
O19 -0.00361 0.00030 -0.00387
Co1 -0.00011 -0.00004 -0.00211
Co2 -0.03343 -0.05721 -0.00052
Co3 -0.03574 0.00849 -0.00618
Co4 0.00168 -0.00005 -0.00116
Co5 0.22903 0.25288 0.04501
Co6 0.00010 0.00111 -0.00173
Co7 -0.01136 0.00389 -0.01548
Co8 -0.00130 0.00049 0.00791
Co9 -0.00011 -0.00053 -0.00140
Co10 -0.01250 -0.00107 -0.00933
Co11 0.00312 0.00081 0.00005
Co12 0.01087 -0.00749 -0.00123
Pb1 0.02088 -0.00681 0.00571

Co5 moved by 0.00042 0.00034 0.01499
O1 0.00346 -0.00150 0.00627
O2 -0.00291 0.04242 0.04555
O3 0.00009 0.00194 -0.00213
O4 0.01038 -0.01191 0.01821
O5 0.00109 0.00349 -0.00344
O6 -0.00032 0.00023 -0.00078
O7 -0.01849 -0.00605 0.04518
O8 -0.00090 0.00028 -0.00211
O9 0.00109 -0.00046 0.00073
O10 0.00075 -0.00046 -0.00320
O11 0.01058 -0.00756 0.02015
O12 -0.00113 -0.00208 -0.00348
O13 -0.00140 -0.00041 0.00019
O14 -0.00146 0.04563 0.05598
O15 0.00007 -0.00003 -0.00224
O16 -0.04231 -0.01980 0.05400
O17 0.00185 0.00165 -0.00096
O18 -0.00739 0.00095 -0.00404
O19 -0.00346 0.00323 -0.00267
Co1 0.00260 0.00224 0.00558
Co2 0.01230 0.00196 -0.02510
Co3 0.00421 0.00749 -0.02154
Co4 0.00160 -0.00325 0.00663
Co5 0.01375 -0.06658 -0.26952
Co6 -0.00241 -0.00171 0.00389
Co7 0.01608 0.00850 0.02146
Co8 -0.00347 -0.00199 0.00773
Co9 -0.00277 -0.00093 0.00412
Co10 0.01587 0.00323 0.02067
Co11 0.00188 -0.00054 0.00131
Co12 -0.00562 -0.00047 0.00676
Pb1 -0.00362 0.00246 0.01653

Co5 moved by -0.00042 -0.00034 -0.01499
O1 -0.00142 0.00019 -0.00343
O2 -0.00115 -0.04104 -0.05010
O3 0.00061 0.00173 0.00232
O4 -0.00951 0.00748 -0.01563
O5 0.00167 -0.00058 0.00263
O6 0.00017 0.00054 0.00150
O7 0.02200 0.00788 -0.04775
O8 0.00065 -0.00062 0.00158
O9 -0.00037 -0.00164 0.00198
O10 -0.00019 -0.00108 0.00047
O11 -0.01313 0.00866 -0.02461
O12 0.00157 0.00007 0.00227
O13 0.00027 0.00280 -0.00303
O14 0.00124 -0.05215 -0.05785
O15 -0.00147 0.00079 0.00258
O16 0.04066 0.01791 -0.05176
O17 0.00043 0.00046 0.00208
O18 -0.00356 0.00083 0.00268
O19 -0.00204 0.00077 -0.00124
Co1 -0.00166 -0.00009 -0.00296
Co2 -0.01093 -0.00059 0.02476
Co3 -0.00829 -0.00719 0.02208
Co4 0.00117 0.00075 -0.00461
Co5 -0.01058 0.06649 0.27216
Co6 0.00010 0.00193 -0.00236
Co7 -0.01730 -0.00763 -0.02498
Co8 0.00300 0.00233 -0.00686
Co9 0.00132 -0.00096 -0.00235
Co10 -0.02080 -0.00836 -0.02175
Co11 0.00415 0.00143 -0.00463
Co12 0.00573 -0.00028 -0.00714
Pb1 0.01767 -0.00085 -0.00629

Co6 moved by 0.01500 0.00010 0.00027
O1 0.00021 -0.00152 0.00229
O2 -0.00097 -0.00113 -0.00367
O3 0.05028 -0.01695 0.03788
O4 0.00022 -0.00060 0.00346
O5 0.00460 -0.00040 0.00164
O6 0.00892 0.00071 0.00178
O7 0.00053 0.00045 -0.00019
O8 0.02966 0.00447 -0.01142
O9 -0.00450 -0.00067 0.00217
O10 0.01039 -0.00155 0.00008
O11 -0.00017 -0.00043 -0.00214
O12 0.03453 -0.01432 0.02498
O13 0.00178 0.00313 -0.00329
O14 0.00113 -0.00137 0.00199
O15 0.08034 0.02553 -0.04529
O16 -0.00057 -0.00040 0.00064
O17 0.00022 -0.00025 -0.00230
O18 -0.00588 -0.00008 0.00007
O19 -0.00089 0.00580 -0.00454
Co1 0.00518 0.06927 0.02005
Co2 0.00268 0.00073 -0.00003
Co3 -0.00184 0.00122 0.00056
Co4 0.04941 0.00345 0.00072
Co5 0.00086 -0.00163 -0.00073
Co6 -0.27875 -0.00134 -0.00924
Co7 -0.01816 0.00150 -0.00284
Co8 0.01652 -0.00096 0.00095
Co9 0.00803 -0.06926 -0.01850
Co10 -0.00330 -0.00357 -0.00135
Co11 0.00341 0.00074 -0.00078
Co12 -0.00053 -0.00031 -0.00171
Pb1 0.00668 -0.00033 0.00852

Co6 moved by -0.01500 -0.00010 -0.00027
O1 0.00182 0.00029 0.00057
O2 -0.00268 -0.00067 -0.00322
O3 -0.05366 0.02333 -0.04156
O4 -0.00045 -0.00314 -0.00134
O5 -0.00173 0.00327 -0.00246
O6 -0.00917 -0.00002 -0.00031
O7 0.00069 0.00037 -0.00089
O8 -0.03183 -0.00603 0.01257
O9 0.00519 -0.00165 0.00010
O10 -0.00970 -0.00122 -0.00316
O11 -0.00077 0.00053 -0.00112
O12 -0.03231 0.01095 -0.02464
O13 -0.00293 -0.00093 0.00074
O14 -0.00152 -0.00106 -0.00085
O15 -0.07500 -0.02134 0.04163
O16 0.00156 -0.00024 0.00097
O17 0.00211 0.00241 0.00353
O18 -0.00516 0.00188 -0.00111
O19 -0.00450 -0.00194 0.00072
Co1 -0.00414 -0.06600 -0.01689
Co2 -0.00123 0.00085 -0.00048
Co3 -0.00217 -0.00103 -0.00014
Co4 -0.04664 -0.00588 0.00035
Co5 0.00131 0.00075 0.00158
Co6 0.27379 -0.00242 0.01421
Co7 0.01743 -0.00036 -0.00005
Co8 -0.01705 0.00098 0.00039
Co9 -0.00967 0.06830 0.02084
Co10 -0.00223 -0.00169 -0.00042
Co11 0.00272 0.00016 -0.00253
Co12 0.00049 -0.00020 0.00129
Pb1 0.00742 0.00170 0.00144

Co6 moved by 0.00755 0.01296 0.00029
O1 0.00004 -0.00117 0.00245
O2 -0.00116 -0.00213 -0.00386
O3 0.00178 0.02194 0.00514
O4 0.00040 -0.00033 0.00361
O5 0.00147 0.00177 -0.00281
O6 0.00467 0.02973 0.02151
O7 -0.00070 0.00056 0.00182
O8 0.01966 0.01290 -0.00594
O9 -0.00104 -0.00401 0.00305
O10 0.00220 0.04417 0.02579
O11 0.00007 -0.00109 -0.00255
O12 0.00849 0.00441 0.00785
O13 0.00042 0.00171 -0.00197
O14 0.00094 -0.00077 0.00266
O15 0.07096 0.04090 -0.03450
O16 0.00150 0.00042 0.00050
O17 -0.00198 0.00268 -0.00040
O18 -0.00469 -0.00179 0.00127
O19 -0.00003 0.00342 -0.00400
Co1 0.05048 0.09974 0.00561
Co2 0.00164 0.00115 -0.00166
Co3 -0.00226 0.00038 -0.00086
Co4 0.02531 -0.01502 -0.00820
Co5 0.00068 -0.00180 -0.00163
Co6 -0.14012 -0.27209 -0.00713
Co7 -0.00931 0.01134 -0.01805
Co8 0.00853 -0.00766 0.00279
Co9 -0.04621 0.03170 -0.01467
Co10 -0.00275 -0.00407 -0.00232
Co11 0.00474 0.00354 0.00963
Co12 -0.00018 -0.00075 0.01143
Pb1 0.00645 0.00013 0.00516

Co6 moved by -0.00755 -0.01296 -0.00029
O1 0.00199 -0.00009 0.00042
O2 -0.00246 0.00026 -0.00308
O3 -0.00141 -0.01801 -0.00493
O4 -0.00064 -0.00344 -0.00152
O5 0.00179 0.00115 0.00198
O6 -0.00491 -0.03243 -0.02349
O7 0.00196 0.00025 -0.00293
O8 -0.02204 -0.01432 0.00719
O9 0.00158 0.00184 -0.00054
O10 -0.00216 -0.04241 -0.02540
O11 -0.00099 0.00129 -0.00074
O12 -0.00825 -0.00621 -0.00924
O13 -0.00152 0.00056 -0.00069
O14 -0.00135 -0.00168 -0.00162
O15 -0.06622 -0.03829 0.03137
O16 -0.00049 -0.00107 0.00110
O17 0.00427 -0.00058 0.00156
O18 -0.00633 0.00360 -0.00238
O19 -0.00535 0.00055 0.00009
Co1 -0.04955 -0.09670 -0.00282
Co2 -0.00021 0.00037 0.00121
Co3 -0.00177 -0.00019 0.00131
Co4 -0.02182 0.01276 0.01006
Co5 0.00146 0.00099 0.00255
Co6 0.13379 0.27083 0.00975
Co7 0.00888 -0.01025 0.01508
Co8 -0.00924 0.00784 -0.00182
Co9 0.04459 -0.03416 0.01649
Co10 -0.00283 -0.00120 0.00066
Co11 0.00136 -0.00273 -0.01307
Co12 0.00024 0.00020 -0.01176
Pb1 0.00763 0.00124 0.00495

Co6 moved by 0.00042 0.00034 0.01499
O1 0.00020 -0.00039 -0.00151
O2 -0.00202 0.00095 -0.00446
O3 0.04319 -0.01029 0.04928
O4 0.00007 -0.00213 -0.00142
O5 0.00168 -0.00169 0.00783
O6 -0.00015 0.02205 0.04709
O7 0.00221 0.00080 -0.00373
O8 -0.01779 0.00269 0.02214
O9 -0.00077 -0.00227 0.00660
O10 -0.00025 0.01884 0.05275
O11 0.00099 0.00341 -0.00536
O12 0.02346 -0.00197 0.03194
O13 -0.00149 0.00202 -0.00486
O14 -0.00046 -0.00439 -0.00345
O15 -0.04132 -0.00551 0.03567
O16 -0.00190 -0.00257 0.00222
O17 -0.00080 0.00166 -0.00379
O18 -0.00529 0.00001 -0.00311
O19 -0.00119 0.00211 -0.00544
Co1 0.01783 -0.00322 -0.04553
Co2 0.00207 -0.00071 0.00333
Co3 -0.00365 0.00098 0.00328
Co4 0.00725 0.00667 0.01429
Co5 0.00262 0.00144 0.00343
Co6 -0.01626 -0.00749 -0.21478
Co7 0.00028 -0.02031 0.02521
Co8 0.00032 0.00624 0.00604
Co9 -0.01569 -0.01303 -0.05332
Co10 -0.00351 -0.00096 0.00485
Co11 0.00312 0.00386 0.00781
Co12 -0.00092 0.00410 0.01356
Pb1 0.00817 -0.00096 0.01316

Co6 moved by -0.00042 -0.00034 -0.01499
O1 0.00182 -0.00087 0.00436
O2 -0.00162 -0.00274 -0.00245
O3 -0.04495 0.01530 -0.05031
O4 -0.00031 -0.00165 0.00352
O5 0.00113 0.00462 -0.00876
O6 0.00002 -0.02367 -0.04764
O7 -0.00094 0.00007 0.00261
O8 0.01596 -0.00368 -0.02171
O9 0.00148 0.00004 -0.00394
O10 0.00069 -0.01766 -0.05374
O11 -0.00190 -0.00319 0.00198
O12 -0.02105 -0.00111 -0.03176
O13 0.00044 0.00024 0.00222
O14 -0.00005 0.00190 0.00454
O15 0.04097 0.00661 -0.03534
O16 0.00281 0.00186 -0.00058
O17 0.00322 0.00048 0.00496
O18 -0.00573 0.00182 0.00174
O19 -0.00420 0.00180 0.00155
Co1 -0.01689 0.00538 0.04813
Co2 -0.00059 0.00225 -0.00376
Co3 -0.00038 -0.00078 -0.00281
Co4 -0.00463 -0.00918 -0.01218
Co5 -0.00043 -0.00229 -0.00251
Co6 0.01481 0.00772 0.21407
Co7 -0.00087 0.02103 -0.02798
Co8 -0.00090 -0.00605 -0.00506
Co9 0.01437 0.01126 0.05525
Co10 -0.00208 -0.00418 -0.00650
Co11 0.00293 -0.00317 -0.01130
Co12 0.00090 -0.00451 -0.01371
Pb1 0.00597 0.00233 -0.00318

Co7 moved by 0.01500 0.00010 0.00027
O1 0.00227 -0.00038 -0.00159
O2 -0.00240 0.00205 0.00234
O3 -0.00353 0.00411 -0.00371
O4 -0.00100 -0.00056 0.00104
O5 -0.00250 0.00025 -0.00019
O6 0.00233 0.00033 0.00142
O7 -0.00291 0.00063 -0.00121
O8 0.06914 -0.02868 0.01977
O9 0.02330 -0.00934 -0.00803
O10 -0.00258 -0.00081 -0.00295
O11 0.02305 -0.00220 -0.00618
O12 0.07063 0.02216 -0.02775
O13 0.06382 0.02111 -0.02565
O14 0.07030 -0.03420 0.02656
O15 -0.00349 -0.00052 0.00542
O16 0.00238 0.00058 0.00246
O17 0.00035 0.00067 0.00113
O18 -0.00471 0.00067 0.00104
O19 -0.00276 0.00238 -0.00191
Co1 0.00486 0.01844 0.02548
Co2 -0.01260 0.00220 -0.00153
Co3 0.00271 -0.00830 -0.01631
Co4 0.00684 0.00010 -0.00154
Co5 0.00293 0.01121 0.01741
Co6 -0.01896 -0.00047 0.00234
Co7 -0.34777 0.01742 0.00912
Co8 0.02270 0.00072 0.00141
Co9 0.00633 -0.01432 -0.02010
Co10 -0.00417 -0.00278 -0.00210
Co11 0.00308 0.00036 -0.00292
Co12 0.02306 -0.00245 0.00221
Pb1 0.00930 -0.00046 0.00427

Co7 moved by -0.01500 -0.00010 -0.00027
O1 -0.00010 -0.00095 0.00445
O2 -0.00118 -0.00389 -0.00936
O3 0.00397 -0.00037 0.00392
O4 0.00070 -0.00316 0.00105
O5 0.00514 0.00243 -0.00056
O6 -0.00252 0.00056 -0.00070
O7 0.00404 0.00003 -0.00012
O8 -0.07316 0.03133 -0.02439
O9 -0.02310 0.00748 0.01121
O10 0.00316 -0.00083 0.00048
O11 -0.02390 0.00231 0.00276
O12 -0.06637 -0.02156 0.02316
O13 -0.06820 -0.02143 0.02617
O14 -0.06642 0.02948 -0.02136
O15 0.00176 0.00110 -0.00498
O16 -0.00120 -0.00118 -0.00095
O17 0.00200 0.00146 -0.00003
O18 -0.00629 0.00111 -0.00242
O19 -0.00261 0.00148 -0.00201
Co1 -0.00385 -0.01618 -0.02299
Co2 0.01392 -0.00066 0.00116
Co3 -0.00668 0.00853 0.01698
Co4 -0.00391 -0.00255 0.00352
Co5 -0.00081 -0.01193 -0.01628
Co6 0.01666 0.00040 -0.00059
Co7 0.34641 -0.01664 -0.01271
Co8 -0.02322 -0.00020 -0.00086
Co9 -0.00764 0.01239 0.02141
Co10 -0.00135 -0.00230 0.00052
Co11 0.00298 0.00053 -0.00040
Co12 -0.02297 0.00143 -0.00222
Pb1 0.00473 0.00177 0.00587

Co7 moved by 0.00755 0.01296 0.00029
O1 0.00291 -0.00017 -0.00134
O2 -0.00182 -0.00216 -0.00440
O3 -0.00253 0.00168 -0.00392
O4 0.00092 -0.00067 0.00510
O5 -0.00028 -0.00078 0.00554
O6 0.00051 0.00204 -0.00064
O7 -0.00110 -0.00363 -0.00097
O8 0.01168 0.02042 -0.00128
O9 0.00902 0.07719 0.02798
O10 -0.00040 -0.00235 -0.00145
O11 0.00905 0.07508 0.02248
O12 0.06013 0.05286 -0.03328
O13 0.04461 0.04171 -0.02515
O14 0.00559 0.02064 -0.00049
O15 -0.00178 -0.00146 -0.00007
O16 0.00145 0.00349 0.00113
O17 0.00070 0.00105 0.00059
O18 -0.00579 0.00044 -0.00037
O19 -0.00263 0.00204 -0.00219
Co1 0.01440 -0.00235 0.02222
Co2 -0.00801 0.00995 -0.01758
Co3 -0.00960 -0.01358 0.00150
Co4 0.00422 0.00505 0.00035
Co5 0.00919 -0.00203 0.01615
Co6 -0.00905 0.01011 -0.01629
Co7 -0.15810 -0.31266 0.00354
Co8 0.01149 0.02074 0.00132
Co9 -0.00678 -0.01963 -0.00275
Co10 -0.00224 -0.00302 -0.00128
Co11 0.00323 0.00048 -0.00100
Co12 0.01412 0.01908 0.00082
Pb1 0.00688 0.00038 0.00548

Co7 moved by -0.00755 -0.01296 -0.00029
O1 -0.00083 -0.00117 0.00414
O2 -0.00177 0.00027 -0.00262
O3 0.00299 0.00213 0.00420
O4 -0.00130 -0.00315 -0.00293
O5 0.00285 0.00342 -0.00624
O6 -0.00059 -0.00121 0.00136
O7 0.00222 0.00433 -0.00035
O8 -0.01178 -0.02060 0.00080
O9 -0.00794 -0.08441 -0.02940
O10 0.00092 0.00063 -0.00107
O11 -0.01056 -0.07078 -0.02235
O12 -0.05556 -0.05266 0.02801
O13 -0.04952 -0.04216 0.02583
O14 -0.00606 -0.02251 0.00138
O15 0.00019 0.00209 0.00042
O16 -0.00043 -0.00400 0.00035
O17 0.00165 0.00108 0.00050
O18 -0.00521 0.00134 -0.00102
O19 -0.00277 0.00180 -0.00168
Co1 -0.01356 0.00479 -0.01975
Co2 0.00947 -0.00853 0.01738
Co3 0.00561 0.01387 -0.00097
Co4 -0.00139 -0.00744 0.00164
Co5 -0.00703 0.00111 -0.01511
Co6 0.00680 -0.01013 0.01785
Co7 0.15761 0.31506 -0.00539
Co8 -0.01174 -0.02079 -0.00080
Co9 0.00548 0.01785 0.00437
Co10 -0.00328 -0.00212 -0.00032
Co11 0.00286 0.00040 -0.00231
Co12 -0.01450 -0.01959 -0.00082
Pb1 0.00718 0.00103 0.00467

Co7 moved by 0.00042 0.00034 0.01499
O1 0.00181 0.00060 0.00223
O2 -0.00373 0.00494 0.00193
O3 0.00115 0.00387 -0.00142
O4 0.00058 -0.00256 0.00214
O5 0.00174 0.00232 -0.00351
O6 -0.00078 -0.00063 -0.00256
O7 0.00508 0.00317 0.00187
O8 0.02800 -0.02235 0.05872
O9 -0.00685 0.04477 0.07177
O10 0.00157 0.00018 -0.00339
O11 -0.00892 0.04269 0.06323
O12 -0.03081 -0.02210 0.05829
O13 -0.03279 -0.02384 0.05545
O14 0.04016 -0.02868 0.06493
O15 -0.00171 0.00199 -0.00131
O16 -0.00603 -0.00427 0.00097
O17 0.00101 0.00075 0.00085
O18 -0.00445 0.00083 0.00052
O19 -0.00314 0.00197 -0.00237
Co1 0.01930 0.01134 0.03631
Co2 -0.00173 -0.01367 0.02093
Co3 -0.01636 0.00781 0.02336
Co4 0.00138 -0.00219 0.00252
Co5 0.01616 0.00682 0.02401
Co6 -0.00342 -0.01814 0.02715
Co7 0.01017 -0.00283 -0.49882
Co8 0.00180 0.00252 -0.01672
Co9 -0.01828 0.00473 0.02902
Co10 -0.00410 -0.00152 -0.00191
Co11 0.00290 0.00049 -0.00166
Co12 0.00052 0.00119 -0.01741
Pb1 0.00975 -0.00024 0.00459

Co7 moved by -0.00042 -0.00034 -0.01499
O1 0.00020 -0.00192 0.00065
O2 0.00010 -0.00672 -0.00877
O3 -0.00048 -0.00017 0.00160
O4 -0.00080 -0.00124 -0.00001
O5 0.00102 0.00042 0.00276
O6 0.00058 0.00140 0.00350
O7 -0.00366 -0.00225 -0.00334
O8 -0.03158 0.02416 -0.06228
O9 0.00801 -0.05149 -0.07245
O10 -0.00098 -0.00175 0.00075
O11 0.00750 -0.03844 -0.06341
O12 0.03401 0.02190 -0.06188
O13 0.02912 0.02447 -0.05634
O14 -0.03703 0.02425 -0.06100
O15 0.00028 -0.00119 0.00171
O16 0.00683 0.00348 0.00066
O17 0.00129 0.00136 0.00030
O18 -0.00647 0.00099 -0.00181
O19 -0.00223 0.00196 -0.00153
Co1 -0.01892 -0.00937 -0.03440
Co2 0.00303 0.01470 -0.02088
Co3 0.01201 -0.00735 -0.02241
Co4 0.00144 -0.00023 -0.00071
Co5 -0.01353 -0.00736 -0.02258
Co6 0.00110 0.01877 -0.02610
Co7 -0.01123 0.00422 0.49667
Co8 -0.00247 -0.00238 0.01791
Co9 0.01735 -0.00678 -0.02789
Co10 -0.00150 -0.00362 0.00027
Co11 0.00315 0.00038 -0.00181
Co12 -0.00051 -0.00185 0.01710
Pb1 0.00441 0.00160 0.00545

Co8 moved by 0.01500 0.00010 0.00027
O1 0.00134 -0.00015 0.00155
O2 -0.00171 -0.00088 -0.00351
O3 0.00504 -0.00115 0.00274
O4 -0.00025 -0.00182 0.00107
O5 0.00795 0.00107 -0.00039
O6 -0.00309 0.00059 0.00094
O7 0.01046 0.00061 -0.00227
O8 0.07071 -0.03625 -0.02233
O9 0.00284 0.00168 -0.00063
O10 -0.00331 -0.00058 -0.00194
O11 -0.00548 0.00092 -0.00259
O12 0.06493 0.03426 0.01986
O13 -0.00208 0.00298 0.00023
O14 -0.00176 -0.00385 -0.00045
O15 0.00271 0.00348 -0.00192
O16 0.00067 -0.00037 0.00096
O17 0.00126 0.00109 0.00073
O18 -0.00556 0.00109 -0.00042
O19 -0.00290 0.00172 -0.00144
Co1 -0.00184 -0.01326 -0.00768
Co2 -0.00067 0.00055 -0.00063
Co3 -0.00244 -0.00116 0.00481
Co4 -0.00293 -0.00174 0.00076
Co5 0.00156 0.00036 -0.00267
Co6 0.01569 0.00056 0.00084
Co7 0.02265 0.00052 -0.00044
Co8 -0.18702 -0.00060 0.00278
Co9 -0.00356 0.01193 0.00991
Co10 -0.00268 -0.00300 -0.00116
Co11 0.00306 0.00042 -0.00218
Co12 0.00927 -0.00016 0.00058
Pb1 0.00713 0.00113 0.00467

Co8 moved by -0.01500 -0.00010 -0.00027
O1 0.00063 -0.00110 0.00124
O2 -0.00190 -0.00114 -0.00358
O3 -0.00449 0.00480 -0.00257
O4 0.00001 -0.00197 0.00093
O5 -0.00522 0.00176 -0.00038
O6 0.00296 0.00025 -0.00030
O7 -0.00931 0.00032 0.00056
O8 -0.06550 0.03252 0.01952
O9 -0.00217 -0.00460 0.00390
O10 0.00383 -0.00119 -0.00061
O11 0.00455 -0.00075 -0.00076
O12 -0.06987 -0.03989 -0.02367
O13 0.00098 -0.00065 -0.00286
O14 0.00133 0.00162 0.00162
O15 -0.00420 -0.00289 0.00230
O16 0.00048 -0.00021 0.00056
O17 0.00107 0.00108 0.00031
O18 -0.00542 0.00072 -0.00104
O19 -0.00244 0.00220 -0.00255
Co1 0.00280 0.01536 0.01011
Co2 0.00215 0.00090 0.00012
Co3 -0.00165 0.00133 -0.00429
Co4 0.00574 -0.00071 0.00138
Co5 0.00058 -0.00118 0.00362
Co6 -0.01793 -0.00039 0.00031
Co7 -0.02328 0.00012 -0.00283
Co8 0.18632 0.00922 0.00372
Co9 0.00214 -0.01387 -0.00838
Co10 -0.00288 -0.00215 -0.00028
Co11 0.00299 0.00047 -0.00108
Co12 -0.00923 -0.00022 -0.00088
Pb1 0.00692 0.00021 0.00557

Co8 moved by 0.00755 0.01296 0.00029
O1 0.00133 -0.00044 0.00157
O2 -0.00175 -0.00104 -0.00385
O3 0.00199 0.00342 0.00194
O4 -0.00006 -0.00149 0.00096
O5 0.00435 0.00271 -0.00456
O6 -0.00087 -0.00156 0.00115
O7 0.00620 0.00920 -0.00189
O8 0.00246 0.00205 -0.00072
O9 0.00568 0.09065 -0.02527
O10 -0.00213 -0.00526 -0.00173
O11 -0.00271 -0.00056 -0.00372
O12 0.06248 0.03567 0.01978
O13 -0.00001 -0.00154 -0.00088
O14 -0.00245 -0.00582 0.00108
O15 0.00282 0.00511 0.00057
O16 0.00036 0.00022 0.00086
O17 0.00142 0.00123 0.00056
O18 -0.00563 0.00122 -0.00117
O19 -0.00285 0.00175 -0.00192
Co1 -0.01125 0.00595 -0.00568
Co2 0.00011 0.00072 0.00391
Co3 -0.00331 -0.00138 0.00071
Co4 -0.00096 -0.00622 0.00181
Co5 0.00181 -0.00074 -0.00289
Co6 0.00641 -0.00697 0.00638
Co7 0.01133 0.02132 0.00043
Co8 -0.09396 -0.17235 0.00538
Co9 0.00769 0.01708 0.00476
Co10 -0.00245 -0.00255 -0.00063
Co11 0.00277 0.00043 -0.00218
Co12 0.00445 0.00832 -0.00001
Pb1 0.00673 0.00084 0.00502

Co8 moved by -0.00755 -0.01296 -0.00029
O1 0.00064 -0.00081 0.00125
O2 -0.00186 -0.00096 -0.00322
O3 -0.00141 0.00026 -0.00174
O4 -0.00018 -0.00229 0.00101
O5 -0.00174 0.00012 0.00380
O6 0.00078 0.00235 -0.00049
O7 -0.00494 -0.00845 0.00020
O8 -0.00336 -0.00200 0.00076
O9 -0.00523 -0.08569 0.02541
O10 0.00252 0.00370 -0.00085
O11 0.00180 0.00070 0.00055
O12 -0.06778 -0.04013 -0.02348
O13 -0.00105 0.00385 -0.00176
O14 0.00201 0.00353 -0.00011
O15 -0.00427 -0.00442 -0.00019
O16 0.00080 -0.00080 0.00067
O17 0.00090 0.00092 0.00050
O18 -0.00534 0.00058 -0.00026
O19 -0.00249 0.00216 -0.00207
Co1 0.01213 -0.00369 0.00815
Co2 0.00132 0.00075 -0.00434
Co3 -0.00078 0.00159 -0.00031
Co4 0.00374 0.00378 0.00031
Co5 0.00030 -0.00002 0.00387
Co6 -0.00876 0.00716 -0.00499
Co7 -0.01236 -0.01994 -0.00367
Co8 0.10034 0.16734 0.00124
Co9 -0.00904 -0.01895 -0.00350
Co10 -0.00310 -0.00259 -0.00082
Co11 0.00329 0.00047 -0.00111
Co12 -0.00419 -0.00906 -0.00026
Pb1 0.00731 0.00050 0.00519

Co8 moved by 0.00042 0.00034 0.01499
O1 0.00090 -0.00139 -0.00055
O2 -0.00217 0.00152 -0.00287
O3 0.00242 0.00349 -0.00232
O4 0.00134 -0.00133 0.00012
O5 0.00203 -0.00058 -0.00480
O6 -0.00034 -0.00002 0.00171
O7 0.00143 0.00181 0.06990
O8 -0.02369 0.01117 0.01886
O9 -0.00140 -0.02904 0.01999
O10 0.00066 -0.00083 -0.00218
O11 -0.00294 0.00233 -0.00174
O12 0.02838 0.01503 0.02048
O13 -0.00255 -0.00075 -0.00128
O14 0.00140 -0.00465 -0.00193
O15 -0.00337 0.00287 -0.00337
O16 -0.00301 -0.00430 0.00501
O17 0.00161 0.00113 -0.00027
O18 -0.00559 0.00115 -0.00170
O19 -0.00284 0.00160 -0.00301
Co1 -0.00235 -0.00097 0.00716
Co2 -0.00054 0.01218 0.00878
Co3 0.00735 -0.00469 0.00831
Co4 0.00091 -0.00245 0.01086
Co5 -0.00541 -0.00555 0.00808
Co6 -0.00058 0.00233 0.00645
Co7 0.00179 0.00183 -0.01891
Co8 -0.00304 0.00024 -0.15214
Co9 0.00246 -0.00091 0.00677
Co10 -0.00343 -0.00173 0.00141
Co11 0.00266 -0.00001 -0.00144
Co12 -0.00042 0.00011 -0.00222
Pb1 0.00835 0.00038 0.00654

Co8 moved by -0.00042 -0.00034 -0.01499
O1 0.00110 0.00007 0.00337
O2 -0.00144 -0.00341 -0.00412
O3 -0.00178 0.00018 0.00248
O4 -0.00164 -0.00247 0.00189
O5 0.00070 0.00363 0.00396
O6 0.00019 0.00077 -0.00108
O7 -0.00060 -0.00113 -0.06246
O8 0.02362 -0.01154 -0.01907
O9 0.00225 0.02701 -0.01686
O10 -0.00009 -0.00072 -0.00064
O11 0.00201 -0.00213 -0.00151
O12 -0.02872 -0.01748 -0.02158
O13 0.00143 0.00312 -0.00142
O14 -0.00187 0.00224 0.00293
O15 0.00208 -0.00216 0.00377
O16 0.00401 0.00360 -0.00341
O17 0.00069 0.00101 0.00136
O18 -0.00535 0.00064 0.00033
O19 -0.00251 0.00232 -0.00095
Co1 0.00340 0.00320 -0.00440
Co2 0.00201 -0.01044 -0.00884
Co3 -0.01117 0.00477 -0.00750
Co4 0.00185 -0.00007 -0.00897
Co5 0.00740 0.00470 -0.00685
Co6 -0.00180 -0.00222 -0.00482
Co7 -0.00240 -0.00078 0.01566
Co8 0.00322 0.00054 0.14361
Co9 -0.00405 -0.00099 -0.00489
Co10 -0.00213 -0.00342 -0.00292
Co11 0.00339 0.00092 -0.00189
Co12 0.00044 -0.00074 0.00171
Pb1 0.00575 0.00097 0.00359

Co9 moved by 0.01500 0.00010 0.00027
O1 0.00085 -0.00025 0.00358
O2 -0.00182 -0.00032 -0.00123
O3 0.01373 -0.00579 0.00998
O4 -0.00001 -0.00155 0.00195
O5 0.05208 0.01320 -0.01695
O6 0.04374 -0.01301 0.02598
O7 0.00006 -0.00024 0.00163
O8 -0.00494 -0.00015 0.00124
O9 0.02689 0.00643 -0.00893
O10 0.04450 -0.02166 0.02481
O11 -0.00100 0.00259 0.00047
O12 0.01021 0.00517 0.00286
O13 -0.00053 0.00104 -0.00058
O14 -0.00155 -0.00079 0.00020
O15 0.00247 -0.00222 -0.00348
O16 0.00175 -0.00036 0.00107
O17 -0.00414 0.00086 0.00174
O18 -0.00249 -0.00582 0.00700
O19 -0.00022 0.00248 -0.00136
Co1 0.09794 0.00132 0.00256
Co2 0.00033 0.00112 -0.00203
Co3 -0.00076 0.00037 -0.00205
Co4 -0.00064 0.04448 -0.01400
Co5 0.00036 -0.00055 -0.00151
Co6 0.00718 -0.05721 -0.01427
Co7 0.00661 -0.01024 -0.01877
Co8 -0.00310 0.01139 0.00362
Co9 -0.29787 0.03166 -0.02476
Co10 -0.00230 -0.00571 -0.00601
Co11 0.00709 0.00383 0.01266
Co12 -0.00081 -0.00120 0.01237
Pb1 0.00641 0.00107 0.00195

Co9 moved by -0.01500 -0.00010 -0.00027
O1 0.00117 -0.00099 -0.00072
O2 -0.00178 -0.00166 -0.00581
O3 -0.01302 0.00850 -0.00937
O4 -0.00024 -0.00221 0.00016
O5 -0.04646 -0.00868 0.01417
O6 -0.04768 0.01564 -0.02869
O7 0.00107 0.00100 -0.00268
O8 0.00447 -0.00014 -0.00168
O9 -0.02802 -0.00945 0.01340
O10 -0.04136 0.01728 -0.02435
O11 0.00005 -0.00239 -0.00368
O12 -0.00984 -0.00677 -0.00381
O13 -0.00058 0.00119 -0.00200
O14 0.00118 -0.00152 0.00099
O15 -0.00334 0.00303 0.00365
O16 -0.00056 -0.00017 0.00048
O17 0.00637 0.00113 -0.00069
O18 -0.00861 0.00751 -0.00836
O19 -0.00516 0.00147 -0.00250
Co1 -0.09680 0.00045 0.00020
Co2 0.00108 0.00041 0.00152
Co3 -0.00327 -0.00018 0.00247
Co4 0.00415 -0.04486 0.01571
Co5 0.00174 -0.00029 0.00237
Co6 -0.01023 0.05752 0.01587
Co7 -0.00708 0.01167 0.01560
Co8 0.00232 -0.01140 -0.00276
Co9 0.29607 -0.03463 0.02651
Co10 -0.00317 0.00050 0.00434
Co11 -0.00096 -0.00294 -0.01607
Co12 0.00089 0.00069 -0.01276
Pb1 0.00759 0.00027 0.00824

Co9 moved by 0.00755 0.01296 0.00029
O1 0.00105 -0.00055 0.00251
O2 -0.00183 -0.00040 -0.00278
O3 0.00920 0.06722 0.05167
O4 0.00004 -0.00229 0.00088
O5 0.04509 0.02625 -0.02173
O6 0.01063 0.00751 0.00001
O7 -0.00004 -0.00024 -0.00030
O8 -0.00246 -0.00450 0.00138
O9 0.01894 0.01841 -0.00985
O10 0.00660 0.00692 -0.00237
O11 -0.00078 0.00329 0.00088
O12 0.00993 0.03263 0.01807
O13 0.00101 0.00295 -0.00231
O14 -0.00037 -0.00069 0.00087
O15 0.00556 -0.00255 -0.00371
O16 0.00079 -0.00052 0.00069
O17 -0.00194 -0.00219 0.00010
O18 -0.00455 -0.00329 0.00325
O19 -0.00147 0.00392 -0.00181
Co1 0.05043 -0.01763 0.01416
Co2 0.00166 0.00034 0.00005
Co3 -0.00069 0.00148 -0.00032
Co4 0.02123 0.05901 -0.00603
Co5 0.00009 -0.00055 -0.00051
Co6 -0.05621 0.03854 -0.01738
Co7 -0.00850 -0.01686 -0.00438
Co8 0.00934 0.01729 0.00174
Co9 -0.12116 -0.22873 -0.02723
Co10 -0.00270 -0.00376 -0.00278
Co11 0.00591 -0.00063 0.00100
Co12 -0.00127 -0.00093 -0.00054
Pb1 0.00647 0.00051 0.00648

Co9 moved by -0.00755 -0.01296 -0.00029
O1 0.00095 -0.00068 0.00031
O2 -0.00178 -0.00158 -0.00428
O3 -0.00831 -0.06947 -0.05550
O4 -0.00029 -0.00146 0.00121
O5 -0.03839 -0.02132 0.01837
O6 -0.01061 -0.00657 0.00133
O7 0.00117 0.00097 -0.00072
O8 0.00202 0.00452 -0.00198
O9 -0.02006 -0.02131 0.01395
O10 -0.00687 -0.00844 -0.00056
O11 -0.00016 -0.00310 -0.00402
O12 -0.00977 -0.03217 -0.01756
O13 -0.00211 -0.00075 -0.00024
O14 -0.00007 -0.00158 0.00033
O15 -0.00675 0.00289 0.00383
O16 0.00039 -0.00003 0.00085
O17 0.00421 0.00430 0.00100
O18 -0.00651 0.00491 -0.00457
O19 -0.00385 0.00000 -0.00208
Co1 -0.04930 0.01968 -0.01118
Co2 -0.00025 0.00119 -0.00055
Co3 -0.00332 -0.00128 0.00069
Co4 -0.01807 -0.06016 0.00705
Co5 0.00200 -0.00029 0.00136
Co6 0.05430 -0.03886 0.01948
Co7 0.00801 0.01812 0.00128
Co8 -0.01019 -0.01716 -0.00052
Co9 0.11733 0.22830 0.03188
Co10 -0.00282 -0.00146 0.00114
Co11 0.00025 0.00154 -0.00411
Co12 0.00133 0.00036 -0.00007
Pb1 0.00757 0.00083 0.00363

Co9 moved by 0.00042 0.00034 0.01499
O1 -0.00009 -0.00098 -0.00248
O2 -0.00197 0.00029 -0.00591
O3 0.01670 0.05563 0.05439
O4 0.00058 -0.00176 -0.00176
O5 -0.01307 -0.01757 0.02867
O6 0.02341 -0.01449 0.05293
O7 0.00127 0.00137 -0.00403
O8 -0.00273 -0.00039 0.00671
O9 -0.01390 -0.01752 0.02766
O10 0.02387 -0.01235 0.05348
O11 0.00189 0.00030 -0.00568
O12 0.00778 0.02001 0.02885
O13 -0.00144 0.00351 -0.00653
O14 0.00208 -0.00494 -0.00358
O15 -0.00133 0.00385 0.00874
O16 -0.00187 -0.00255 0.00219
O17 0.00174 0.00206 -0.00375
O18 -0.00744 0.00086 -0.00685
O19 -0.00077 0.00216 -0.00898
Co1 0.00684 0.01415 -0.04209
Co2 0.00308 -0.00090 0.00415
Co3 -0.00467 0.00137 0.00410
Co4 0.00750 -0.00900 0.01905
Co5 0.00270 0.00110 0.00353
Co6 -0.02113 -0.00578 -0.05351
Co7 -0.02188 0.00763 0.02718
Co8 0.00896 0.00022 0.00615
Co9 -0.02902 -0.02221 -0.22701
Co10 -0.00413 -0.00065 0.00728
Co11 0.00784 -0.00091 0.00913
Co12 0.00158 -0.00315 0.01321
Pb1 0.00764 0.00059 0.01450

Co9 moved by -0.00042 -0.00034 -0.01499
O1 0.00215 -0.00029 0.00534
O2 -0.00168 -0.00205 -0.00096
O3 -0.01632 -0.05515 -0.05538
O4 -0.00082 -0.00200 0.00394
O5 0.01689 0.02081 -0.02980
O6 -0.02589 0.01640 -0.05364
O7 0.00002 -0.00055 0.00290
O8 0.00237 0.00033 -0.00738
O9 0.01289 0.01429 -0.02379
O10 -0.02080 0.00918 -0.05457
O11 -0.00285 -0.00017 0.00240
O12 -0.00749 -0.01969 -0.02849
O13 0.00029 -0.00123 0.00393
O14 -0.00250 0.00242 0.00456
O15 -0.00014 -0.00327 -0.00843
O16 0.00278 0.00188 -0.00054
O17 0.00060 0.00007 0.00487
O18 -0.00354 0.00097 0.00550
O19 -0.00467 0.00170 0.00524
Co1 -0.00591 -0.01194 0.04499
Co2 -0.00163 0.00246 -0.00460
Co3 0.00066 -0.00115 -0.00363
Co4 -0.00469 0.00662 -0.01719
Co5 -0.00051 -0.00194 -0.00265
Co6 0.01880 0.00583 0.05509
Co7 0.02091 -0.00641 -0.02988
Co8 -0.00954 0.00011 -0.00518
Co9 0.02890 0.02221 0.22664
Co10 -0.00139 -0.00442 -0.00901
Co11 -0.00199 0.00184 -0.01267
Co12 -0.00142 0.00239 -0.01338
Pb1 0.00651 0.00070 -0.00453

Co10 moved by 0.01500 0.00010 0.00027
O1 0.03696 0.01884 -0.01605
O2 0.02517 -0.01299 0.00435
O3 0.00156 -0.00030 -0.00068
O4 0.01060 0.00623 0.00361
O5 0.00227 0.00130 -0.00070
O6 -0.00170 0.00180 -0.00109
O7 0.00183 0.00067 0.00007
O8 -0.00003 -0.00022 0.00071
O9 0.00043 -0.00103 0.00180
O10 0.00029 -0.00086 -0.00015
O11 -0.00090 0.00018 -0.00296
O12 0.00003 -0.00086 -0.00014
O13 0.00065 0.00114 -0.00218
O14 0.00139 0.00035 0.00563
O15 0.00012 0.00019 -0.00021
O16 -0.00063 -0.00058 0.00041
O17 0.01693 -0.00725 0.01026
O18 0.01128 -0.01930 -0.00531
O19 0.01439 -0.01034 -0.00736
Co1 0.00028 0.00098 0.00081
Co2 -0.01340 -0.00002 0.00067
Co3 0.00350 -0.00527 -0.01932
Co4 -0.01272 0.00519 0.01519
Co5 -0.00068 0.01156 0.01892
Co6 -0.00163 0.00047 0.00018
Co7 -0.00175 0.00198 -0.00290
Co8 -0.00023 0.00045 -0.00022
Co9 -0.00035 -0.00111 -0.00032
Co10 -0.16810 -0.00884 -0.00541
Co11 0.02174 -0.00502 -0.00267
Co12 0.00072 -0.00168 -0.00131
Pb1 0.05200 0.02427 0.00613

Co10 moved by -0.01500 -0.00010 -0.00027
O1 -0.03369 -0.01892 0.01739
O2 -0.03138 0.01237 -0.01363
O3 -0.00098 0.00401 0.00077
O4 -0.01095 -0.00934 -0.00123
O5 0.00048 0.00159 -0.00021
O6 0.00155 -0.00102 0.00161
O7 -0.00070 0.00010 -0.00110
O8 -0.00024 0.00001 -0.00111
O9 0.00031 -0.00105 0.00098
O10 0.00025 -0.00076 -0.00252
O11 0.00001 -0.00008 -0.00031
O12 0.00034 -0.00116 -0.00102
O13 -0.00169 0.00121 -0.00054
O14 -0.00192 -0.00266 -0.00455
O15 -0.00156 0.00045 0.00058
O16 0.00181 0.00012 0.00132
O17 -0.01098 0.00946 -0.00744
O18 -0.02190 0.02063 0.00326
O19 -0.01990 0.01458 0.00355
Co1 0.00062 0.00117 0.00183
Co2 0.01488 0.00150 -0.00118
Co3 -0.00765 0.00523 0.01962
Co4 0.01511 -0.00768 -0.01295
Co5 0.00292 -0.01246 -0.01823
Co6 -0.00060 -0.00023 0.00140
Co7 0.00115 -0.00088 -0.00027
Co8 -0.00041 -0.00025 0.00103
Co9 -0.00102 -0.00081 0.00209
Co10 0.16010 0.00018 0.00623
Co11 -0.01581 0.00563 -0.00029
Co12 -0.00068 0.00107 0.00088
Pb1 -0.03747 -0.02205 0.00380

Co10 moved by 0.00755 0.01296 0.00029
O1 0.03280 0.03007 -0.02048
O2 -0.00350 0.00889 -0.00592
O3 -0.00040 -0.00063 -0.00164
O4 0.00423 0.04805 0.02425
O5 0.00251 0.00881 -0.00518
O6 -0.00166 0.00089 -0.00068
O7 -0.00366 0.00345 0.00030
O8 -0.00027 -0.00026 -0.00005
O9 0.00071 -0.00112 0.00199
O10 0.00037 -0.00048 -0.00186
O11 0.00250 0.00177 -0.00193
O12 0.00002 -0.00148 -0.00134
O13 0.00169 0.00166 -0.00321
O14 -0.00093 -0.00084 0.00203
O15 0.00232 -0.00014 -0.00484
O16 0.00516 -0.00428 0.00166
O17 0.00983 0.00725 0.00368
O18 -0.01812 0.05649 0.03034
O19 0.00887 0.01718 -0.01623
Co1 0.00292 0.00166 0.00378
Co2 -0.01092 0.00766 -0.01526
Co3 -0.01031 -0.01448 -0.00336
Co4 0.00397 -0.01864 0.03045
Co5 0.00724 0.00003 0.01487
Co6 -0.00222 -0.00065 0.00196
Co7 -0.00130 0.00087 -0.00132
Co8 -0.00069 0.00058 0.00085
Co9 -0.00340 -0.00061 0.00218
Co10 -0.08773 -0.21775 -0.04291
Co11 0.02180 0.00813 -0.00410
Co12 0.00089 -0.00142 -0.00022
Pb1 0.03730 0.05929 0.01193

Co10 moved by -0.00755 -0.01296 -0.00029
O1 -0.02826 -0.02948 0.02043
O2 0.00055 -0.01140 -0.00122
O3 0.00110 0.00431 0.00159
O4 -0.00455 -0.05413 -0.02398
O5 0.00016 -0.00558 0.00399
O6 0.00158 -0.00017 0.00113
O7 0.00473 -0.00265 -0.00135
O8 -0.00001 -0.00009 -0.00043
O9 0.00009 -0.00103 0.00085
O10 0.00019 -0.00106 -0.00083
O11 -0.00324 -0.00155 -0.00144
O12 0.00035 -0.00061 0.00008
O13 -0.00277 0.00075 0.00050
O14 0.00042 -0.00143 -0.00096
O15 -0.00373 0.00094 0.00524
O16 -0.00385 0.00355 0.00011
O17 -0.00702 -0.00542 -0.00276
O18 0.00601 -0.05313 -0.03018
O19 -0.01629 -0.01678 0.01443
Co1 -0.00185 0.00038 -0.00101
Co2 0.01230 -0.00611 0.01458
Co3 0.00636 0.01463 0.00367
Co4 -0.00142 0.01581 -0.02785
Co5 -0.00521 -0.00071 -0.01412
Co6 -0.00005 0.00092 -0.00035
Co7 0.00067 0.00018 -0.00181
Co8 0.00003 -0.00031 -0.00001
Co9 0.00184 -0.00129 -0.00020
Co10 0.08101 0.21684 0.04291
Co11 -0.01616 -0.00715 0.00115
Co12 -0.00084 0.00073 -0.00017
Pb1 -0.02212 -0.05900 -0.00223

Co10 moved by 0.00042 0.00034 0.01499
O1 -0.01920 -0.02188 0.03931
O2 0.01265 -0.01689 0.02613
O3 -0.00254 -0.00016 -0.00893
O4 -0.00062 0.03152 0.03345
O5 0.00065 0.01402 -0.01518
O6 -0.00027 0.00006 -0.00937
O7 -0.00583 -0.00157 0.00066
O8 0.00071 -0.00025 -0.00073
O9 0.00097 -0.00112 0.00222
O10 -0.00028 -0.00084 -0.00261
O11 -0.00056 -0.00205 -0.00096
O12 0.00031 -0.00195 -0.00201
O13 0.00327 0.00270 -0.00099
O14 -0.00200 0.00546 0.00293
O15 0.00338 -0.00191 -0.00974
O16 0.00905 0.00277 0.00050
O17 0.01262 -0.00038 0.03021
O18 -0.01662 0.05177 0.03723
O19 -0.01168 -0.00590 0.02199
Co1 0.00537 0.00147 0.00953
Co2 0.00333 -0.01371 0.01812
Co3 -0.02098 0.00199 0.02786
Co4 0.01697 -0.00838 0.07718
Co5 0.01280 0.00232 0.02174
Co6 -0.00177 -0.00149 0.00662
Co7 -0.00160 0.00083 -0.00261
Co8 -0.00081 0.00044 0.00263
Co9 -0.00613 -0.00029 0.00922
Co10 -0.00886 -0.05349 -0.26727
Co11 0.00419 0.00810 0.00780
Co12 0.00106 -0.00067 0.00051
Pb1 0.01242 0.00947 -0.05571

Co10 moved by -0.00042 -0.00034 -0.01499
O1 0.02289 0.02228 -0.03790
O2 -0.01760 0.01581 -0.03413
O3 0.00308 0.00388 0.00903
O4 0.00068 -0.03826 -0.03339
O5 0.00209 -0.01110 0.01418
O6 0.00008 0.00072 0.00992
O7 0.00707 0.00234 -0.00175
O8 -0.00097 0.00005 0.00022
O9 -0.00028 -0.00094 0.00042
O10 0.00088 -0.00077 -0.00022
O11 -0.00020 0.00214 -0.00252
O12 0.00005 -0.00004 0.00080
O13 -0.00430 -0.00028 -0.00188
O14 0.00141 -0.00781 -0.00195
O15 -0.00474 0.00253 0.00992
O16 -0.00808 -0.00340 0.00134
O17 -0.00862 0.00255 -0.02844
O18 0.00495 -0.04630 -0.03680
O19 0.00598 0.00952 -0.02575
Co1 -0.00436 0.00073 -0.00670
Co2 -0.00185 0.01561 -0.01885
Co3 0.01733 -0.00202 -0.02786
Co4 -0.01384 0.00612 -0.07375
Co5 -0.01098 -0.00321 -0.02114
Co6 -0.00056 0.00161 -0.00490
Co7 0.00102 0.00030 -0.00045
Co8 0.00017 -0.00026 -0.00171
Co9 0.00463 -0.00165 -0.00732
Co10 0.00172 0.04505 0.26728
Co11 0.00181 -0.00714 -0.01102
Co12 -0.00105 0.00003 -0.00085
Pb1 0.00159 -0.00816 0.06590

Co11 moved by 0.01500 0.00010 0.00027
O1 -0.00031 0.00221 -0.00208
O2 -0.00143 -0.00150 -0.00530
O3 -0.00025 0.00417 0.00005
O4 -0.00286 -0.00649 0.00417
O5 -0.00345 -0.00037 0.00437
O6 0.01101 0.00364 0.01200
O7 0.00147 -0.00037 -0.00010
O8 0.00007 -0.00047 -0.00049
O9 0.00000 -0.00082 0.00084
O10 0.00169 -0.00131 -0.00079
O11 -0.00112 -0.00006 -0.00141
O12 -0.00043 -0.00038 -0.00025
O13 -0.00089 0.00119 -0.00128
O14 -0.00006 -0.00073 0.00079
O15 -0.00059 -0.00102 0.00053
O16 0.00326 0.00067 -0.00111
O17 0.03719 -0.02476 0.00779
O18 0.00051 0.00596 0.00047
O19 0.07021 0.00412 -0.01660
Co1 -0.00370 0.00042 -0.00588
Co2 0.00072 -0.00012 0.00002
Co3 -0.00044 0.00021 0.00085
Co4 0.00805 -0.00510 -0.00342
Co5 0.00034 -0.00007 -0.00061
Co6 -0.00080 0.00211 0.00098
Co7 -0.00031 0.00074 -0.00171
Co8 -0.00028 -0.00020 0.00005
Co9 0.00344 -0.00022 0.00593
Co10 0.01588 0.00869 -0.00008
Co11 -0.15130 0.02978 0.00222
Co12 0.00011 0.00004 -0.00042
Pb1 0.01427 -0.02004 0.00023

Co11 moved by -0.01500 -0.00010 -0.00027
O1 0.00230 -0.00348 0.00490
O2 -0.00213 -0.00054 -0.00181
O3 0.00093 -0.00050 0.00004
O4 0.00256 0.00260 -0.00212
O5 0.00622 0.00330 -0.00539
O6 -0.01141 -0.00291 -0.01198
O7 -0.00032 0.00117 -0.00095
O8 -0.00036 0.00019 0.00009
O9 0.00076 -0.00131 0.00199
O10 -0.00112 -0.00024 -0.00187
O11 0.00019 0.00018 -0.00183
O12 0.00081 -0.00166 -0.00094
O13 -0.00015 0.00117 -0.00141
O14 -0.00044 -0.00155 0.00029
O15 -0.00078 0.00172 -0.00020
O16 -0.00215 -0.00130 0.00259
O17 -0.03636 0.02938 -0.00736
O18 -0.01135 -0.00423 -0.00185
O19 -0.06761 -0.00025 0.01039
Co1 0.00473 0.00170 0.00851
Co2 0.00073 0.00163 -0.00047
Co3 -0.00359 0.00000 -0.00041
Co4 -0.00541 0.00299 0.00553
Co5 0.00178 -0.00072 0.00152
Co6 -0.00151 -0.00193 0.00053
Co7 -0.00033 0.00033 -0.00145
Co8 -0.00035 0.00043 0.00076
Co9 -0.00495 -0.00171 -0.00404
Co10 -0.02138 -0.01354 -0.00137
Co11 0.15068 -0.03124 -0.00158
Co12 -0.00008 -0.00068 -0.00002
Pb1 0.00009 0.02098 0.00965

Co11 moved by 0.00755 0.01296 0.00029
O1 0.00320 0.00001 -0.00100
O2 -0.00437 -0.00351 -0.00498
O3 0.00343 0.00133 0.00172
O4 -0.00145 -0.00535 0.00030
O5 -0.00075 0.00028 0.00213
O6 0.00704 0.01329 0.01958
O7 0.00010 0.00006 0.00010
O8 0.00015 -0.00085 -0.00047
O9 0.00018 -0.00044 0.00055
O10 0.00085 -0.00010 -0.00056
O11 -0.00056 0.00016 -0.00135
O12 -0.00018 -0.00098 -0.00073
O13 -0.00068 0.00090 -0.00093
O14 0.00007 -0.00048 0.00126
O15 -0.00138 -0.00122 0.00116
O16 0.00286 0.00277 -0.00023
O17 -0.00233 0.02467 -0.00554
O18 0.00685 0.03101 0.00507
O19 0.03016 0.00716 -0.00722
Co1 -0.00367 -0.00254 -0.00451
Co2 0.00112 0.00050 0.00074
Co3 -0.00144 0.00004 0.00026
Co4 -0.00638 0.01687 -0.00734
Co5 0.00052 -0.00052 -0.00089
Co6 -0.00082 0.00417 0.00398
Co7 -0.00039 0.00074 -0.00160
Co8 -0.00033 -0.00005 -0.00017
Co9 0.00445 -0.00338 0.00230
Co10 0.00185 0.01309 0.00611
Co11 -0.04554 -0.10628 -0.00685
Co12 0.00010 -0.00024 -0.00058
Pb1 0.00735 0.00885 -0.00058

Co11 moved by -0.00755 -0.01296 -0.00029
O1 -0.00126 -0.00129 0.00388
O2 0.00082 0.00153 -0.00206
O3 -0.00275 0.00229 -0.00164
O4 0.00119 0.00149 0.00166
O5 0.00345 0.00273 -0.00303
O6 -0.00723 -0.01262 -0.01904
O7 0.00105 0.00076 -0.00116
O8 -0.00045 0.00056 0.00007
O9 0.00059 -0.00169 0.00228
O10 -0.00028 -0.00142 -0.00211
O11 -0.00037 -0.00004 -0.00188
O12 0.00056 -0.00107 -0.00047
O13 -0.00035 0.00147 -0.00177
O14 -0.00058 -0.00181 -0.00020
O15 0.00005 0.00197 -0.00094
O16 -0.00175 -0.00341 0.00172
O17 0.00412 -0.02244 0.00655
O18 -0.01903 -0.03470 -0.00752
O19 -0.03415 -0.00355 0.00293
Co1 0.00466 0.00475 0.00712
Co2 0.00035 0.00101 -0.00122
Co3 -0.00262 0.00014 0.00022
Co4 0.00939 -0.01980 0.00976
Co5 0.00162 -0.00030 0.00181
Co6 -0.00155 -0.00402 -0.00236
Co7 -0.00026 0.00032 -0.00156
Co8 -0.00031 0.00029 0.00099
Co9 -0.00599 0.00153 -0.00051
Co10 -0.00737 -0.01852 -0.00763
Co11 0.05198 0.11364 0.00508
Co12 -0.00007 -0.00040 0.00015
Pb1 0.00654 -0.00740 0.01064

Co11 moved by 0.00042 0.00034 0.01499
O1 0.00011 -0.00146 -0.00187
O2 0.00047 -0.00556 -0.01138
O3 -0.00112 0.00282 0.00024
O4 -0.00098 -0.00178 -0.00034
O5 0.00304 -0.00278 0.00213
O6 0.01144 0.01988 0.09596
O7 -0.00362 -0.00283 0.00119
O8 0.00216 -0.00027 -0.00161
O9 0.00028 0.00013 -0.00049
O10 0.00025 -0.00243 -0.00138
O11 0.00090 -0.00033 -0.00178
O12 -0.00110 -0.00166 -0.00236
O13 0.00002 0.00144 -0.00223
O14 0.00016 0.00370 0.00407
O15 -0.00187 0.00137 -0.00006
O16 0.00583 0.00390 -0.01429
O17 0.00948 -0.00869 0.01247
O18 -0.00555 0.00284 0.01161
O19 -0.01471 0.00455 0.00308
Co1 -0.01468 -0.00522 0.01676
Co2 -0.00014 0.00020 0.00276
Co3 -0.00221 0.00020 0.00219
Co4 0.00146 -0.00161 -0.01494
Co5 -0.00168 -0.00071 0.00348
Co6 -0.00050 0.01294 0.01026
Co7 -0.00158 0.00202 -0.00143
Co8 -0.00086 -0.00020 0.00069
Co9 0.01380 -0.00661 0.01182
Co10 -0.00371 -0.00445 0.00902
Co11 0.00327 -0.00952 -0.14968
Co12 0.00128 -0.00060 -0.00087
Pb1 0.00038 0.00067 0.01675

Co11 moved by -0.00042 -0.00034 -0.01499
O1 0.00186 0.00017 0.00461
O2 -0.00410 0.00368 0.00434
O3 0.00182 0.00096 -0.00003
O4 0.00076 -0.00200 0.00229
O5 -0.00030 0.00556 -0.00288
O6 -0.01015 -0.01695 -0.08556
O7 0.00488 0.00372 -0.00235
O8 -0.00240 -0.00002 0.00106
O9 0.00050 -0.00220 0.00318
O10 0.00035 0.00090 -0.00158
O11 -0.00183 0.00042 -0.00154
O12 0.00143 -0.00046 0.00104
O13 -0.00103 0.00099 -0.00053
O14 -0.00074 -0.00608 -0.00313
O15 0.00037 -0.00054 0.00049
O16 -0.00481 -0.00466 0.01634
O17 -0.00713 0.01074 -0.01118
O18 -0.00534 -0.00097 -0.01298
O19 0.00913 -0.00068 -0.00677
Co1 0.01526 0.00721 -0.01367
Co2 0.00166 0.00122 -0.00317
Co3 -0.00191 0.00004 -0.00170
Co4 0.00130 -0.00079 0.01651
Co5 0.00390 -0.00001 -0.00253
Co6 -0.00176 -0.01246 -0.00839
Co7 0.00099 -0.00099 -0.00161
Co8 0.00023 0.00044 0.00023
Co9 -0.01497 0.00461 -0.00967
Co10 -0.00181 -0.00071 -0.01033
Co11 0.00137 0.00816 0.13506
Co12 -0.00128 -0.00005 0.00060
Pb1 0.01377 0.00070 -0.00638

Co12 moved by 0.01500 0.00010 0.00027
O1 0.00036 -0.00093 0.00377
O2 -0.00098 -0.00205 -0.00737
O3 -0.00150 0.00287 -0.00068
O4 0.00146 -0.00278 0.00091
O5 0.00036 0.00220 -0.00119
O6 0.00163 0.00036 -0.00059
O7 -0.00364 -0.00099 0.00008
O8 -0.00043 -0.00203 -0.00044
O9 -0.00406 -0.00027 0.00168
O10 0.00579 -0.00180 0.00029
O11 0.00348 0.00550 -0.00533
O12 0.00087 0.00087 0.00127
O13 0.07641 0.03796 0.03166
O14 0.07360 -0.03981 -0.02393
O15 -0.00172 -0.00189 0.00058
O16 -0.00002 0.00043 -0.00043
O17 0.00141 0.00126 -0.00031
O18 -0.00603 0.00095 -0.00167
O19 -0.00244 0.00208 -0.00254
Co1 0.00040 0.00260 -0.00199
Co2 0.01949 -0.00190 0.00302
Co3 -0.00084 0.01190 0.00325
Co4 0.00300 -0.00186 0.00264
Co5 -0.00086 -0.01156 -0.00470
Co6 -0.00171 0.00046 0.00016
Co7 0.02269 0.00412 -0.00210
Co8 0.00897 -0.00033 -0.00038
Co9 -0.00133 -0.00211 0.00260
Co10 -0.00214 -0.00198 0.00031
Co11 0.00309 0.00047 -0.00037
Co12 -0.20060 -0.00269 -0.00437
Pb1 0.00527 0.00089 0.00591

Co12 moved by -0.01500 -0.00010 -0.00027
O1 0.00168 -0.00038 -0.00098
O2 -0.00262 0.00013 0.00031
O3 0.00211 0.00087 0.00084
O4 -0.00172 -0.00099 0.00109
O5 0.00236 0.00077 0.00031
O6 -0.00177 0.00039 0.00125
O7 0.00483 0.00182 -0.00128
O8 0.00011 0.00174 0.00000
O9 0.00482 -0.00188 0.00132
O10 -0.00532 0.00000 -0.00151
O11 -0.00422 -0.00444 0.00154
O12 -0.00044 -0.00291 -0.00249
O13 -0.07129 -0.03206 -0.03127
O14 -0.07929 0.04160 0.02758
O15 0.00031 0.00266 -0.00023
O16 0.00112 -0.00107 0.00201
O17 0.00092 0.00089 0.00137
O18 -0.00496 0.00084 0.00021
O19 -0.00292 0.00180 -0.00143
Co1 0.00047 -0.00044 0.00451
Co2 -0.01802 0.00341 -0.00307
Co3 -0.00317 -0.01160 -0.00267
Co4 -0.00022 -0.00072 -0.00050
Co5 0.00295 0.01086 0.00577
Co6 -0.00059 -0.00019 0.00142
Co7 -0.02336 -0.00252 -0.00108
Co8 -0.00959 0.00031 0.00106
Co9 -0.00003 0.00020 -0.00094
Co10 -0.00339 -0.00312 -0.00178
Co11 0.00296 0.00042 -0.00291
Co12 0.19950 -0.00689 -0.00307
Pb1 0.00877 0.00044 0.00431

Co12 moved by 0.00755 0.01296 0.00029
O1 -0.00033 0.00010 0.00313
O2 -0.00106 0.00005 -0.00310
O3 -0.00030 0.00154 0.00011
O4 -0.00010 -0.00250 -0.00215
O5 0.00123 0.00103 0.00041
O6 0.00027 0.00140 0.00026
O7 -0.00083 -0.00251 -0.00101
O8 -0.00219 -0.00392 0.00007
O9 -0.00219 0.00012 0.00063
O10 0.00415 0.00347 -0.00316
O11 0.00433 0.08555 -0.03163
O12 0.00258 -0.00235 0.00011
O13 0.06959 0.03875 0.02653
O14 0.00041 0.00174 0.00247
O15 -0.00177 -0.00126 0.00037
O16 0.00068 -0.00197 -0.00018
O17 0.00111 0.00096 0.00009
O18 -0.00537 0.00078 -0.00054
O19 -0.00258 0.00205 -0.00166
Co1 0.00112 0.00103 -0.00236
Co2 0.00999 -0.00662 0.00529
Co3 0.01046 0.01623 -0.00105
Co4 0.00210 0.00021 0.00076
Co5 -0.00748 0.00545 -0.00216
Co6 -0.00154 -0.00004 0.00426
Co7 0.00965 0.02236 -0.00110
Co8 0.00422 0.00868 0.00013
Co9 -0.00168 -0.00177 -0.00043
Co10 -0.00363 -0.00265 -0.00045
Co11 0.00337 0.00036 -0.00125
Co12 -0.10130 -0.16738 0.00210
Pb1 0.00711 0.00106 0.00528

Co12 moved by -0.00755 -0.01296 -0.00029
O1 0.00233 -0.00140 -0.00035
O2 -0.00254 -0.00201 -0.00400
O3 0.00097 0.00210 0.00004
O4 -0.00019 -0.00132 0.00416
O5 0.00155 0.00190 -0.00126
O6 -0.00044 -0.00062 0.00039
O7 0.00203 0.00330 -0.00019
O8 0.00187 0.00369 -0.00027
O9 0.00291 -0.00228 0.00217
O10 -0.00377 -0.00506 0.00195
O11 -0.00512 -0.09267 0.03142
O12 -0.00218 0.00036 -0.00132
O13 -0.06500 -0.03451 -0.02679
O14 -0.00006 -0.00460 -0.00194
O15 0.00038 0.00195 -0.00004
O16 0.00040 0.00133 0.00174
O17 0.00123 0.00120 0.00094
O18 -0.00561 0.00102 -0.00091
O19 -0.00277 0.00185 -0.00231
Co1 -0.00023 0.00107 0.00486
Co2 -0.00844 0.00810 -0.00558
Co3 -0.01445 -0.01607 0.00190
Co4 0.00066 -0.00273 0.00139
Co5 0.00969 -0.00632 0.00323
Co6 -0.00072 0.00032 -0.00281
Co7 -0.00992 -0.02156 -0.00206
Co8 -0.00508 -0.00835 0.00055
Co9 0.00031 -0.00013 0.00221
Co10 -0.00192 -0.00250 -0.00098
Co11 0.00268 0.00053 -0.00202
Co12 0.09447 0.17303 -0.00933
Pb1 0.00695 0.00032 0.00495

Co12 moved by 0.00042 0.00034 0.01499
O1 0.00417 0.00048 0.00069
O2 -0.00427 0.00547 -0.00122
O3 -0.00136 0.00082 -0.00321
O4 -0.00099 -0.00535 -0.00077
O5 0.00201 0.00345 -0.00311
O6 0.00020 -0.00088 -0.00068
O7 0.00506 0.00315 -0.00353
O8 0.00031 -0.00096 -0.00201
O9 -0.00113 0.00022 -0.00080
O10 -0.00214 -0.00378 0.13014
O11 -0.00304 -0.02888 0.01763
O12 -0.00028 -0.00209 -0.00210
O13 0.02893 0.01428 0.02021
O14 -0.02628 0.00923 0.01657
O15 0.00184 -0.00029 -0.00188
O16 -0.00665 -0.00429 0.00320
O17 0.00103 0.00088 0.00039
O18 -0.00505 0.00068 -0.00050
O19 -0.00288 0.00220 -0.00189
Co1 -0.01286 -0.00583 0.01414
Co2 0.00288 0.00262 0.00646
Co3 -0.00065 0.00046 0.00752
Co4 0.00203 -0.00114 0.00260
Co5 0.00186 -0.00005 0.00721
Co6 -0.00303 0.01412 0.01398
Co7 0.00282 0.00100 -0.01878
Co8 0.00070 0.00009 -0.00146
Co9 0.01145 -0.00867 0.01378
Co10 -0.00390 -0.00195 -0.00003
Co11 0.00284 0.00015 -0.00242
Co12 -0.00260 0.00442 -0.21921
Pb1 0.00898 0.00039 0.00886

Co12 moved by -0.00042 -0.00034 -0.01499
O1 -0.00211 -0.00178 0.00213
O2 0.00064 -0.00736 -0.00582
O3 0.00211 0.00294 0.00348
O4 0.00075 0.00148 0.00274
O5 0.00067 -0.00054 0.00232
O6 -0.00038 0.00161 0.00155
O7 -0.00382 -0.00233 0.00245
O8 -0.00059 0.00066 0.00145
O9 0.00198 -0.00235 0.00354
O10 0.00315 0.00284 -0.14650
O11 0.00195 0.02878 -0.02121
O12 0.00062 0.00001 0.00080
O13 -0.02916 -0.01157 -0.02311
O14 0.02558 -0.01139 -0.01584
O15 -0.00337 0.00115 0.00237
O16 0.00764 0.00359 -0.00153
O17 0.00128 0.00124 0.00073
O18 -0.00590 0.00113 -0.00088
O19 -0.00250 0.00170 -0.00203
Co1 0.01411 0.00813 -0.01188
Co2 -0.00137 -0.00102 -0.00689
Co3 -0.00325 -0.00025 -0.00704
Co4 0.00075 -0.00146 -0.00063
Co5 0.00019 -0.00078 -0.00630
Co6 0.00072 -0.01424 -0.01288
Co7 -0.00347 0.00005 0.01583
Co8 -0.00134 0.00014 0.00255
Co9 -0.01318 0.00694 -0.01242
Co10 -0.00165 -0.00319 -0.00148
Co11 0.00321 0.00073 -0.00103
Co12 0.00163 -0.00591 0.23403
Pb1 0.00508 0.00098 0.00136

Pb1 moved by 0.01500 0.00010 0.00027
O1 0.04357 0.01787 0.04157
O2 0.06159 -0.02656 -0.03557
O3 0.00090 0.00272 0.00239
O4 0.00521 0.00030 -0.00330
O5 0.00163 0.00149 0.00078
O6 0.00074 -0.00001 0.00263
O7 -0.00148 0.00028 -0.00232
O8 -0.00041 -0.00025 -0.00176
O9 0.00013 -0.00100 0.00000
O10 0.00051 -0.00031 -0.00423
O11 0.00157 -0.00023 -0.00123
O12 0.00036 -0.00127 -0.00201
O13 -0.00140 0.00186 0.00003
O14 -0.00080 -0.00542 -0.00762
O15 -0.00189 0.00130 0.00070
O16 -0.00621 -0.00107 0.00224
O17 0.01371 0.01625 -0.00878
O18 -0.03012 0.00456 -0.00546
O19 0.02588 -0.02686 -0.02440
Co1 0.00083 0.00138 0.00262
Co2 0.02581 -0.00363 0.00178
Co3 -0.00153 0.01058 0.00649
Co4 0.00959 -0.00377 -0.00757
Co5 0.00135 -0.01622 -0.00968
Co6 -0.00147 -0.00041 0.00205
Co7 0.00192 -0.00099 0.00106
Co8 -0.00024 -0.00031 0.00175
Co9 -0.00137 -0.00120 0.00165
Co10 0.04196 0.00558 0.00198
Co11 0.00995 -0.00288 -0.00815
Co12 -0.00177 0.00079 0.00183
Pb1 -0.19849 0.02735 0.05027

Pb1 moved by -0.01500 -0.00010 -0.00027
O1 -0.04482 -0.02112 -0.04223
O2 -0.06135 0.02154 0.02507
O3 -0.00032 0.00093 -0.00228
O4 -0.00549 -0.00423 0.00556
O5 0.00112 0.00153 -0.00170
O6 -0.00089 0.00076 -0.00207
O7 0.00270 0.00055 0.00121
O8 0.00014 -0.00001 0.00135
O9 0.00063 -0.00112 0.00278
O10 0.00005 -0.00126 0.00153
O11 -0.00250 0.00035 -0.00196
O12 0.00002 -0.00078 0.00080
O13 0.00029 0.00059 -0.00281
O14 0.00026 0.00308 0.00869
O15 0.00050 -0.00061 -0.00034
O16 0.00731 0.00039 -0.00043
O17 -0.01167 -0.01502 0.01020
O18 0.01907 -0.00239 0.00352
O19 -0.03054 0.03132 0.02058
Co1 0.00011 0.00075 0.00003
Co2 -0.02444 0.00503 -0.00260
Co3 -0.00262 -0.01047 -0.00610
Co4 -0.00673 0.00100 0.01006
Co5 0.00100 0.01537 0.01049
Co6 -0.00080 0.00065 -0.00050
Co7 -0.00255 0.00204 -0.00420
Co8 -0.00040 0.00053 -0.00092
Co9 -0.00009 -0.00070 0.00016
Co10 -0.04768 -0.01209 -0.00379
Co11 -0.00410 0.00418 0.00506
Co12 0.00180 -0.00139 -0.00225
Pb1 0.21201 -0.01947 -0.03314

Pb1 moved by 0.00755 0.01296 0.00029
O1 0.03697 0.02586 0.03599
O2 -0.00325 0.01064 0.00278
O3 0.00102 0.00446 0.00312
O4 0.00338 0.01751 -0.02096
O5 -0.00030 -0.00044 0.00128
O6 0.00221 -0.00084 0.00209
O7 0.00520 -0.00334 -0.00139
O8 0.00004 -0.00051 -0.00081
O9 0.00025 -0.00114 0.00087
O10 0.00018 -0.00075 -0.00213
O11 -0.00298 -0.00105 -0.00255
O12 0.00037 -0.00074 -0.00059
O13 -0.00136 0.00217 -0.00068
O14 0.00073 -0.00137 -0.00164
O15 -0.00132 0.00165 -0.00017
O16 -0.00647 -0.00166 -0.00031
O17 0.01074 0.04070 -0.01903
O18 -0.01962 0.00855 -0.00396
O19 -0.01859 0.06265 0.03985
Co1 0.00056 0.00176 0.00134
Co2 0.01382 -0.00923 0.00556
Co3 0.01238 0.01357 0.00434
Co4 0.01713 -0.00582 -0.01260
Co5 -0.00615 0.00342 -0.00318
Co6 -0.00217 -0.00019 0.00011
Co7 -0.00014 0.00002 -0.00100
Co8 0.00010 -0.00013 0.00084
Co9 -0.00077 -0.00143 0.00134
Co10 0.03872 0.04969 0.00610
Co11 -0.01117 0.01697 -0.00472
Co12 -0.00067 0.00046 0.00060
Pb1 -0.06884 -0.23148 -0.03075

Pb1 moved by -0.00755 -0.01296 -0.00029
O1 -0.03767 -0.02788 -0.03568
O2 -0.00109 -0.01196 -0.00926
O3 -0.00036 -0.00077 -0.00302
O4 -0.00353 -0.01902 0.02133
O5 0.00300 0.00352 -0.00229
O6 -0.00236 0.00161 -0.00158
O7 -0.00405 0.00407 0.00028
O8 -0.00031 0.00021 0.00034
O9 0.00052 -0.00100 0.00195
O10 0.00037 -0.00082 -0.00056
O11 0.00224 0.00122 -0.00086
O12 -0.00001 -0.00132 -0.00065
O13 0.00023 0.00028 -0.00211
O14 -0.00122 -0.00095 0.00274
O15 -0.00004 -0.00089 0.00046
O16 0.00758 0.00116 0.00215
O17 -0.01096 -0.04318 0.02302
O18 0.00883 -0.00657 0.00246
O19 0.01162 -0.05651 -0.04226
Co1 0.00043 0.00037 0.00138
Co2 -0.01247 0.01055 -0.00611
Co3 -0.01641 -0.01318 -0.00427
Co4 -0.01451 0.00309 0.01503
Co5 0.00818 -0.00409 0.00402
Co6 -0.00016 0.00043 0.00146
Co7 -0.00050 0.00108 -0.00211
Co8 -0.00075 0.00038 -0.00001
Co9 -0.00070 -0.00050 0.00049
Co10 -0.04548 -0.05425 -0.00753
Co11 0.01740 -0.01631 0.00159
Co12 0.00072 -0.00114 -0.00100
Pb1 0.09146 0.23234 0.04036

Pb1 moved by 0.00042 0.00034 0.01499
O1 0.03743 0.01953 0.04800
O2 -0.04167 0.01461 0.03803
O3 -0.00125 0.00067 -0.01475
O4 0.00132 -0.01159 0.02636
O5 0.00136 0.00759 -0.01110
O6 0.00004 0.00087 -0.01003
O7 -0.00315 -0.00221 0.00053
O8 0.00093 0.00005 -0.00098
O9 0.00109 -0.00104 0.00152
O10 -0.00065 -0.00103 -0.00247
O11 -0.00192 -0.00545 -0.00197
O12 0.00034 -0.00202 -0.00151
O13 0.00313 0.00392 -0.00118
O14 -0.00270 0.00556 0.00211
O15 -0.00052 -0.00212 -0.00452
O16 0.00523 0.00363 -0.00097
O17 0.00030 -0.01975 0.02533
O18 -0.01465 0.01027 0.00033
O19 -0.02398 0.04951 0.04537
Co1 0.00339 0.00044 0.00851
Co2 0.00569 -0.00615 0.01343
Co3 -0.00491 0.00545 0.01425
Co4 -0.00896 -0.00728 0.02868
Co5 -0.00070 -0.00051 0.01165
Co6 0.00226 -0.00197 0.00899
Co7 -0.00109 0.00144 -0.00192
Co8 -0.00079 0.00025 0.00198
Co9 -0.00407 0.00247 0.01054
Co10 0.00121 0.00705 -0.06149
Co11 -0.00216 -0.00303 0.00989
Co12 0.00072 -0.00061 0.00355
Pb1 0.04875 -0.06857 -0.18636

Pb1 moved by -0.00042 -0.00034 -0.01499
O1 -0.03857 -0.02218 -0.04710
O2 0.04021 -0.01781 -0.04584
O3 0.00192 0.00302 0.01456
O4 -0.00142 0.00905 -0.02491
O5 0.00140 -0.00476 0.01020
O6 -0.00019 -0.00012 0.01057
O7 0.00425 0.00301 -0.00167
O8 -0.00119 -0.00030 0.00049
O9 -0.00033 -0.00106 0.00117
O10 0.00120 -0.00054 -0.00035
O11 0.00109 0.00566 -0.00133
O12 0.00003 -0.00005 0.00024
O13 -0.00423 -0.00148 -0.00160
O14 0.00218 -0.00789 -0.00102
O15 -0.00088 0.00280 0.00478
O16 -0.00405 -0.00426 0.00281
O17 0.00146 0.02093 -0.02394
O18 0.00363 -0.00826 -0.00152
O19 0.01768 -0.04312 -0.04908
Co1 -0.00247 0.00175 -0.00575
Co2 -0.00429 0.00754 -0.01395
Co3 0.00079 -0.00525 -0.01397
Co4 0.01158 0.00470 -0.02661
Co5 0.00284 -0.00024 -0.01078
Co6 -0.00448 0.00213 -0.00724
Co7 0.00045 -0.00036 -0.00117
Co8 0.00014 -0.00003 -0.00105
Co9 0.00262 -0.00427 -0.00855
Co10 -0.00678 -0.01243 0.06009
Co11 0.00817 0.00399 -0.01332
Co12 -0.00067 -0.00004 -0.00402
Pb1 -0.03209 0.06981 0.19959
```

### The stretched cell

Its vectors, as rows in Å, are:

```
 5.9299   0.0401   0.1269
 2.9585   5.0538   0.1145
 0.3754   0.2562  12.0047
```

It returned this stress in GPa, positive in tension:

```
 1.4327  -0.0011  -0.0006
-0.0011   1.4299  -0.0016
-0.0006  -0.0016   1.4308
```

So its pressure is -1.4310 GPa from the relaxed cell's -0.0002, at a volume +1.20% from it. The largest force left on an atom is 8.6 meV/Å. Its displaced cells returned these forces in eV/Å, with the shifts in Å:

```
at rest
O1 0.00134 -0.00043 0.00105
O2 -0.00215 -0.00084 -0.00353
O3 0.00048 0.00071 -0.00009
O4 0.00013 -0.00209 0.00055
O5 0.00061 0.00122 -0.00027
O6 -0.00025 0.00055 0.00018
O7 0.00035 0.00038 -0.00005
O8 -0.00052 -0.00045 0.00024
O9 0.00104 -0.00081 0.00069
O10 0.00072 -0.00083 -0.00148
O11 -0.00063 -0.00014 -0.00089
O12 0.00043 -0.00107 -0.00036
O13 -0.00089 0.00127 -0.00103
O14 0.00022 -0.00066 0.00009
O15 -0.00034 0.00075 -0.00005
O16 0.00076 -0.00035 0.00069
O17 0.00070 0.00063 0.00093
O18 -0.00550 0.00035 -0.00113
O19 -0.00259 0.00163 -0.00146
Co1 0.00077 0.00041 0.00136
Co2 0.00044 0.00076 0.00011
Co3 -0.00178 0.00039 -0.00005
Co4 0.00156 -0.00107 0.00113
Co5 0.00088 -0.00017 0.00060
Co6 -0.00159 0.00025 0.00035
Co7 -0.00049 0.00040 -0.00142
Co8 -0.00059 0.00030 0.00040
Co9 -0.00058 -0.00042 0.00107
Co10 -0.00266 -0.00177 -0.00045
Co11 0.00287 0.00046 -0.00160
Co12 0.00017 -0.00039 -0.00007
Pb1 0.00706 0.00106 0.00481

O1 moved by 0.01500 0.00010 0.00032
O1 -0.19282 -0.01753 -0.08092
O2 0.03544 0.00000 -0.00558
O3 0.00081 0.00103 0.00134
O4 0.00713 0.01738 0.00135
O5 0.00021 0.00036 0.00196
O6 0.00006 0.00043 0.00238
O7 0.00494 -0.00007 0.00510
O8 -0.00076 -0.00036 0.00027
O9 0.00104 -0.00110 0.00067
O10 0.00086 -0.00108 -0.00088
O11 0.00147 -0.00444 -0.00752
O12 0.00049 -0.00075 -0.00028
O13 -0.01349 0.00602 -0.00961
O14 -0.00281 -0.00072 -0.00121
O15 -0.00005 0.00072 -0.00079
O16 0.00440 -0.00663 0.00047
O17 0.00034 -0.00668 0.01903
O18 -0.00370 -0.00078 -0.00685
O19 -0.00273 0.00641 -0.00144
Co1 0.00105 0.00141 0.00069
Co2 0.06093 -0.02465 0.05455
Co3 0.00671 -0.00024 0.00038
Co4 0.00568 -0.00460 -0.00233
Co5 0.00085 0.00095 0.00320
Co6 -0.00242 -0.00035 -0.00048
Co7 0.00006 0.00173 -0.00068
Co8 -0.00024 0.00055 0.00026
Co9 -0.00072 -0.00031 -0.00001
Co10 0.02913 0.00992 -0.01955
Co11 0.00149 0.00378 -0.00257
Co12 -0.00029 -0.00156 0.00302
Pb1 0.05689 0.02114 0.04636

O1 moved by -0.01500 -0.00010 -0.00032
O1 0.19666 0.01431 0.08100
O2 -0.03985 -0.00174 -0.00153
O3 0.00024 0.00047 -0.00153
O4 -0.00677 -0.02132 -0.00017
O5 0.00096 0.00224 -0.00262
O6 -0.00055 0.00064 -0.00199
O7 -0.00408 0.00073 -0.00525
O8 -0.00024 -0.00066 0.00015
O9 0.00108 -0.00054 0.00077
O10 0.00058 -0.00052 -0.00209
O11 -0.00267 0.00412 0.00563
O12 0.00038 -0.00149 -0.00050
O13 0.01181 -0.00316 0.00721
O14 0.00318 -0.00074 0.00151
O15 -0.00067 0.00090 0.00070
O16 -0.00292 0.00599 0.00106
O17 0.00070 0.00784 -0.01704
O18 -0.00722 0.00149 0.00468
O19 -0.00241 -0.00308 -0.00146
Co1 0.00060 -0.00064 0.00209
Co2 -0.06328 0.02773 -0.05757
Co3 -0.01038 0.00099 -0.00056
Co4 -0.00255 0.00228 0.00459
Co5 0.00089 -0.00121 -0.00200
Co6 -0.00076 0.00087 0.00118
Co7 -0.00123 -0.00099 -0.00207
Co8 -0.00094 0.00010 0.00055
Co9 -0.00054 -0.00054 0.00225
Co10 -0.03559 -0.01492 0.02021
Co11 0.00421 -0.00286 -0.00065
Co12 0.00071 0.00078 -0.00309
Pb1 -0.03939 -0.01706 -0.03312

O1 moved by 0.00758 0.01294 0.00029
O1 -0.11091 -0.14658 -0.03322
O2 0.01593 -0.00265 -0.00547
O3 0.00042 0.00045 0.00033
O4 0.01744 0.03403 0.00284
O5 0.00079 0.00123 0.00071
O6 -0.00055 0.00044 0.00094
O7 0.01114 -0.00148 0.01375
O8 -0.00067 -0.00048 0.00036
O9 0.00129 -0.00039 0.00115
O10 0.00072 -0.00094 -0.00156
O11 0.00124 -0.00261 -0.00394
O12 0.00009 -0.00133 0.00024
O13 -0.00530 -0.00705 -0.00211
O14 -0.00157 0.00332 -0.00479
O15 0.00094 0.00039 -0.00155
O16 -0.01161 0.01073 -0.00553
O17 -0.00181 -0.00027 -0.00245
O18 -0.00674 -0.00226 0.00006
O19 -0.00173 0.00690 0.00104
Co1 0.00064 0.00184 0.00139
Co2 0.01163 0.02946 0.00704
Co3 -0.00412 0.02948 0.01178
Co4 0.00295 -0.00332 0.00148
Co5 0.00124 -0.00271 0.00154
Co6 -0.00293 -0.00021 0.00013
Co7 0.00003 0.00145 0.00001
Co8 0.00004 0.00038 -0.00030
Co9 -0.00033 -0.00046 0.00017
Co10 0.02646 0.02226 -0.02729
Co11 0.00469 0.00142 -0.00299
Co12 -0.00031 -0.00020 0.00246
Pb1 0.05081 0.02916 0.04411

O1 moved by -0.00758 -0.01294 -0.00029
O1 0.11308 0.14888 0.03103
O2 -0.02016 0.00105 -0.00157
O3 0.00072 0.00103 -0.00059
O4 -0.01728 -0.03874 -0.00190
O5 0.00050 0.00138 -0.00141
O6 0.00005 0.00057 -0.00055
O7 -0.01046 0.00236 -0.01441
O8 -0.00041 -0.00055 0.00011
O9 0.00082 -0.00131 0.00030
O10 0.00076 -0.00061 -0.00137
O11 -0.00257 0.00237 0.00236
O12 0.00082 -0.00095 -0.00106
O13 0.00329 0.01016 -0.00025
O14 0.00186 -0.00474 0.00474
O15 -0.00159 0.00126 0.00143
O16 0.01292 -0.01142 0.00721
O17 0.00317 0.00156 0.00428
O18 -0.00410 0.00314 -0.00233
O19 -0.00335 -0.00338 -0.00397
Co1 0.00101 -0.00105 0.00135
Co2 -0.01061 -0.02858 -0.00642
Co3 0.00081 -0.03035 -0.01303
Co4 0.00012 0.00102 0.00079
Co5 0.00060 0.00239 -0.00030
Co6 -0.00031 0.00075 0.00050
Co7 -0.00110 -0.00076 -0.00285
Co8 -0.00122 0.00029 0.00108
Co9 -0.00103 -0.00036 0.00214
Co10 -0.03418 -0.02786 0.02942
Co11 0.00100 -0.00046 -0.00018
Co12 0.00064 -0.00061 -0.00256
Pb1 -0.03385 -0.02650 -0.03169

O1 moved by 0.00047 0.00032 0.01499
O1 -0.08109 0.00785 -0.19924
O2 0.00396 -0.00128 -0.00869
O3 0.00178 0.00201 0.00371
O4 -0.00066 -0.00405 -0.00361
O5 0.00032 -0.00392 0.00609
O6 0.00051 0.00032 0.00458
O7 0.01610 0.00343 0.01201
O8 -0.00078 -0.00025 0.00040
O9 0.00099 -0.00090 0.00060
O10 0.00096 -0.00075 -0.00028
O11 -0.00068 0.00499 0.00186
O12 0.00048 -0.00069 0.00038
O13 -0.00679 0.00498 -0.01504
O14 0.00083 -0.00943 0.00549
O15 -0.00296 0.00211 0.00519
O16 -0.00553 0.00277 -0.00135
O17 0.00919 -0.01438 0.02871
O18 -0.00893 0.00122 0.01380
O19 0.00068 0.00710 -0.00371
Co1 -0.00125 -0.00013 -0.00282
Co2 0.04536 -0.02857 0.06231
Co3 -0.01036 0.01713 0.02078
Co4 0.00147 0.00281 -0.01534
Co5 0.00290 0.00253 0.00509
Co6 -0.00077 0.00103 -0.00250
Co7 -0.00360 -0.00097 -0.00022
Co8 -0.00037 0.00047 -0.00138
Co9 0.00149 -0.00034 -0.00264
Co10 -0.01751 -0.01445 0.03764
Co11 -0.00059 -0.00003 -0.00494
Co12 0.00249 0.00007 -0.00063
Pb1 0.05232 0.01932 0.05407

O1 moved by -0.00047 -0.00032 -0.01499
O1 0.08511 -0.00858 0.20062
O2 -0.00783 -0.00041 0.00151
O3 -0.00061 -0.00049 -0.00400
O4 0.00082 -0.00007 0.00457
O5 0.00094 0.00654 -0.00682
O6 -0.00100 0.00069 -0.00428
O7 -0.01570 -0.00293 -0.01261
O8 -0.00026 -0.00082 0.00001
O9 0.00112 -0.00078 0.00083
O10 0.00053 -0.00080 -0.00272
O11 -0.00055 -0.00529 -0.00357
O12 0.00040 -0.00163 -0.00125
O13 0.00472 -0.00209 0.01287
O14 -0.00048 0.00812 -0.00542
O15 0.00235 -0.00045 -0.00533
O16 0.00713 -0.00331 0.00314
O17 -0.00759 0.01513 -0.02609
O18 -0.00207 -0.00031 -0.01556
O19 -0.00568 -0.00342 0.00069
Co1 0.00290 0.00093 0.00563
Co2 -0.04764 0.03164 -0.06452
Co3 0.00697 -0.01808 -0.02196
Co4 0.00151 -0.00505 0.01755
Co5 -0.00112 -0.00284 -0.00401
Co6 -0.00250 -0.00049 0.00320
Co7 0.00248 0.00164 -0.00252
Co8 -0.00080 0.00021 0.00222
Co9 -0.00287 -0.00049 0.00503
Co10 0.01033 0.00898 -0.03679
Co11 0.00619 0.00097 0.00184
Co12 -0.00208 -0.00083 0.00052
Pb1 -0.03476 -0.01569 -0.04248

O2 moved by 0.01500 0.00010 0.00032
O1 0.03901 -0.00163 0.00561
O2 -0.17861 0.03220 0.00697
O3 0.00052 0.00083 -0.00028
O4 0.01032 -0.02562 0.00071
O5 0.00098 0.00129 -0.00122
O6 -0.00032 0.00071 -0.00046
O7 0.00278 -0.00374 -0.00726
O8 -0.00082 -0.00057 0.00033
O9 0.00101 -0.00105 0.00101
O10 0.00058 -0.00080 -0.00072
O11 0.00026 0.00310 0.00247
O12 0.00086 -0.00095 -0.00021
O13 -0.00195 0.00129 -0.00133
O14 -0.00492 0.00220 0.00242
O15 -0.00096 0.00061 0.00155
O16 0.00480 0.01161 0.00396
O17 0.01155 0.00216 -0.00132
O18 0.00020 0.00612 0.00861
O19 -0.00180 0.01374 0.00071
Co1 0.00081 -0.00057 0.00091
Co2 0.00602 0.00511 0.00034
Co3 -0.00233 -0.00267 0.00007
Co4 -0.00275 0.00292 0.00144
Co5 0.02474 0.00569 0.00071
Co6 -0.00067 0.00060 0.00005
Co7 -0.00103 0.00064 -0.00298
Co8 -0.00052 0.00036 0.00007
Co9 -0.00062 -0.00051 0.00091
Co10 0.02116 -0.01722 0.01142
Co11 0.00325 -0.00288 0.00048
Co12 0.00095 0.00003 -0.00227
Pb1 0.06742 -0.03302 -0.03239

O2 moved by -0.01500 -0.00010 -0.00032
O1 -0.03608 0.00083 -0.00369
O2 0.17405 -0.03537 -0.01822
O3 0.00063 0.00074 0.00013
O4 -0.01012 0.02146 0.00020
O5 0.00020 0.00130 0.00056
O6 -0.00017 0.00033 0.00091
O7 -0.00199 0.00465 0.00693
O8 -0.00025 -0.00049 0.00005
O9 0.00110 -0.00060 0.00044
O10 0.00092 -0.00078 -0.00230
O11 -0.00144 -0.00342 -0.00424
O12 0.00000 -0.00133 -0.00062
O13 0.00012 0.00134 -0.00074
O14 0.00517 -0.00386 -0.00268
O15 0.00021 0.00111 -0.00160
O16 -0.00349 -0.01267 -0.00246
O17 -0.01038 -0.00108 0.00347
O18 -0.01107 -0.00537 -0.01068
O19 -0.00341 -0.01044 -0.00383
Co1 0.00083 0.00134 0.00188
Co2 -0.00433 -0.00324 -0.00068
Co3 -0.00127 0.00352 -0.00007
Co4 0.00587 -0.00526 0.00069
Co5 -0.02231 -0.00595 0.00046
Co6 -0.00255 -0.00006 0.00062
Co7 0.00010 0.00002 0.00028
Co8 -0.00067 0.00031 0.00073
Co9 -0.00065 -0.00036 0.00134
Co10 -0.02392 0.01198 -0.01030
Co11 0.00236 0.00387 -0.00370
Co12 -0.00065 -0.00079 0.00221
Pb1 -0.05682 0.03828 0.04525

O2 moved by 0.00758 0.01294 0.00029
O1 0.02107 -0.00338 0.00299
O2 -0.06125 -0.08535 -0.02556
O3 0.00188 0.00251 0.00135
O4 -0.01287 0.01280 -0.00032
O5 0.00084 -0.00309 0.00202
O6 -0.00064 0.00013 0.00329
O7 0.00349 0.00124 -0.00571
O8 -0.00154 -0.00042 -0.00199
O9 0.00075 -0.00039 -0.00160
O10 0.00151 -0.00039 -0.00542
O11 0.00280 -0.00077 0.00116
O12 0.00093 -0.00183 -0.00195
O13 -0.00017 0.00444 -0.00632
O14 -0.00699 -0.01422 -0.01172
O15 -0.00209 0.00290 0.00113
O16 0.00460 0.01367 0.00655
O17 0.00535 0.00029 0.00046
O18 0.00333 0.00071 0.01656
O19 -0.00592 0.00698 -0.00235
Co1 0.00005 0.00042 0.00230
Co2 0.00640 0.01430 0.00155
Co3 -0.00471 -0.00128 0.00217
Co4 0.00008 0.00394 -0.00536
Co5 0.02273 0.03983 0.02738
Co6 -0.00146 -0.00059 0.00171
Co7 0.00195 -0.00241 0.00225
Co8 -0.00047 0.00018 0.00209
Co9 -0.00021 -0.00019 0.00208
Co10 -0.00001 0.00570 -0.00684
Co11 0.00275 -0.00322 -0.00388
Co12 -0.00059 0.00156 0.00384
Pb1 0.01838 0.00590 -0.00153

O2 moved by -0.00758 -0.01294 -0.00029
O1 -0.01831 0.00241 -0.00091
O2 0.05597 0.08491 0.02201
O3 -0.00077 -0.00102 -0.00160
O4 0.01293 -0.01694 0.00130
O5 0.00040 0.00574 -0.00277
O6 0.00010 0.00088 -0.00301
O7 -0.00275 -0.00036 0.00582
O8 0.00050 -0.00063 0.00246
O9 0.00135 -0.00124 0.00305
O10 0.00001 -0.00117 0.00245
O11 -0.00404 0.00048 -0.00281
O12 -0.00006 -0.00045 0.00117
O13 -0.00166 -0.00177 0.00421
O14 0.00741 0.01295 0.01193
O15 0.00148 -0.00125 -0.00129
O16 -0.00318 -0.01456 -0.00539
O17 -0.00395 0.00099 0.00141
O18 -0.01431 -0.00013 -0.01883
O19 0.00072 -0.00359 -0.00053
Co1 0.00159 0.00035 0.00048
Co2 -0.00446 -0.01204 -0.00238
Co3 0.00117 0.00210 -0.00235
Co4 0.00301 -0.00631 0.00788
Co5 -0.02122 -0.04208 -0.02821
Co6 -0.00181 0.00114 -0.00104
Co7 -0.00294 0.00310 -0.00505
Co8 -0.00070 0.00050 -0.00130
Co9 -0.00111 -0.00068 0.00021
Co10 -0.00546 -0.00920 0.00586
Co11 0.00299 0.00424 0.00082
Co12 0.00091 -0.00234 -0.00400
Pb1 -0.00387 -0.00403 0.01071

O2 moved by 0.00047 0.00032 0.01499
O1 0.00051 -0.00158 -0.00384
O2 0.00809 -0.03534 -0.12448
O3 0.00316 0.00347 0.00443
O4 -0.00446 0.00279 -0.00546
O5 0.00011 -0.00686 0.00703
O6 -0.00029 0.00011 0.00642
O7 -0.00211 0.00933 0.00502
O8 -0.00150 -0.00039 -0.00156
O9 0.00051 -0.00018 -0.00155
O10 0.00197 -0.00039 -0.00454
O11 0.00562 0.00278 0.00408
O12 0.00020 -0.00135 -0.00143
O13 -0.00394 -0.00029 0.00081
O14 -0.00275 -0.01559 -0.01814
O15 -0.00379 0.00415 0.00510
O16 -0.00677 -0.00655 0.00254
O17 -0.00533 -0.00103 0.00322
O18 0.01218 0.00488 0.02712
O19 0.00085 -0.00543 -0.00409
Co1 -0.00150 0.00037 -0.00073
Co2 0.00488 -0.00099 0.00866
Co3 -0.00508 -0.00005 0.00253
Co4 0.00148 0.00618 -0.01875
Co5 0.01177 0.03167 0.03974
Co6 -0.00173 0.00016 -0.00074
Co7 0.00534 -0.00416 0.00353
Co8 -0.00055 -0.00009 0.00096
Co9 0.00162 -0.00087 -0.00134
Co10 0.00312 -0.00907 0.02772
Co11 0.00136 0.00018 -0.00931
Co12 -0.00365 0.00249 0.00203
Pb1 -0.01936 0.02163 0.04532

O2 moved by -0.00047 -0.00032 -0.01499
O1 0.00194 0.00067 0.00593
O2 -0.01312 0.03517 0.11758
O3 -0.00205 -0.00199 -0.00465
O4 0.00456 -0.00707 0.00645
O5 0.00111 0.00947 -0.00775
O6 -0.00026 0.00092 -0.00618
O7 0.00299 -0.00869 -0.00524
O8 0.00049 -0.00067 0.00205
O9 0.00158 -0.00145 0.00299
O10 -0.00045 -0.00120 0.00159
O11 -0.00693 -0.00314 -0.00585
O12 0.00064 -0.00088 0.00068
O13 0.00219 0.00296 -0.00293
O14 0.00319 0.01445 0.01865
O15 0.00324 -0.00252 -0.00531
O16 0.00820 0.00610 -0.00094
O17 0.00655 0.00218 -0.00141
O18 -0.02277 -0.00404 -0.02886
O19 -0.00615 0.00867 0.00119
Co1 0.00314 0.00043 0.00354
Co2 -0.00325 0.00303 -0.00920
Co3 0.00164 0.00083 -0.00274
Co4 0.00163 -0.00850 0.02115
Co5 -0.00997 -0.03452 -0.04077
Co6 -0.00159 0.00036 0.00142
Co7 -0.00634 0.00492 -0.00638
Co8 -0.00063 0.00075 -0.00016
Co9 -0.00291 -0.00003 0.00359
Co10 -0.00688 0.00466 -0.02729
Co11 0.00443 0.00088 0.00624
Co12 0.00399 -0.00329 -0.00224
Pb1 0.03175 -0.01848 -0.03487

O3 moved by 0.01500 0.00010 0.00032
O1 0.00162 -0.00072 0.00237
O2 -0.00228 0.00082 -0.00081
O3 -0.20482 -0.01649 -0.10862
O4 0.00001 -0.00217 0.00124
O5 0.00794 0.03026 -0.01426
O6 0.00522 -0.02140 -0.00437
O7 0.00105 0.00113 -0.00063
O8 -0.01043 -0.00876 0.00830
O9 0.00402 -0.00656 -0.00580
O10 0.01249 0.00993 0.01467
O11 -0.00067 -0.00085 -0.00120
O12 -0.00515 -0.00033 -0.00705
O13 -0.00117 0.00128 -0.00095
O14 0.00148 -0.00140 -0.00004
O15 0.05486 0.01588 -0.00435
O16 -0.00105 -0.00118 0.00120
O17 -0.00181 0.00158 0.00239
O18 -0.00172 0.00334 0.00275
O19 -0.00443 0.00033 0.00012
Co1 0.00612 -0.00647 0.00358
Co2 0.00069 0.00157 -0.00044
Co3 -0.00159 0.00031 0.00000
Co4 0.06896 0.02478 0.05202
Co5 0.00135 -0.00085 0.00043
Co6 0.04948 -0.02871 0.04390
Co7 -0.00400 -0.00092 -0.00013
Co8 0.00412 -0.00040 0.00256
Co9 0.01259 0.00389 0.01903
Co10 -0.00153 -0.00379 -0.00360
Co11 0.00230 0.00417 -0.00282
Co12 -0.00172 0.00005 -0.00177
Pb1 0.00798 0.00167 0.00261

O3 moved by -0.01500 -0.00010 -0.00032
O1 0.00101 -0.00020 -0.00022
O2 -0.00204 -0.00243 -0.00617
O3 0.20605 0.02551 0.10803
O4 0.00020 -0.00203 -0.00020
O5 -0.00689 -0.02857 0.01420
O6 -0.00547 0.02225 0.00503
O7 -0.00020 -0.00025 0.00044
O8 0.00956 0.00777 -0.00821
O9 -0.00183 0.00495 0.00727
O10 -0.01095 -0.01116 -0.01719
O11 -0.00063 0.00062 -0.00054
O12 0.00603 -0.00234 0.00610
O13 -0.00071 0.00137 -0.00117
O14 -0.00103 -0.00004 0.00004
O15 -0.05519 -0.01364 0.00390
O16 0.00236 0.00033 0.00025
O17 0.00318 -0.00032 -0.00040
O18 -0.00938 -0.00282 -0.00510
O19 -0.00076 0.00294 -0.00300
Co1 -0.00461 0.00730 -0.00101
Co2 0.00024 -0.00008 0.00066
Co3 -0.00196 0.00048 -0.00005
Co4 -0.07022 -0.02961 -0.05427
Co5 0.00045 0.00059 0.00082
Co6 -0.04875 0.02513 -0.03890
Co7 0.00310 0.00137 -0.00221
Co8 -0.00539 0.00123 -0.00172
Co9 -0.01405 -0.00476 -0.01693
Co10 -0.00387 0.00017 0.00267
Co11 0.00335 -0.00334 -0.00037
Co12 0.00209 -0.00086 0.00173
Pb1 0.00624 0.00046 0.00686

O3 moved by 0.00758 0.01294 0.00029
O1 0.00168 -0.00096 0.00279
O2 -0.00228 0.00180 0.00021
O3 -0.11652 -0.19028 -0.12181
O4 -0.00019 -0.00167 0.00157
O5 0.02882 0.05263 -0.01989
O6 -0.01352 0.01729 -0.00238
O7 0.00186 0.00133 -0.00057
O8 -0.00400 0.00555 -0.00719
O9 -0.00539 -0.00327 0.00565
O10 0.01293 0.00124 0.01437
O11 -0.00047 0.00023 -0.00088
O12 -0.00168 -0.00501 -0.00336
O13 -0.00041 0.00116 -0.00098
O14 -0.00123 -0.00238 -0.00201
O15 0.01378 0.00168 0.00075
O16 -0.00199 -0.00176 0.00160
O17 0.00040 0.00374 0.00900
O18 -0.00342 0.00336 0.00016
O19 -0.00309 0.00320 -0.00260
Co1 0.00505 -0.00477 0.00604
Co2 0.00050 0.00170 -0.00029
Co3 -0.00112 0.00026 -0.00030
Co4 0.07229 0.02379 0.05281
Co5 0.00164 -0.00019 0.00055
Co6 0.00901 0.01563 0.01272
Co7 -0.00042 -0.00123 0.00072
Co8 -0.00093 0.00270 0.00289
Co9 -0.00082 0.07513 0.05563
Co10 -0.00365 -0.00414 -0.00405
Co11 0.00457 0.00065 -0.00157
Co12 0.00020 -0.00090 -0.00174
Pb1 0.00836 0.00342 0.00250

O3 moved by -0.00758 -0.01294 -0.00029
O1 0.00098 0.00011 -0.00070
O2 -0.00209 -0.00337 -0.00719
O3 0.12376 0.18806 0.12177
O4 0.00043 -0.00241 -0.00039
O5 -0.02814 -0.05179 0.02029
O6 0.01360 -0.01584 0.00292
O7 -0.00104 -0.00051 0.00043
O8 0.00304 -0.00625 0.00742
O9 0.00775 0.00166 -0.00453
O10 -0.01188 -0.00331 -0.01715
O11 -0.00079 -0.00051 -0.00098
O12 0.00257 0.00275 0.00245
O13 -0.00138 0.00140 -0.00118
O14 0.00161 0.00092 0.00208
O15 -0.01501 -0.00061 -0.00088
O16 0.00330 0.00097 -0.00018
O17 0.00102 -0.00261 -0.00718
O18 -0.00785 -0.00293 -0.00249
O19 -0.00215 -0.00001 -0.00026
Co1 -0.00388 0.00583 -0.00336
Co2 0.00042 -0.00016 0.00054
Co3 -0.00243 0.00053 0.00023
Co4 -0.07402 -0.02640 -0.05540
Co5 0.00017 -0.00012 0.00066
Co6 -0.01174 -0.01530 -0.01182
Co7 -0.00051 0.00206 -0.00333
Co8 -0.00030 -0.00210 -0.00199
Co9 -0.00097 -0.06980 -0.04939
Co10 -0.00163 0.00062 0.00296
Co11 0.00116 0.00021 -0.00171
Co12 0.00014 0.00014 0.00173
Pb1 0.00583 -0.00131 0.00699

O3 moved by 0.00047 0.00032 0.01499
O1 0.00267 -0.00082 0.00495
O2 -0.00247 0.00107 0.00113
O3 -0.11099 -0.08066 -0.16456
O4 0.00017 -0.00225 0.00289
O5 -0.00306 0.01119 -0.01345
O6 -0.00038 -0.00077 -0.00810
O7 0.00172 0.00128 0.00048
O8 -0.00032 -0.01200 0.01137
O9 -0.00492 0.00648 0.01055
O10 0.02028 0.01087 0.01843
O11 -0.00161 0.00042 0.00050
O12 -0.00341 -0.00320 -0.00586
O13 -0.00048 0.00053 -0.00045
O14 0.00054 -0.00156 0.00004
O15 0.00879 0.00480 -0.00807
O16 -0.00170 -0.00103 0.00113
O17 0.00093 0.00881 0.01595
O18 -0.00122 0.00137 0.00393
O19 -0.00453 -0.00241 0.00502
Co1 0.00558 -0.00376 0.01105
Co2 0.00033 0.00251 -0.00194
Co3 0.00006 0.00026 -0.00158
Co4 0.04181 0.01935 0.04108
Co5 0.00081 -0.00136 -0.00134
Co6 0.03739 -0.01635 0.04909
Co7 -0.00434 -0.00213 -0.00246
Co8 0.00216 0.00116 -0.00184
Co9 0.00759 0.05602 0.05475
Co10 -0.00315 -0.00366 -0.00909
Co11 0.00296 0.00218 -0.00159
Co12 -0.00054 0.00003 -0.00306
Pb1 0.00925 0.00361 -0.00857

O3 moved by -0.00047 -0.00032 -0.01499
O1 -0.00004 -0.00006 -0.00288
O2 -0.00187 -0.00270 -0.00818
O3 0.11123 0.08191 0.16210
O4 0.00003 -0.00187 -0.00176
O5 0.00466 -0.00839 0.01248
O6 0.00011 0.00196 0.00853
O7 -0.00096 -0.00049 -0.00060
O8 -0.00056 0.01094 -0.01100
O9 0.00676 -0.00808 -0.00881
O10 -0.01843 -0.01227 -0.02090
O11 0.00035 -0.00065 -0.00228
O12 0.00427 0.00097 0.00515
O13 -0.00132 0.00208 -0.00169
O14 -0.00012 0.00018 0.00007
O15 -0.00988 -0.00332 0.00790
O16 0.00312 0.00027 0.00028
O17 0.00054 -0.00781 -0.01438
O18 -0.00990 -0.00063 -0.00636
O19 -0.00069 0.00568 -0.00800
Co1 -0.00399 0.00466 -0.00809
Co2 0.00058 -0.00099 0.00218
Co3 -0.00360 0.00055 0.00149
Co4 -0.04100 -0.02335 -0.03937
Co5 0.00095 0.00106 0.00254
Co6 -0.03750 0.01515 -0.04703
Co7 0.00334 0.00278 -0.00021
Co8 -0.00340 -0.00041 0.00270
Co9 -0.00915 -0.05363 -0.05130
Co10 -0.00211 0.00013 0.00826
Co11 0.00274 -0.00129 -0.00172
Co12 0.00089 -0.00089 0.00301
Pb1 0.00490 -0.00150 0.01825

O4 moved by 0.01500 0.00010 0.00032
O1 0.00829 0.01582 -0.00036
O2 0.00804 -0.02141 -0.00795
O3 0.00042 0.00044 -0.00001
O4 -0.14532 -0.02133 0.05859
O5 0.00054 0.00177 -0.00072
O6 0.00029 0.00075 -0.00036
O7 -0.00066 -0.00201 0.00681
O8 0.00082 -0.00140 0.00079
O9 0.00077 0.00044 0.00101
O10 0.00052 -0.00075 -0.00246
O11 -0.01664 -0.00171 0.00588
O12 -0.00033 -0.00114 -0.00083
O13 0.00104 0.00212 -0.00298
O14 0.00245 0.00052 0.00724
O15 -0.00040 0.00030 -0.00046
O16 0.01723 0.00184 -0.00252
O17 0.00343 0.00334 0.00333
O18 -0.00634 -0.00048 -0.00212
O19 0.00207 0.00074 -0.02713
Co1 0.00058 -0.00014 0.00116
Co2 -0.00277 0.00098 -0.00131
Co3 0.07908 0.02345 -0.05182
Co4 0.00256 -0.00154 0.00169
Co5 0.02480 -0.00202 0.00811
Co6 -0.00114 0.00065 0.00038
Co7 -0.00147 0.00231 -0.00072
Co8 -0.00080 0.00045 0.00198
Co9 -0.00051 -0.00028 0.00162
Co10 0.00864 -0.00235 -0.00012
Co11 0.00027 0.00049 -0.00235
Co12 0.00190 -0.00131 -0.00098
Pb1 0.01260 0.00146 0.00695

O4 moved by -0.01500 -0.00010 -0.00032
O1 -0.00573 -0.01690 0.00240
O2 -0.01256 0.02012 0.00102
O3 0.00059 0.00101 -0.00024
O4 0.14369 0.01439 -0.05221
O5 0.00066 0.00077 0.00002
O6 -0.00079 0.00033 0.00052
O7 0.00100 0.00264 -0.00655
O8 -0.00189 0.00050 -0.00035
O9 0.00130 -0.00210 0.00035
O10 0.00098 -0.00090 -0.00052
O11 0.01575 0.00154 -0.00777
O12 0.00118 -0.00108 0.00005
O13 -0.00287 0.00056 0.00103
O14 -0.00205 -0.00194 -0.00716
O15 -0.00020 0.00122 0.00022
O16 -0.01502 -0.00247 0.00378
O17 -0.00200 -0.00207 -0.00142
O18 -0.00467 0.00123 -0.00007
O19 -0.00684 0.00245 0.02413
Co1 0.00101 0.00097 0.00168
Co2 0.00369 0.00055 0.00140
Co3 -0.07936 -0.02062 0.04837
Co4 0.00065 -0.00076 0.00085
Co5 -0.02538 0.00269 -0.00872
Co6 -0.00211 -0.00014 0.00040
Co7 0.00054 -0.00148 -0.00211
Co8 -0.00040 0.00017 -0.00123
Co9 -0.00070 -0.00061 0.00066
Co10 -0.01385 -0.00127 -0.00099
Co11 0.00532 0.00056 -0.00071
Co12 -0.00159 0.00044 0.00082
Pb1 0.00160 0.00020 0.00264

O4 moved by 0.00758 0.01294 0.00029
O1 0.02138 0.03463 -0.00262
O2 -0.01732 0.01520 -0.00160
O3 0.00045 0.00097 -0.00021
O4 -0.08903 -0.14889 0.05607
O5 0.00007 0.00095 -0.00020
O6 0.00090 0.00075 -0.00041
O7 0.00303 0.00522 -0.00628
O8 0.00006 -0.00064 0.00018
O9 0.00099 0.00007 0.00086
O10 0.00069 -0.00083 -0.00245
O11 -0.01296 -0.01111 0.00766
O12 -0.00034 -0.00135 -0.00032
O13 -0.00535 0.00166 0.00289
O14 0.00361 -0.00292 0.00470
O15 -0.00284 0.00062 0.00391
O16 0.00724 -0.00221 0.00254
O17 0.00255 0.00023 0.00283
O18 -0.00260 -0.00485 -0.00414
O19 0.00373 -0.00907 -0.02263
Co1 0.00027 -0.00152 0.00076
Co2 0.00171 0.00239 -0.00159
Co3 0.06196 0.05522 -0.05910
Co4 0.00038 0.00232 -0.00073
Co5 0.00500 0.00707 -0.00297
Co6 0.00004 0.00157 -0.00015
Co7 0.00019 0.00182 -0.00149
Co8 -0.00062 0.00074 0.00158
Co9 -0.00017 -0.00100 0.00117
Co10 0.00839 0.04091 0.02626
Co11 -0.00276 -0.00105 -0.00176
Co12 0.00038 -0.00090 -0.00339
Pb1 0.01092 0.01396 0.00096

O4 moved by -0.00758 -0.01294 -0.00029
O1 -0.01868 -0.03532 0.00447
O2 0.01324 -0.01722 -0.00560
O3 0.00061 0.00047 -0.00005
O4 0.08609 0.14195 -0.05496
O5 0.00120 0.00161 -0.00048
O6 -0.00142 0.00028 0.00077
O7 -0.00238 -0.00456 0.00613
O8 -0.00111 -0.00037 0.00027
O9 0.00110 -0.00173 0.00057
O10 0.00079 -0.00074 -0.00055
O11 0.01202 0.01061 -0.00980
O12 0.00122 -0.00089 -0.00049
O13 0.00349 0.00112 -0.00480
O14 -0.00317 0.00165 -0.00456
O15 0.00223 0.00096 -0.00416
O16 -0.00573 0.00139 -0.00097
O17 -0.00102 0.00116 -0.00097
O18 -0.00842 0.00570 0.00191
O19 -0.00885 0.01276 0.01974
Co1 0.00137 0.00236 0.00205
Co2 -0.00076 -0.00097 0.00183
Co3 -0.06215 -0.05177 0.05558
Co4 0.00278 -0.00462 0.00312
Co5 -0.00343 -0.00724 0.00408
Co6 -0.00331 -0.00108 0.00087
Co7 -0.00120 -0.00084 -0.00124
Co8 -0.00057 -0.00009 -0.00077
Co9 -0.00114 0.00017 0.00113
Co10 -0.01404 -0.04259 -0.02499
Co11 0.00850 0.00203 -0.00143
Co12 -0.00004 -0.00002 0.00336
Pb1 0.00274 -0.01418 0.01028

O4 moved by 0.00047 0.00032 0.01499
O1 0.00281 0.00294 -0.00318
O2 -0.00190 -0.00182 -0.00953
O3 0.00127 0.00144 0.00204
O4 0.05352 0.02547 -0.16446
O5 0.00096 -0.00210 0.00331
O6 -0.00078 0.00041 0.00293
O7 -0.00302 -0.01232 0.01003
O8 -0.00021 -0.00104 0.00004
O9 0.00090 -0.00071 0.00025
O10 0.00102 -0.00007 -0.00116
O11 0.01047 0.00492 -0.01659
O12 0.00032 -0.00120 0.00011
O13 -0.00889 0.00157 0.00383
O14 0.00589 -0.00124 0.00643
O15 -0.00507 0.00199 0.00868
O16 0.00606 -0.00223 0.00162
O17 0.00316 0.00132 0.00186
O18 -0.00104 -0.00372 -0.00077
O19 -0.03137 -0.00073 0.04389
Co1 -0.00023 -0.00285 -0.00160
Co2 0.00127 -0.00030 0.00272
Co3 -0.04749 -0.02336 0.05426
Co4 -0.00439 0.00767 -0.01051
Co5 0.00835 0.00038 0.01562
Co6 0.00139 0.00235 -0.00214
Co7 -0.00057 0.00515 -0.00019
Co8 -0.00059 0.00037 -0.00015
Co9 0.00031 -0.00125 -0.00131
Co10 0.00011 0.02537 0.03055
Co11 0.00507 -0.00247 -0.00294
Co12 0.00028 -0.00415 -0.00185
Pb1 0.00237 -0.01979 0.02855

O4 moved by -0.00047 -0.00032 -0.01499
O1 -0.00004 -0.00401 0.00528
O2 -0.00241 0.00015 0.00235
O3 -0.00001 0.00004 -0.00254
O4 -0.05398 -0.03412 0.16384
O5 0.00036 0.00508 -0.00447
O6 0.00028 0.00052 -0.00294
O7 0.00309 0.01369 -0.01039
O8 -0.00085 -0.00013 0.00035
O9 0.00123 -0.00098 0.00126
O10 0.00053 -0.00141 -0.00194
O11 -0.01117 -0.00500 0.01466
O12 0.00055 -0.00122 -0.00115
O13 0.00731 0.00123 -0.00601
O14 -0.00560 -0.00011 -0.00641
O15 0.00480 -0.00035 -0.00947
O16 -0.00391 0.00088 0.00027
O17 -0.00147 0.00018 0.00020
O18 -0.01008 0.00519 -0.00108
O19 0.02527 0.00392 -0.04563
Co1 0.00200 0.00384 0.00472
Co2 -0.00034 0.00185 -0.00266
Co3 0.04608 0.02598 -0.05587
Co4 0.00774 -0.01057 0.01348
Co5 -0.00787 0.00015 -0.01545
Co6 -0.00495 -0.00185 0.00303
Co7 -0.00057 -0.00436 -0.00239
Co8 -0.00060 0.00037 0.00107
Co9 -0.00187 0.00043 0.00406
Co10 -0.00567 -0.02601 -0.02888
Co11 0.00050 0.00370 -0.00003
Co12 0.00011 0.00316 0.00180
Pb1 0.01153 0.01976 -0.01871

O5 moved by 0.01500 0.00010 0.00032
O1 0.00104 -0.00009 0.00096
O2 -0.00178 -0.00063 -0.00369
O3 0.00756 0.02898 -0.00516
O4 0.00004 -0.00269 0.00099
O5 -0.15940 -0.00293 -0.01075
O6 0.02982 -0.00003 0.00222
O7 0.00059 0.00080 -0.00040
O8 0.00731 0.01037 0.01503
O9 -0.00649 0.00023 -0.00069
O10 -0.00195 0.00206 -0.00212
O11 -0.00083 -0.00075 -0.00074
O12 0.00874 -0.01071 -0.01244
O13 -0.00037 0.00249 -0.00218
O14 0.00139 -0.00186 0.00051
O15 0.00769 -0.03016 -0.00133
O16 -0.00025 -0.00101 0.00070
O17 0.00293 0.00437 -0.00328
O18 -0.00767 -0.00069 -0.00111
O19 -0.00164 0.00445 0.00404
Co1 0.05348 -0.02033 0.02284
Co2 0.00124 0.00077 0.00038
Co3 -0.00152 0.00093 0.00034
Co4 0.01249 0.00348 0.00078
Co5 0.00100 -0.00039 0.00032
Co6 0.00060 -0.00189 0.00086
Co7 -0.00397 0.00106 -0.00083
Co8 0.00579 -0.00027 0.00100
Co9 0.04162 0.01530 -0.00988
Co10 -0.00189 -0.00098 -0.00154
Co11 -0.00203 0.00082 0.00041
Co12 -0.00088 0.00015 0.00056
Pb1 0.00731 -0.00080 0.00453

O5 moved by -0.01500 -0.00010 -0.00032
O1 0.00165 -0.00082 0.00136
O2 -0.00258 -0.00071 -0.00291
O3 -0.00687 -0.02877 0.00468
O4 0.00017 -0.00141 0.00027
O5 0.16052 0.01027 0.00448
O6 -0.02989 0.00140 -0.00187
O7 0.00041 0.00019 0.00020
O8 -0.00832 -0.01094 -0.01428
O9 0.00871 -0.00150 0.00145
O10 0.00316 -0.00407 -0.00106
O11 -0.00046 0.00042 -0.00115
O12 -0.00803 0.00906 0.01202
O13 -0.00143 0.00006 0.00005
O14 -0.00105 0.00022 -0.00066
O15 -0.00816 0.03079 0.00079
O16 0.00129 0.00006 0.00082
O17 -0.00186 -0.00331 0.00534
O18 -0.00302 0.00113 -0.00055
O19 -0.00349 -0.00111 -0.00679
Co1 -0.04865 0.01881 -0.01683
Co2 -0.00032 0.00088 -0.00023
Co3 -0.00200 -0.00018 -0.00041
Co4 -0.00954 -0.00447 0.00136
Co5 0.00089 0.00004 0.00086
Co6 -0.00386 0.00217 -0.00020
Co7 0.00310 -0.00004 -0.00161
Co8 -0.00703 0.00071 0.00001
Co9 -0.04594 -0.01829 0.01455
Co10 -0.00341 -0.00284 0.00004
Co11 0.00786 0.00012 -0.00353
Co12 0.00117 -0.00082 -0.00059
Pb1 0.00694 0.00297 0.00470

O5 moved by 0.00758 0.01294 0.00029
O1 0.00048 0.00030 -0.00344
O2 -0.00182 -0.00499 -0.01050
O3 0.02885 0.05174 0.00412
O4 0.00058 -0.00289 -0.00221
O5 -0.08477 -0.19682 0.08673
O6 0.01572 -0.00168 0.00539
O7 -0.00118 -0.00115 -0.00036
O8 0.00699 -0.00191 0.00610
O9 -0.00150 -0.00112 0.00221
O10 0.00018 0.01160 -0.01558
O11 -0.00023 -0.00047 -0.00158
O12 0.00119 -0.01014 -0.00752
O13 -0.00033 0.00260 -0.00230
O14 0.00107 0.00168 0.00195
O15 -0.01755 0.02474 0.00630
O16 0.00328 0.00093 -0.00055
O17 0.00840 0.00487 -0.00647
O18 -0.01049 0.00507 -0.01211
O19 -0.00096 0.00001 0.00064
Co1 0.01958 0.00795 -0.00372
Co2 0.00081 -0.00109 0.00225
Co3 -0.00297 0.00103 0.00139
Co4 0.00769 0.08050 -0.04791
Co5 0.00034 0.00098 0.00203
Co6 -0.00177 -0.00023 -0.00171
Co7 -0.00304 -0.00055 -0.00042
Co8 0.00217 0.00116 -0.00135
Co9 0.02623 0.02460 -0.01833
Co10 -0.00266 0.00606 0.00995
Co11 -0.00111 0.00033 -0.00419
Co12 0.00027 -0.00087 0.00174
Pb1 0.00653 -0.00223 0.00976

O5 moved by -0.00758 -0.01294 -0.00029
O1 0.00221 -0.00119 0.00567
O2 -0.00250 0.00349 0.00373
O3 -0.02803 -0.05161 -0.00443
O4 -0.00036 -0.00119 0.00346
O5 0.08961 0.19508 -0.08555
O6 -0.01617 0.00290 -0.00510
O7 0.00213 0.00207 0.00016
O8 -0.00822 0.00058 -0.00601
O9 0.00418 -0.00023 -0.00133
O10 0.00131 -0.01350 0.01271
O11 -0.00105 0.00015 -0.00034
O12 -0.00040 0.00874 0.00689
O13 -0.00150 -0.00005 0.00015
O14 -0.00074 -0.00322 -0.00202
O15 0.01687 -0.02256 -0.00647
O16 -0.00214 -0.00180 0.00203
O17 -0.00716 -0.00380 0.00836
O18 -0.00064 -0.00442 0.00991
O19 -0.00423 0.00331 -0.00344
Co1 -0.01762 -0.00811 0.00732
Co2 0.00010 0.00268 -0.00206
Co3 -0.00057 -0.00028 -0.00145
Co4 -0.00454 -0.07495 0.04555
Co5 0.00154 -0.00127 -0.00084
Co6 -0.00191 0.00068 0.00248
Co7 0.00225 0.00138 -0.00208
Co8 -0.00356 -0.00064 0.00230
Co9 -0.03102 -0.02759 0.02307
Co10 -0.00259 -0.00971 -0.01120
Co11 0.00699 0.00061 0.00093
Co12 0.00005 0.00015 -0.00178
Pb1 0.00767 0.00436 -0.00031

O5 moved by 0.00047 0.00032 0.01499
O1 0.00345 -0.00068 0.00730
O2 -0.00317 0.00221 0.00364
O3 -0.01263 -0.01233 -0.01250
O4 -0.00037 -0.00181 0.00437
O5 -0.01063 0.10239 -0.12706
O6 -0.00042 0.00242 -0.00885
O7 0.00252 0.00209 0.00081
O8 0.01169 0.00527 0.01706
O9 0.00038 0.00321 -0.00368
O10 -0.00024 -0.02243 0.01358
O11 -0.00208 -0.00063 0.00007
O12 -0.00995 0.00141 0.01196
O13 -0.00103 -0.00013 0.00009
O14 0.00106 -0.00332 0.00004
O15 0.00549 -0.01217 -0.01258
O16 -0.00271 -0.00114 0.00143
O17 -0.00953 -0.00675 0.01201
O18 -0.00217 -0.00676 0.01019
O19 0.00088 0.00582 0.00990
Co1 0.02105 -0.01838 0.03537
Co2 0.00016 0.00366 -0.00356
Co3 0.00027 -0.00069 -0.00191
Co4 0.00591 -0.02330 0.03824
Co5 0.00136 -0.00233 -0.00212
Co6 0.00000 -0.00335 0.00799
Co7 -0.00048 0.00682 -0.00436
Co8 -0.00010 -0.00440 -0.00386
Co9 -0.01204 -0.01253 0.02883
Co10 -0.00261 -0.00701 -0.01504
Co11 0.00777 0.00072 0.00074
Co12 -0.00058 0.00108 -0.00234
Pb1 0.00870 0.00302 -0.00541

O5 moved by -0.00047 -0.00032 -0.01499
O1 -0.00082 -0.00019 -0.00525
O2 -0.00111 -0.00393 -0.01075
O3 0.01344 0.01362 0.01191
O4 0.00054 -0.00239 -0.00324
O5 0.01069 -0.09921 0.12466
O6 -0.00020 -0.00132 0.00931
O7 -0.00184 -0.00134 -0.00094
O8 -0.01241 -0.00622 -0.01643
O9 0.00172 -0.00473 0.00493
O10 0.00171 0.02028 -0.01622
O11 0.00084 0.00038 -0.00193
O12 0.01057 -0.00366 -0.01264
O13 -0.00079 0.00269 -0.00216
O14 -0.00059 0.00197 0.00018
O15 -0.00630 0.01364 0.01234
O16 0.00424 0.00044 0.00000
O17 0.01110 0.00811 -0.01028
O18 -0.00902 0.00761 -0.01272
O19 -0.00616 -0.00262 -0.01298
Co1 -0.01739 0.01773 -0.03138
Co2 0.00073 -0.00216 0.00378
Co3 -0.00384 0.00148 0.00182
Co4 -0.00203 0.02308 -0.03591
Co5 0.00040 0.00202 0.00331
Co6 -0.00310 0.00381 -0.00717
Co7 -0.00050 -0.00595 0.00173
Co8 -0.00111 0.00503 0.00469
Co9 0.00964 0.01094 -0.02598
Co10 -0.00272 0.00348 0.01429
Co11 -0.00213 0.00023 -0.00395
Co12 0.00093 -0.00187 0.00227
Pb1 0.00544 -0.00094 0.01503

O6 moved by 0.01500 0.00010 0.00032
O1 0.00171 -0.00099 0.00200
O2 -0.00233 -0.00074 -0.00303
O3 0.00593 -0.01787 -0.00011
O4 0.00067 -0.00101 0.00016
O5 0.03038 0.00194 -0.00120
O6 -0.15496 0.00462 -0.01882
O7 0.00079 0.00062 0.00018
O8 0.00515 -0.00299 -0.01172
O9 -0.00009 -0.00134 0.00219
O10 -0.00849 -0.00398 -0.00288
O11 -0.00071 0.00044 -0.00086
O12 0.00631 0.00243 0.01261
O13 -0.00065 0.00151 -0.00109
O14 -0.00041 -0.00079 0.00040
O15 0.00255 0.01662 0.00139
O16 0.00034 -0.00052 0.00109
O17 0.00303 -0.00511 0.00665
O18 -0.00533 0.00325 0.00005
O19 0.00102 -0.00150 -0.00761
Co1 0.04467 0.01522 -0.01617
Co2 0.00042 0.00122 -0.00006
Co3 -0.00237 0.00034 -0.00011
Co4 -0.00059 -0.00075 0.00113
Co5 0.00113 -0.00041 0.00029
Co6 0.00936 0.00109 0.00129
Co7 0.00163 -0.00062 -0.00238
Co8 -0.00319 0.00126 0.00032
Co9 0.04380 -0.01406 0.02272
Co10 -0.00428 -0.00255 -0.00088
Co11 0.01493 0.00241 0.01025
Co12 0.00157 -0.00102 0.00013
Pb1 0.00796 0.00325 0.00443

O6 moved by -0.01500 -0.00010 -0.00032
O1 0.00102 0.00009 0.00032
O2 -0.00214 -0.00013 -0.00328
O3 -0.00470 0.01978 0.00029
O4 -0.00040 -0.00308 0.00116
O5 -0.02952 -0.00020 0.00122
O6 0.15417 0.00107 0.01440
O7 0.00060 0.00057 -0.00049
O8 -0.00594 0.00227 0.01168
O9 0.00238 0.00007 -0.00135
O10 0.00995 0.00220 -0.00151
O11 -0.00057 -0.00086 -0.00138
O12 -0.00558 -0.00472 -0.01378
O13 -0.00104 0.00120 -0.00129
O14 0.00054 -0.00132 -0.00105
O15 -0.00406 -0.01493 -0.00109
O16 0.00003 -0.00077 0.00063
O17 -0.00141 0.00612 -0.00445
O18 -0.00546 -0.00240 -0.00190
O19 -0.00649 0.00484 0.00500
Co1 -0.04652 -0.01650 0.02162
Co2 0.00066 0.00051 0.00034
Co3 -0.00117 0.00045 0.00025
Co4 0.00374 -0.00138 0.00021
Co5 0.00098 0.00012 0.00101
Co6 -0.01215 -0.00123 -0.00021
Co7 -0.00242 0.00106 0.00011
Co8 0.00209 -0.00058 0.00098
Co9 -0.04144 0.01130 -0.01746
Co10 -0.00124 -0.00102 -0.00068
Co11 -0.00911 -0.00175 -0.01417
Co12 -0.00148 0.00032 0.00068
Pb1 0.00663 -0.00113 0.00453

O6 moved by 0.00758 0.01294 0.00029
O1 0.00142 -0.00073 0.00141
O2 -0.00213 -0.00107 -0.00345
O3 -0.01567 0.01914 -0.00124
O4 0.00057 -0.00134 0.00037
O5 0.01493 -0.00024 0.00076
O6 -0.07382 -0.11900 -0.02242
O7 0.00076 0.00075 0.00017
O8 -0.00120 -0.00097 0.00099
O9 -0.00057 0.00283 -0.00934
O10 -0.00603 -0.00432 0.00002
O11 -0.00074 0.00036 -0.00064
O12 0.00672 0.00107 0.01202
O13 -0.00065 0.00118 -0.00112
O14 -0.00003 -0.00025 0.00091
O15 0.01826 0.03293 0.00041
O16 0.00046 -0.00019 0.00057
O17 -0.00142 -0.00200 0.00038
O18 -0.00446 0.00651 0.00165
O19 -0.00282 -0.00209 -0.00304
Co1 0.03586 0.02272 -0.01841
Co2 0.00036 0.00084 -0.00003
Co3 -0.00227 0.00031 -0.00002
Co4 0.00067 -0.00610 0.00250
Co5 0.00094 -0.00060 0.00041
Co6 0.00395 0.03070 0.01861
Co7 0.00037 0.00112 -0.00279
Co8 -0.00164 -0.00081 0.00013
Co9 0.01092 0.00707 0.00017
Co10 -0.00227 -0.00225 -0.00102
Co11 0.01138 0.01308 0.01837
Co12 0.00086 0.00012 -0.00097
Pb1 0.00725 0.00123 0.00496

O6 moved by -0.00758 -0.01294 -0.00029
O1 0.00126 -0.00013 0.00081
O2 -0.00235 0.00008 -0.00301
O3 0.01680 -0.01709 0.00144
O4 -0.00032 -0.00270 0.00094
O5 -0.01407 0.00239 -0.00113
O6 0.07742 0.11819 0.01865
O7 0.00054 0.00039 -0.00044
O8 0.00043 0.00003 -0.00115
O9 0.00291 -0.00415 0.01043
O10 0.00755 0.00239 -0.00411
O11 -0.00054 -0.00072 -0.00150
O12 -0.00584 -0.00363 -0.01311
O13 -0.00110 0.00149 -0.00121
O14 0.00023 -0.00173 -0.00151
O15 -0.01987 -0.03137 -0.00003
O16 0.00011 -0.00104 0.00108
O17 0.00293 0.00303 0.00179
O18 -0.00634 -0.00578 -0.00359
O19 -0.00272 0.00539 0.00053
Co1 -0.03757 -0.02327 0.02394
Co2 0.00067 0.00084 0.00033
Co3 -0.00127 0.00049 0.00010
Co4 0.00249 0.00382 -0.00095
Co5 0.00110 0.00034 0.00090
Co6 -0.00708 -0.02694 -0.01524
Co7 -0.00112 -0.00066 0.00047
Co8 0.00046 0.00155 0.00108
Co9 -0.01248 -0.00773 0.00197
Co10 -0.00310 -0.00127 -0.00039
Co11 -0.00577 -0.01208 -0.02251
Co12 -0.00066 -0.00092 0.00161
Pb1 0.00726 0.00082 0.00417

O6 moved by 0.00047 0.00032 0.01499
O1 0.00345 -0.00093 0.00552
O2 -0.00298 0.00318 0.00275
O3 -0.00428 0.00063 -0.00828
O4 -0.00040 -0.00257 0.00358
O5 0.00376 0.00616 -0.00950
O6 -0.01546 -0.01290 -0.26109
O7 0.00471 0.00263 -0.00030
O8 -0.01111 0.00408 0.01427
O9 0.00149 -0.01166 0.01589
O10 0.00230 0.00351 -0.01076
O11 -0.00252 -0.00026 -0.00056
O12 0.00998 0.00370 0.01517
O13 -0.00069 0.00104 -0.00127
O14 -0.00036 -0.00413 -0.00281
O15 0.00414 0.00207 -0.00565
O16 -0.00607 -0.00233 0.00161
O17 0.01103 -0.00936 0.01114
O18 -0.00372 0.01078 0.00303
O19 -0.01519 0.00548 0.01166
Co1 -0.02287 -0.01712 0.05340
Co2 0.00035 0.00308 -0.00149
Co3 0.00077 -0.00022 -0.00015
Co4 0.00094 -0.00306 0.00717
Co5 0.00223 -0.00095 -0.00022
Co6 -0.00120 0.02403 0.04567
Co7 0.00079 -0.00142 -0.00394
Co8 -0.00009 0.00091 0.00195
Co9 0.02346 -0.01631 0.05168
Co10 -0.00385 -0.00225 -0.00996
Co11 0.01243 0.01196 0.07745
Co12 -0.00072 0.00014 -0.00072
Pb1 0.00963 0.00212 -0.00493

O6 moved by -0.00047 -0.00032 -0.01499
O1 -0.00077 0.00003 -0.00331
O2 -0.00132 -0.00477 -0.00970
O3 0.00546 0.00100 0.00816
O4 0.00056 -0.00164 -0.00228
O5 -0.00253 -0.00365 0.00887
O6 0.01589 0.01581 0.26655
O7 -0.00394 -0.00183 0.00017
O8 0.00982 -0.00498 -0.01366
O9 0.00060 0.00973 -0.01421
O10 -0.00070 -0.00496 0.00731
O11 0.00135 0.00000 -0.00138
O12 -0.00890 -0.00585 -0.01563
O13 -0.00110 0.00159 -0.00093
O14 0.00073 0.00268 0.00281
O15 -0.00498 -0.00034 0.00557
O16 0.00750 0.00149 -0.00006
O17 -0.00974 0.01065 -0.00925
O18 -0.00724 -0.01014 -0.00524
O19 0.00998 -0.00221 -0.01462
Co1 0.02271 0.01677 -0.04953
Co2 0.00058 -0.00155 0.00174
Co3 -0.00432 0.00104 0.00004
Co4 0.00215 0.00073 -0.00528
Co5 -0.00045 0.00067 0.00141
Co6 -0.00199 -0.02112 -0.04369
Co7 -0.00173 0.00214 0.00130
Co8 -0.00110 -0.00025 -0.00101
Co9 -0.02264 0.01415 -0.04813
Co10 -0.00152 -0.00125 0.00892
Co11 -0.00804 -0.01293 -0.08978
Co12 0.00103 -0.00096 0.00081
Pb1 0.00461 -0.00008 0.01441

O7 moved by 0.01500 0.00010 0.00032
O1 0.00546 0.00939 0.01698
O2 0.00016 0.00132 -0.00606
O3 0.00119 0.00204 0.00117
O4 -0.00087 0.00152 -0.00258
O5 0.00074 -0.00068 0.00189
O6 -0.00026 0.00051 0.00452
O7 -0.13432 0.00114 -0.01305
O8 0.00185 -0.00293 -0.00650
O9 -0.00058 -0.00031 -0.00264
O10 0.00148 0.00046 -0.00613
O11 0.01635 -0.00222 0.00006
O12 0.00285 0.00067 0.00200
O13 0.00452 -0.01371 -0.00895
O14 0.00335 0.00177 -0.00700
O15 -0.00234 0.00244 0.00147
O16 -0.04146 -0.00292 -0.00153
O17 0.00012 -0.00105 0.00294
O18 -0.00425 -0.00016 0.00339
O19 -0.00384 0.00224 0.00304
Co1 0.00189 0.00071 0.00382
Co2 0.02147 0.00049 0.00596
Co3 0.05553 -0.02733 0.02851
Co4 0.00042 0.00140 -0.00621
Co5 0.06402 0.02583 -0.01678
Co6 -0.00166 -0.00105 0.00158
Co7 -0.00365 0.00028 0.00283
Co8 0.00993 0.00092 0.00255
Co9 -0.00122 -0.00087 0.00160
Co10 -0.00144 -0.00702 -0.00680
Co11 0.00385 -0.00063 -0.00576
Co12 -0.00427 0.00027 0.00433
Pb1 0.00496 0.00747 0.00168

O7 moved by -0.01500 -0.00010 -0.00032
O1 -0.00293 -0.01065 -0.01474
O2 -0.00432 -0.00308 -0.00104
O3 0.00003 -0.00050 -0.00141
O4 0.00052 -0.00541 0.00342
O5 0.00056 0.00340 -0.00266
O6 -0.00028 0.00048 -0.00415
O7 0.13461 0.00411 0.00810
O8 -0.00296 0.00187 0.00699
O9 0.00267 -0.00155 0.00431
O10 0.00007 -0.00197 0.00326
O11 -0.01729 0.00173 -0.00169
O12 -0.00191 -0.00301 -0.00283
O13 -0.00658 0.01691 0.00670
O14 -0.00295 -0.00302 0.00703
O15 0.00170 -0.00077 -0.00154
O16 0.04310 0.00219 0.00313
O17 0.00129 0.00235 -0.00111
O18 -0.00659 0.00088 -0.00555
O19 -0.00129 0.00109 -0.00597
Co1 -0.00024 0.00006 -0.00109
Co2 -0.02066 0.00049 -0.00554
Co3 -0.05542 0.02613 -0.02645
Co4 0.00261 -0.00377 0.00849
Co5 -0.06537 -0.02808 0.02013
Co6 -0.00163 0.00165 -0.00100
Co7 0.00272 0.00053 -0.00563
Co8 -0.01107 -0.00042 -0.00153
Co9 -0.00017 -0.00001 0.00071
Co10 -0.00391 0.00316 0.00588
Co11 0.00182 0.00162 0.00259
Co12 0.00458 -0.00111 -0.00444
Pb1 0.00926 -0.00531 0.00793

O7 moved by 0.00758 0.01294 0.00029
O1 0.00311 0.00289 0.01202
O2 -0.00471 0.00308 0.00294
O3 0.00147 0.00195 0.00128
O4 -0.00217 0.00576 -0.01209
O5 0.00086 -0.00142 0.00227
O6 -0.00025 0.00063 0.00427
O7 -0.06589 -0.14059 -0.01613
O8 -0.00147 -0.00227 -0.00248
O9 0.00010 0.00323 -0.00635
O10 0.00104 0.00017 -0.00630
O11 0.00848 -0.00294 -0.00026
O12 0.00342 -0.00082 0.00202
O13 -0.00441 0.00879 -0.00131
O14 0.00990 0.00999 -0.01002
O15 -0.00241 0.00248 0.00132
O16 -0.02463 -0.03001 0.00018
O17 -0.00058 -0.00119 0.00426
O18 -0.00408 -0.00022 0.00293
O19 -0.00255 0.00204 0.00062
Co1 0.00178 0.00027 0.00360
Co2 0.01392 0.07946 0.03414
Co3 0.00812 0.01489 -0.00013
Co4 0.00142 0.00133 -0.00653
Co5 0.05574 0.04008 -0.01343
Co6 -0.00160 -0.00016 0.00114
Co7 -0.00170 -0.00355 0.00296
Co8 0.00462 0.01009 0.00305
Co9 -0.00147 -0.00097 0.00208
Co10 -0.00194 -0.00162 -0.00520
Co11 0.00281 0.00000 -0.00633
Co12 -0.00317 -0.00229 0.00446
Pb1 0.00620 0.00091 0.00133

O7 moved by -0.00758 -0.01294 -0.00029
O1 -0.00043 -0.00403 -0.00973
O2 0.00071 -0.00480 -0.01022
O3 -0.00049 -0.00053 -0.00146
O4 0.00200 -0.00986 0.01327
O5 0.00039 0.00382 -0.00279
O6 -0.00027 0.00040 -0.00398
O7 0.07057 0.13873 0.01050
O8 0.00035 0.00144 0.00317
O9 0.00198 -0.00497 0.00773
O10 0.00045 -0.00180 0.00337
O11 -0.00937 0.00261 -0.00158
O12 -0.00248 -0.00133 -0.00272
O13 0.00241 -0.00595 -0.00098
O14 -0.00984 -0.01130 0.01031
O15 0.00178 -0.00101 -0.00142
O16 0.02616 0.02933 0.00156
O17 0.00200 0.00248 -0.00233
O18 -0.00682 0.00088 -0.00511
O19 -0.00259 0.00123 -0.00362
Co1 -0.00028 0.00052 -0.00094
Co2 -0.01327 -0.07357 -0.03104
Co3 -0.01175 -0.01381 0.00018
Co4 0.00172 -0.00342 0.00875
Co5 -0.05735 -0.04251 0.01660
Co6 -0.00158 0.00070 -0.00048
Co7 0.00065 0.00433 -0.00582
Co8 -0.00597 -0.00940 -0.00210
Co9 0.00030 0.00012 0.00008
Co10 -0.00331 -0.00193 0.00433
Co11 0.00287 0.00099 0.00319
Co12 0.00357 0.00155 -0.00459
Pb1 0.00789 0.00105 0.00819

O7 moved by 0.00047 0.00032 0.01499
O1 0.00646 0.01309 0.01361
O2 -0.00944 -0.00334 0.00200
O3 0.00014 0.00056 0.00047
O4 0.00653 -0.01342 0.01038
O5 0.00038 0.00114 0.00057
O6 0.00008 0.00064 0.00015
O7 -0.01000 -0.01048 -0.22387
O8 -0.00619 0.00276 0.00913
O9 0.00081 -0.00769 0.00913
O10 0.00002 -0.00095 -0.00035
O11 -0.00200 0.00129 -0.00334
O12 0.00663 0.00258 0.00946
O13 0.00206 -0.00622 -0.00379
O14 0.00354 0.00547 -0.00033
O15 -0.00051 0.00019 0.00081
O16 0.00534 0.00079 -0.02694
O17 0.00110 0.00000 0.00042
O18 -0.00586 0.00092 -0.00187
O19 -0.00307 0.00214 -0.00161
Co1 -0.00110 -0.00060 -0.00195
Co2 0.00821 0.04697 0.05981
Co3 0.02308 -0.02278 0.04849
Co4 0.00196 -0.00134 0.00104
Co5 -0.03188 -0.01224 0.04461
Co6 -0.00120 0.00279 -0.00268
Co7 -0.00121 0.00001 0.00140
Co8 -0.00245 -0.00027 0.05385
Co9 0.00145 -0.00142 -0.00209
Co10 -0.00231 -0.00129 0.00061
Co11 0.00327 0.00091 -0.00026
Co12 0.00073 -0.00138 -0.00256
Pb1 0.00541 0.00117 0.00563

O7 moved by -0.00047 -0.00032 -0.01499
O1 -0.00346 -0.01392 -0.01115
O2 0.00506 0.00166 -0.00893
O3 0.00112 0.00093 -0.00079
O4 -0.00647 0.00868 -0.00931
O5 0.00106 0.00147 -0.00131
O6 -0.00062 0.00032 0.00024
O7 0.00983 0.01036 0.22635
O8 0.00504 -0.00376 -0.00867
O9 0.00127 0.00590 -0.00772
O10 0.00151 -0.00055 -0.00266
O11 0.00081 -0.00134 0.00168
O12 -0.00568 -0.00495 -0.01042
O13 -0.00414 0.00890 0.00162
O14 -0.00299 -0.00698 0.00037
O15 -0.00008 0.00148 -0.00092
O16 -0.00391 -0.00157 0.02801
O17 0.00031 0.00129 0.00142
O18 -0.00499 -0.00013 -0.00038
O19 -0.00200 0.00134 -0.00142
Co1 0.00266 0.00135 0.00463
Co2 -0.00717 -0.04288 -0.05764
Co3 -0.02498 0.02255 -0.04718
Co4 0.00104 -0.00098 0.00126
Co5 0.03231 0.01141 -0.04204
Co6 -0.00209 -0.00214 0.00327
Co7 0.00013 0.00069 -0.00411
Co8 0.00170 0.00112 -0.06073
Co9 -0.00285 0.00058 0.00450
Co10 -0.00321 -0.00245 -0.00125
Co11 0.00236 0.00009 -0.00292
Co12 -0.00038 0.00059 0.00246
Pb1 0.00877 0.00093 0.00393

O8 moved by 0.01500 0.00010 0.00032
O1 0.00107 -0.00046 0.00087
O2 -0.00238 -0.00195 -0.00454
O3 -0.00930 0.00220 0.00047
O4 0.00149 -0.00223 0.00084
O5 0.00865 0.00521 0.01180
O6 0.00527 -0.00337 -0.01005
O7 0.00274 -0.00201 -0.00557
O8 -0.21489 0.05600 0.00363
O9 0.01043 -0.01432 0.00721
O10 0.00565 0.01651 0.00154
O11 0.00028 -0.00275 -0.00094
O12 0.04548 -0.00646 0.01048
O13 -0.00232 0.00450 -0.00532
O14 -0.01235 0.00515 -0.00278
O15 -0.00506 -0.00195 0.00374
O16 0.00088 0.00000 0.00094
O17 0.00047 0.00085 0.00061
O18 -0.00533 -0.00003 -0.00096
O19 -0.00223 0.00157 -0.00197
Co1 0.01287 -0.00482 -0.00695
Co2 0.00150 0.00194 -0.00040
Co3 -0.00181 -0.00023 0.00143
Co4 0.00364 0.00191 -0.00137
Co5 -0.00004 -0.00174 -0.00011
Co6 0.02749 0.00546 -0.01469
Co7 0.06694 -0.02649 0.02620
Co8 0.05878 -0.02945 -0.01934
Co9 -0.00500 -0.00035 -0.00121
Co10 -0.00261 -0.00204 0.00018
Co11 0.00300 0.00057 0.00046
Co12 -0.00014 -0.00270 0.00054
Pb1 0.00679 0.00146 0.00561

O8 moved by -0.01500 -0.00010 -0.00032
O1 0.00159 -0.00048 0.00134
O2 -0.00188 0.00018 -0.00254
O3 0.01029 -0.00072 -0.00064
O4 -0.00121 -0.00197 0.00028
O5 -0.00724 -0.00276 -0.01251
O6 -0.00582 0.00450 0.01040
O7 -0.00203 0.00280 0.00530
O8 0.21324 -0.05907 -0.00677
O9 -0.00851 0.01272 -0.00563
O10 -0.00427 -0.01835 -0.00456
O11 -0.00165 0.00245 -0.00097
O12 -0.04364 0.00409 -0.01102
O13 0.00041 -0.00190 0.00314
O14 0.01301 -0.00659 0.00360
O15 0.00426 0.00370 -0.00384
O16 0.00063 -0.00070 0.00044
O17 0.00091 0.00039 0.00129
O18 -0.00562 0.00077 -0.00126
O19 -0.00292 0.00175 -0.00092
Co1 -0.01138 0.00551 0.00970
Co2 -0.00054 -0.00035 0.00050
Co3 -0.00174 0.00099 -0.00148
Co4 -0.00049 -0.00404 0.00351
Co5 0.00177 0.00123 0.00121
Co6 -0.02897 -0.00389 0.01390
Co7 -0.06454 0.02537 -0.02668
Co8 -0.06508 0.03333 0.02242
Co9 0.00371 -0.00047 0.00350
Co10 -0.00275 -0.00157 -0.00112
Co11 0.00269 0.00033 -0.00369
Co12 0.00042 0.00206 -0.00052
Pb1 0.00731 0.00068 0.00392

O8 moved by 0.00758 0.01294 0.00029
O1 0.00133 -0.00059 0.00122
O2 -0.00230 -0.00126 -0.00385
O3 -0.01148 0.01182 -0.00975
O4 -0.00003 -0.00180 0.00027
O5 0.01390 -0.00327 0.01057
O6 0.00017 -0.00055 -0.00081
O7 -0.00053 -0.00136 0.00012
O8 -0.05910 -0.10247 -0.01079
O9 -0.01686 0.01953 -0.00185
O10 0.01635 0.02820 0.00000
O11 0.00472 -0.00309 0.00743
O12 0.02953 -0.00751 0.00564
O13 -0.00589 0.00352 -0.00586
O14 -0.00013 -0.00234 0.00266
O15 -0.00547 -0.00579 0.00037
O16 0.00148 0.00018 0.00045
O17 0.00077 0.00030 0.00043
O18 -0.00561 0.00015 -0.00107
O19 -0.00227 0.00190 -0.00169
Co1 0.00201 0.03054 0.01350
Co2 0.00087 0.00125 -0.00087
Co3 -0.00181 0.00015 -0.00042
Co4 0.00699 0.00578 0.00128
Co5 0.00084 -0.00022 0.00057
Co6 0.01629 0.01331 -0.00354
Co7 0.00923 0.02108 -0.00604
Co8 0.00468 0.00268 -0.00163
Co9 -0.00282 -0.00496 -0.00028
Co10 -0.00272 -0.00186 -0.00013
Co11 0.00258 0.00006 -0.00060
Co12 -0.00154 -0.00438 -0.00043
Pb1 0.00682 0.00099 0.00544

O8 moved by -0.00758 -0.01294 -0.00029
O1 0.00131 -0.00033 0.00093
O2 -0.00201 -0.00035 -0.00311
O3 0.01213 -0.00993 0.00928
O4 0.00022 -0.00236 0.00079
O5 -0.01260 0.00589 -0.01139
O6 -0.00058 0.00168 0.00142
O7 0.00142 0.00216 -0.00040
O8 0.05576 0.10315 0.01533
O9 0.01901 -0.02136 0.00312
O10 -0.01503 -0.02983 -0.00318
O11 -0.00605 0.00284 -0.00900
O12 -0.02823 0.00498 -0.00644
O13 0.00401 -0.00092 0.00390
O14 0.00090 0.00079 -0.00234
O15 0.00438 0.00749 -0.00049
O16 -0.00011 -0.00099 0.00098
O17 0.00058 0.00091 0.00150
O18 -0.00525 0.00053 -0.00109
O19 -0.00293 0.00142 -0.00123
Co1 -0.00024 -0.03196 -0.01276
Co2 0.00004 0.00031 0.00106
Co3 -0.00171 0.00063 0.00038
Co4 -0.00369 -0.00805 0.00085
Co5 0.00094 -0.00011 0.00063
Co6 -0.01754 -0.01216 0.00280
Co7 -0.01030 -0.02019 0.00313
Co8 -0.00560 -0.00208 0.00201
Co9 0.00141 0.00397 0.00262
Co10 -0.00263 -0.00179 -0.00077
Co11 0.00308 0.00091 -0.00267
Co12 0.00187 0.00361 0.00034
Pb1 0.00737 0.00113 0.00409

O8 moved by 0.00047 0.00032 0.01499
O1 0.00133 -0.00041 0.00131
O2 -0.00191 -0.00355 -0.00526
O3 0.00839 -0.01228 0.01072
O4 0.00070 -0.00249 0.00034
O5 0.01540 -0.00037 0.01616
O6 -0.01219 0.00828 0.01395
O7 -0.00654 0.00103 0.00894
O8 0.00069 -0.01733 -0.14862
O9 -0.00145 0.00705 -0.00547
O10 0.00261 -0.00059 -0.00858
O11 0.00853 -0.00578 0.01108
O12 -0.00723 -0.00199 -0.00607
O13 0.00525 -0.00001 0.00423
O14 -0.00521 0.00648 -0.00931
O15 0.00297 0.00018 -0.00434
O16 0.00412 0.00282 -0.00123
O17 0.00103 0.00051 0.00146
O18 -0.00562 0.00090 -0.00059
O19 -0.00291 0.00132 -0.00057
Co1 -0.00240 0.01663 0.02789
Co2 0.00054 -0.00079 -0.00090
Co3 -0.00202 0.00084 -0.00341
Co4 -0.00252 0.00242 -0.00195
Co5 -0.00067 -0.00021 -0.00122
Co6 -0.01016 0.00176 0.02008
Co7 0.02022 -0.01367 0.05661
Co8 -0.01721 0.00920 0.01845
Co9 0.00021 0.00072 0.00794
Co10 -0.00189 -0.00219 -0.00086
Co11 0.00256 0.00042 -0.00266
Co12 -0.00024 -0.00029 -0.00199
Pb1 0.00559 0.00140 0.00416

O8 moved by -0.00047 -0.00032 -0.01499
O1 0.00125 -0.00057 0.00096
O2 -0.00228 0.00182 -0.00175
O3 -0.00700 0.01386 -0.01131
O4 -0.00050 -0.00175 0.00068
O5 -0.01409 0.00290 -0.01726
O6 0.01171 -0.00745 -0.01392
O7 0.00730 -0.00011 -0.00909
O8 -0.00522 0.01903 0.14928
O9 0.00331 -0.00862 0.00665
O10 -0.00066 -0.00104 0.00560
O11 -0.00955 0.00546 -0.01232
O12 0.00784 -0.00027 0.00504
O13 -0.00696 0.00267 -0.00622
O14 0.00622 -0.00805 0.00948
O15 -0.00345 0.00193 0.00424
O16 -0.00277 -0.00364 0.00272
O17 0.00035 0.00073 0.00040
O18 -0.00522 -0.00016 -0.00157
O19 -0.00219 0.00212 -0.00239
Co1 0.00415 -0.01804 -0.02665
Co2 0.00042 0.00230 0.00101
Co3 -0.00150 -0.00003 0.00328
Co4 0.00556 -0.00464 0.00409
Co5 0.00243 -0.00014 0.00238
Co6 0.00771 -0.00086 -0.02031
Co7 -0.01930 0.01307 -0.05654
Co8 0.01565 -0.00830 -0.01767
Co9 -0.00189 -0.00146 -0.00538
Co10 -0.00356 -0.00158 -0.00005
Co11 0.00310 0.00057 -0.00055
Co12 0.00053 -0.00046 0.00209
Pb1 0.00859 0.00072 0.00535

O9 moved by 0.01500 0.00010 0.00032
O1 0.00131 -0.00014 0.00102
O2 -0.00217 -0.00119 -0.00407
O3 0.00332 -0.00855 -0.00562
O4 -0.00014 -0.00202 0.00039
O5 -0.00693 0.00220 -0.00061
O6 -0.00145 -0.00102 0.00102
O7 -0.00130 0.00017 -0.00018
O8 0.00913 -0.02663 -0.00209
O9 -0.11188 -0.00259 0.00744
O10 0.02854 -0.00007 -0.00201
O11 -0.00280 -0.00182 -0.00061
O12 0.00885 0.02543 0.00419
O13 -0.00056 -0.00449 -0.00875
O14 0.00005 0.00607 0.00660
O15 0.00227 0.01178 0.00908
O16 0.00106 0.00006 0.00078
O17 0.00072 0.00039 0.00044
O18 -0.00559 0.00054 -0.00177
O19 -0.00258 0.00168 -0.00172
Co1 0.02608 -0.00829 0.01300
Co2 0.00021 0.00037 0.00042
Co3 -0.00163 0.00027 -0.00056
Co4 0.00600 -0.00100 0.00125
Co5 0.00138 -0.00039 0.00133
Co6 -0.00605 0.00146 -0.00053
Co7 0.02230 -0.00178 -0.00729
Co8 0.00312 0.00508 -0.00145
Co9 0.02621 0.00529 -0.01156
Co10 -0.00271 -0.00152 0.00010
Co11 0.00250 0.00038 -0.00181
Co12 -0.00415 -0.00071 -0.00141
Pb1 0.00688 0.00102 0.00532

O9 moved by -0.01500 -0.00010 -0.00032
O1 0.00134 -0.00077 0.00116
O2 -0.00212 -0.00046 -0.00289
O3 -0.00244 0.00972 0.00534
O4 0.00036 -0.00218 0.00073
O5 0.00832 -0.00019 0.00032
O6 0.00094 0.00210 -0.00051
O7 0.00207 0.00074 -0.00010
O8 -0.01038 0.02604 0.00244
O9 0.11352 -0.00209 -0.00194
O10 -0.02698 -0.00165 -0.00113
O11 0.00141 0.00190 -0.00086
O12 -0.00790 -0.02719 -0.00491
O13 -0.00124 0.00697 0.00689
O14 0.00041 -0.00747 -0.00627
O15 -0.00276 -0.01043 -0.00932
O16 0.00036 -0.00081 0.00064
O17 0.00063 0.00084 0.00149
O18 -0.00535 0.00015 -0.00035
O19 -0.00257 0.00165 -0.00116
Co1 -0.02658 0.01028 -0.01214
Co2 0.00067 0.00118 -0.00020
Co3 -0.00187 0.00054 0.00047
Co4 -0.00289 -0.00069 0.00083
Co5 0.00038 0.00004 -0.00017
Co6 0.00280 -0.00101 0.00138
Co7 -0.02286 0.00234 0.00395
Co8 -0.00425 -0.00401 0.00177
Co9 -0.02536 -0.00496 0.01194
Co10 -0.00267 -0.00213 -0.00109
Co11 0.00324 0.00049 -0.00144
Co12 0.00446 -0.00008 0.00128
Pb1 0.00729 0.00112 0.00418

O9 moved by 0.00758 0.01294 0.00029
O1 0.00100 0.00030 0.00097
O2 -0.00234 -0.00054 -0.00328
O3 -0.00314 -0.00339 0.00370
O4 0.00103 -0.00178 0.00051
O5 -0.00258 0.00101 0.00279
O6 -0.00130 0.00349 -0.00855
O7 0.00012 0.00409 -0.00605
O8 -0.00753 0.01321 0.00559
O9 -0.05567 -0.23226 0.00647
O10 0.01424 -0.00213 -0.00104
O11 -0.00108 -0.01628 -0.00662
O12 0.01774 0.03994 0.00977
O13 0.00213 -0.00190 -0.00794
O14 -0.00246 0.00218 -0.00145
O15 0.00716 0.00688 0.01371
O16 0.00090 -0.00130 0.00185
O17 0.00036 0.00060 0.00066
O18 -0.00513 0.00015 -0.00102
O19 -0.00244 0.00165 -0.00178
Co1 0.00773 0.01017 -0.00502
Co2 0.00006 0.00151 0.00144
Co3 -0.00027 -0.00031 -0.00095
Co4 0.00349 -0.00169 -0.00207
Co5 0.00040 -0.00003 0.00146
Co6 -0.00348 -0.00201 -0.00111
Co7 0.00269 0.08086 0.03479
Co8 0.00383 0.07968 -0.02282
Co9 0.01860 0.01754 -0.01800
Co10 -0.00267 -0.00169 -0.00030
Co11 0.00283 0.00095 -0.00087
Co12 -0.00135 0.00024 0.00044
Pb1 0.00709 0.00088 0.00504

O9 moved by -0.00758 -0.01294 -0.00029
O1 0.00154 -0.00118 0.00114
O2 -0.00194 -0.00117 -0.00374
O3 0.00417 0.00489 -0.00373
O4 -0.00086 -0.00235 0.00058
O5 0.00377 0.00149 -0.00341
O6 0.00076 -0.00255 0.00895
O7 0.00059 -0.00330 0.00574
O8 0.00641 -0.01444 -0.00502
O9 0.05557 0.23115 -0.00898
O10 -0.01293 0.00054 -0.00200
O11 -0.00053 0.01624 0.00562
O12 -0.01645 -0.04125 -0.01038
O13 -0.00400 0.00436 0.00578
O14 0.00286 -0.00349 0.00141
O15 -0.00772 -0.00501 -0.01386
O16 0.00067 0.00059 -0.00046
O17 0.00102 0.00063 0.00122
O18 -0.00576 0.00051 -0.00111
O19 -0.00275 0.00164 -0.00115
Co1 -0.00630 -0.00930 0.00780
Co2 0.00079 0.00003 -0.00121
Co3 -0.00306 0.00120 0.00070
Co4 -0.00033 -0.00063 0.00418
Co5 0.00119 -0.00026 -0.00038
Co6 0.00020 0.00247 0.00189
Co7 -0.00362 -0.07584 -0.03493
Co8 -0.00478 -0.08571 0.02619
Co9 -0.01767 -0.01732 0.01832
Co10 -0.00263 -0.00199 -0.00062
Co11 0.00287 0.00003 -0.00235
Co12 0.00180 -0.00121 -0.00037
Pb1 0.00706 0.00123 0.00452

O9 moved by 0.00047 0.00032 0.01499
O1 0.00123 0.00013 0.00095
O2 -0.00179 -0.00371 -0.00578
O3 -0.00617 0.00997 0.00937
O4 0.00045 -0.00212 0.00000
O5 -0.00052 0.00384 -0.00450
O6 0.00121 -0.01199 0.01511
O7 -0.00329 -0.00584 0.00843
O8 0.00611 -0.00747 -0.00589
O9 0.00583 -0.00118 -0.15811
O10 0.00121 -0.00030 -0.00594
O11 0.00233 -0.00666 -0.01290
O12 -0.00320 -0.00726 -0.00478
O13 0.00019 0.00899 0.00764
O14 -0.00135 0.01135 0.01067
O15 0.00738 0.01300 0.01346
O16 0.00514 0.00144 -0.00103
O17 0.00167 0.00076 0.00110
O18 -0.00584 0.00118 -0.00254
O19 -0.00258 0.00146 -0.00155
Co1 0.00882 -0.00680 0.02400
Co2 0.00004 -0.00017 -0.00284
Co3 -0.00260 -0.00030 -0.00091
Co4 0.00113 -0.00759 -0.00034
Co5 0.00083 -0.00044 0.00013
Co6 -0.00066 0.00138 0.00529
Co7 -0.01068 0.03924 0.06887
Co8 -0.00271 -0.02333 0.01845
Co9 -0.00805 -0.00568 0.02400
Co10 -0.00240 -0.00152 0.00057
Co11 0.00230 -0.00017 -0.00320
Co12 0.00023 -0.00139 -0.00248
Pb1 0.00573 0.00117 0.00509

O9 moved by -0.00047 -0.00032 -0.01499
O1 0.00131 -0.00108 0.00127
O2 -0.00241 0.00196 -0.00124
O3 0.00754 -0.00883 -0.00999
O4 -0.00027 -0.00214 0.00098
O5 0.00202 -0.00172 0.00402
O6 -0.00180 0.01326 -0.01504
O7 0.00403 0.00670 -0.00860
O8 -0.00719 0.00616 0.00630
O9 -0.00319 -0.00530 0.15897
O10 0.00031 -0.00096 0.00295
O11 -0.00372 0.00693 0.01143
O12 0.00408 0.00471 0.00388
O13 -0.00215 -0.00601 -0.00951
O14 0.00179 -0.01243 -0.01042
O15 -0.00801 -0.01160 -0.01386
O16 -0.00367 -0.00232 0.00251
O17 -0.00029 0.00050 0.00076
O18 -0.00497 -0.00043 0.00042
O19 -0.00252 0.00201 -0.00143
Co1 -0.00866 0.00866 -0.02242
Co2 0.00086 0.00166 0.00299
Co3 -0.00084 0.00112 0.00076
Co4 0.00199 0.00575 0.00242
Co5 0.00090 0.00019 0.00105
Co6 -0.00273 -0.00102 -0.00469
Co7 0.00938 -0.03533 -0.06841
Co8 0.00146 0.02349 -0.01774
Co9 0.00785 0.00581 -0.02259
Co10 -0.00307 -0.00234 -0.00142
Co11 0.00336 0.00113 0.00000
Co12 0.00014 0.00050 0.00257
Pb1 0.00845 0.00096 0.00445

O10 moved by 0.01500 0.00010 0.00032
O1 0.00147 -0.00054 0.00135
O2 -0.00245 0.00050 -0.00197
O3 0.01240 0.00852 0.01939
O4 -0.00012 -0.00193 0.00092
O5 -0.00205 0.00148 -0.00073
O6 -0.00957 -0.00194 0.00238
O7 0.00138 0.00053 -0.00092
O8 0.00457 0.01496 0.00087
O9 0.02882 -0.00112 0.00009
O10 -0.14698 -0.00041 0.00180
O11 -0.00225 -0.00009 -0.00210
O12 0.00561 -0.01820 -0.00365
O13 0.00289 0.00274 0.00336
O14 0.00271 -0.00608 -0.00691
O15 0.01557 -0.00424 -0.02007
O16 -0.00088 -0.00102 0.00134
O17 0.00040 0.00090 0.00233
O18 -0.00525 0.00024 -0.00050
O19 -0.00295 0.00177 -0.00085
Co1 0.04704 0.01763 -0.02027
Co2 -0.00037 0.00215 0.00018
Co3 -0.00169 -0.00012 0.00024
Co4 -0.00390 -0.00115 -0.00006
Co5 0.00199 0.00109 0.00110
Co6 0.00757 -0.00220 0.00079
Co7 -0.00277 0.00090 0.00061
Co8 -0.00428 -0.00031 0.00132
Co9 0.03713 -0.01435 0.02077
Co10 -0.00270 -0.00179 -0.00164
Co11 0.00410 0.00013 -0.00265
Co12 0.00678 0.00122 0.00038
Pb1 0.00776 0.00075 0.00343

O10 moved by -0.01500 -0.00010 -0.00032
O1 0.00122 -0.00035 0.00090
O2 -0.00208 -0.00120 -0.00423
O3 -0.01085 -0.00681 -0.01935
O4 0.00040 -0.00206 0.00041
O5 0.00308 0.00019 0.00082
O6 0.00885 0.00291 -0.00102
O7 0.00012 0.00076 0.00056
O8 -0.00550 -0.01602 -0.00112
O9 -0.02670 -0.00010 0.00106
O10 0.14846 -0.00573 -0.00018
O11 0.00098 -0.00024 -0.00035
O12 -0.00490 0.01566 0.00235
O13 -0.00464 0.00001 -0.00582
O14 -0.00262 0.00378 0.00596
O15 -0.01706 0.00633 0.02022
O16 0.00106 -0.00038 0.00038
O17 0.00102 0.00010 -0.00010
O18 -0.00546 0.00041 -0.00123
O19 -0.00245 0.00154 -0.00175
Co1 -0.04224 -0.01484 0.02072
Co2 0.00152 -0.00042 0.00016
Co3 -0.00187 0.00094 -0.00003
Co4 0.00706 -0.00087 0.00115
Co5 0.00019 -0.00134 0.00026
Co6 -0.01083 0.00315 0.00027
Co7 0.00205 -0.00069 -0.00277
Co8 0.00318 0.00121 0.00004
Co9 -0.04111 0.01557 -0.02074
Co10 -0.00270 -0.00182 0.00006
Co11 0.00152 0.00066 -0.00161
Co12 -0.00662 -0.00164 -0.00024
Pb1 0.00690 0.00134 0.00558

O10 moved by 0.00758 0.01294 0.00029
O1 0.00119 -0.00049 0.00130
O2 -0.00234 0.00038 -0.00228
O3 0.01538 0.00189 0.01972
O4 0.00007 -0.00212 0.00134
O5 0.00192 0.01234 -0.01916
O6 -0.00757 -0.00231 0.00527
O7 0.00205 0.00086 -0.00076
O8 0.01709 0.02750 -0.00035
O9 0.01585 -0.00266 0.00058
O10 -0.07290 -0.11516 0.00159
O11 -0.00010 0.00299 -0.00632
O12 -0.01259 0.01102 -0.00248
O13 0.00306 0.00076 0.00264
O14 -0.00074 -0.00422 -0.00226
O15 -0.00318 -0.00318 0.00121
O16 -0.00162 -0.00152 0.00128
O17 0.00050 0.00082 0.00171
O18 -0.00501 0.00040 -0.00017
O19 -0.00315 0.00182 -0.00089
Co1 0.03905 0.02688 -0.01836
Co2 0.00025 0.00227 0.00031
Co3 -0.00290 0.00025 0.00042
Co4 -0.00104 -0.00568 -0.00094
Co5 0.00184 -0.00003 0.00118
Co6 0.00237 0.03798 0.01299
Co7 -0.00152 -0.00033 0.00061
Co8 -0.00220 -0.00512 0.00097
Co9 0.00517 0.00841 0.00430
Co10 -0.00281 -0.00155 -0.00137
Co11 0.00304 0.00110 -0.00380
Co12 0.00289 0.00599 -0.00166
Pb1 0.00793 0.00069 0.00368

O10 moved by -0.00758 -0.01294 -0.00029
O1 0.00151 -0.00038 0.00098
O2 -0.00215 -0.00116 -0.00399
O3 -0.01429 0.00029 -0.01967
O4 0.00024 -0.00193 -0.00006
O5 -0.00125 -0.01046 0.01875
O6 0.00711 0.00368 -0.00380
O7 -0.00057 0.00039 0.00041
O8 -0.01779 -0.02855 0.00031
O9 -0.01359 0.00142 0.00044
O10 0.07028 0.11487 -0.00022
O11 -0.00119 -0.00333 0.00408
O12 0.01331 -0.01349 0.00127
O13 -0.00482 0.00192 -0.00510
O14 0.00097 0.00195 0.00124
O15 0.00127 0.00492 -0.00066
O16 0.00189 0.00014 0.00043
O17 0.00091 0.00025 0.00046
O18 -0.00574 0.00035 -0.00158
O19 -0.00220 0.00153 -0.00174
Co1 -0.03415 -0.02452 0.01900
Co2 0.00084 -0.00057 0.00005
Co3 -0.00068 0.00054 -0.00022
Co4 0.00439 0.00354 0.00209
Co5 0.00031 -0.00022 0.00021
Co6 -0.00471 -0.04072 -0.01437
Co7 0.00073 0.00077 -0.00288
Co8 0.00118 0.00583 0.00037
Co9 -0.00583 -0.00929 -0.00189
Co10 -0.00268 -0.00207 -0.00014
Co11 0.00255 -0.00034 -0.00046
Co12 -0.00254 -0.00680 0.00168
Pb1 0.00669 0.00140 0.00536

O10 moved by 0.00047 0.00032 0.01499
O1 0.00195 -0.00091 0.00232
O2 -0.00132 -0.00567 -0.00633
O3 0.01635 0.00970 0.01967
O4 -0.00089 -0.00259 0.00109
O5 -0.00020 -0.01464 0.01447
O6 -0.00103 0.00330 -0.00839
O7 -0.00417 -0.00244 0.00121
O8 0.00327 0.00066 -0.00715
O9 0.00164 0.00004 -0.00399
O10 0.00429 0.00062 -0.31995
O11 -0.00291 -0.00424 0.00837
O12 -0.00139 -0.00265 -0.00889
O13 0.00551 0.00146 0.00883
O14 -0.00165 0.00868 0.01257
O15 -0.01829 0.00937 0.01513
O16 0.00819 0.00459 -0.00317
O17 0.00021 0.00081 0.00187
O18 -0.00538 -0.00012 -0.00045
O19 -0.00245 0.00151 -0.00074
Co1 -0.01827 -0.01094 0.04831
Co2 -0.00155 0.00101 -0.00200
Co3 0.00001 -0.00026 -0.00261
Co4 0.00097 -0.00228 0.00004
Co5 -0.00256 -0.00228 -0.00079
Co6 -0.00086 0.02545 0.04996
Co7 -0.00245 0.00118 -0.00363
Co8 -0.00136 -0.00004 -0.00038
Co9 0.01957 -0.01361 0.05099
Co10 -0.00150 -0.00309 -0.00162
Co11 0.00352 0.00114 -0.00116
Co12 -0.00152 -0.00568 0.13274
Pb1 0.00423 0.00193 0.00402

O10 moved by -0.00047 -0.00032 -0.01499
O1 0.00080 0.00003 -0.00007
O2 -0.00305 0.00425 -0.00045
O3 -0.01574 -0.00816 -0.02002
O4 0.00107 -0.00157 0.00017
O5 0.00134 0.01732 -0.01508
O6 0.00074 -0.00227 0.00948
O7 0.00515 0.00332 -0.00145
O8 -0.00418 -0.00155 0.00720
O9 0.00057 -0.00157 0.00498
O10 -0.00210 -0.00111 0.30936
O11 0.00164 0.00422 -0.01032
O12 0.00222 0.00031 0.00771
O13 -0.00746 0.00097 -0.01113
O14 0.00239 -0.01040 -0.01286
O15 0.01757 -0.00805 -0.01511
O16 -0.00706 -0.00541 0.00456
O17 0.00119 0.00035 0.00020
O18 -0.00548 0.00082 -0.00155
O19 -0.00280 0.00182 -0.00203
Co1 0.02182 0.01292 -0.04646
Co2 0.00244 0.00052 0.00231
Co3 -0.00356 0.00107 0.00264
Co4 0.00215 0.00015 0.00164
Co5 0.00439 0.00195 0.00216
Co6 -0.00203 -0.02812 -0.05070
Co7 0.00145 -0.00048 0.00106
Co8 0.00022 0.00068 0.00154
Co9 -0.02337 0.01433 -0.05045
Co10 -0.00390 -0.00057 0.00039
Co11 0.00217 -0.00028 -0.00245
Co12 0.00132 0.00432 -0.12012
Pb1 0.01006 0.00022 0.00530

O11 moved by 0.01500 0.00010 0.00032
O1 0.00319 0.00048 0.00092
O2 -0.00135 0.00256 0.00278
O3 0.00056 0.00101 -0.00105
O4 -0.01632 -0.00724 0.01167
O5 0.00045 0.00194 -0.00183
O6 -0.00026 0.00047 -0.00173
O7 0.01705 0.00091 -0.00185
O8 0.00017 0.00527 0.00924
O9 -0.00114 -0.00034 0.00340
O10 -0.00086 0.00068 -0.00347
O11 -0.13131 -0.01562 0.02622
O12 0.00163 -0.00567 -0.00630
O13 0.00618 0.01868 0.00005
O14 0.00930 -0.02569 -0.00425
O15 -0.00011 0.00016 -0.00164
O16 -0.00015 -0.00274 0.00601
O17 0.00108 0.00066 0.00068
O18 -0.00536 0.00091 -0.00151
O19 -0.00286 0.00192 -0.00300
Co1 0.00108 -0.00089 0.00241
Co2 -0.00114 0.00034 -0.00157
Co3 0.06502 0.02474 -0.04485
Co4 0.00141 -0.00166 0.00371
Co5 0.02597 -0.00207 0.01076
Co6 -0.00149 0.00062 0.00170
Co7 0.02270 -0.00089 -0.00795
Co8 -0.00542 0.00068 -0.00193
Co9 -0.00118 -0.00047 0.00342
Co10 -0.00318 0.00180 -0.00044
Co11 0.00209 0.00081 -0.00015
Co12 0.00493 0.00207 -0.00213
Pb1 0.00927 -0.00341 0.00301

O11 moved by -0.01500 -0.00010 -0.00032
O1 -0.00060 -0.00149 0.00102
O2 -0.00295 -0.00424 -0.00984
O3 0.00064 0.00057 0.00085
O4 0.01624 0.00288 -0.01055
O5 0.00074 0.00082 0.00103
O6 -0.00023 0.00056 0.00213
O7 -0.01666 -0.00013 0.00202
O8 -0.00124 -0.00634 -0.00899
O9 0.00324 -0.00158 -0.00209
O10 0.00233 -0.00233 0.00070
O11 0.13176 0.01886 -0.03334
O12 -0.00076 0.00332 0.00532
O13 -0.00790 -0.01594 -0.00203
O14 -0.00877 0.02396 0.00438
O15 -0.00059 0.00159 0.00159
O16 0.00187 0.00214 -0.00491
O17 0.00030 0.00058 0.00116
O18 -0.00551 -0.00022 -0.00070
O19 -0.00237 0.00140 0.00013
Co1 0.00066 0.00169 0.00038
Co2 0.00207 0.00116 0.00179
Co3 -0.07178 -0.02568 0.04787
Co4 0.00164 -0.00078 -0.00142
Co5 -0.02233 0.00093 -0.00786
Co6 -0.00176 -0.00007 -0.00110
Co7 -0.02371 0.00185 0.00558
Co8 0.00425 0.00002 0.00277
Co9 -0.00020 -0.00038 -0.00117
Co10 -0.00215 -0.00555 -0.00040
Co11 0.00361 0.00019 -0.00301
Co12 -0.00478 -0.00343 0.00241
Pb1 0.00492 0.00565 0.00661

O11 moved by 0.00758 0.01294 0.00029
O1 -0.00147 -0.00036 0.00558
O2 0.00105 -0.00142 0.00223
O3 -0.00015 0.00155 -0.00011
O4 -0.00965 -0.01463 0.01075
O5 0.00004 0.00147 -0.00139
O6 0.00031 0.00075 -0.00090
O7 0.00723 -0.00109 0.00002
O8 -0.00228 0.00099 0.00029
O9 -0.00133 -0.01588 -0.00374
O10 0.00001 0.00305 -0.00598
O11 -0.07918 -0.23065 0.04772
O12 0.00350 -0.00466 -0.00691
O13 0.01441 0.03200 -0.00085
O14 -0.00609 0.01073 0.00197
O15 0.00091 0.00147 -0.00017
O16 0.00449 0.00321 -0.00512
O17 0.00086 0.00054 0.00166
O18 -0.00528 0.00062 -0.00070
O19 -0.00273 0.00301 -0.00215
Co1 -0.00073 0.00198 0.00229
Co2 -0.00044 -0.00241 0.00088
Co3 0.05027 0.05230 -0.04647
Co4 0.00156 -0.00196 0.00169
Co5 0.00582 0.00859 -0.00015
Co6 -0.00184 -0.00056 0.00365
Co7 0.00807 0.06670 0.02433
Co8 -0.00252 -0.00060 0.00094
Co9 0.00118 0.00166 0.00231
Co10 -0.00277 0.00153 -0.00230
Co11 0.00235 0.00080 -0.00115
Co12 0.00631 0.08336 -0.02708
Pb1 0.00806 -0.00210 -0.00080

O11 moved by -0.00758 -0.01294 -0.00029
O1 0.00423 -0.00059 -0.00356
O2 -0.00535 -0.00026 -0.00924
O3 0.00122 -0.00010 -0.00008
O4 0.00950 0.01060 -0.00929
O5 0.00118 0.00099 0.00084
O6 -0.00081 0.00035 0.00132
O7 -0.00640 0.00201 -0.00038
O8 0.00126 -0.00185 0.00029
O9 0.00363 0.01414 0.00469
O10 0.00142 -0.00465 0.00337
O11 0.08121 0.22991 -0.04781
O12 -0.00259 0.00260 0.00621
O13 -0.01655 -0.02991 -0.00137
O14 0.00676 -0.01206 -0.00206
O15 -0.00168 0.00009 0.00008
O16 -0.00302 -0.00396 0.00653
O17 0.00053 0.00071 0.00024
O18 -0.00565 0.00010 -0.00149
O19 -0.00249 0.00030 -0.00062
Co1 0.00253 -0.00120 0.00048
Co2 0.00130 0.00381 -0.00051
Co3 -0.05692 -0.05374 0.04948
Co4 0.00156 -0.00018 0.00045
Co5 -0.00383 -0.00901 0.00164
Co6 -0.00131 0.00097 -0.00302
Co7 -0.00902 -0.06953 -0.02928
Co8 0.00125 0.00134 -0.00017
Co9 -0.00264 -0.00248 -0.00003
Co10 -0.00262 -0.00534 0.00121
Co11 0.00338 0.00012 -0.00211
Co12 -0.00623 -0.07755 0.02417
Pb1 0.00611 0.00442 0.01034

O11 moved by 0.00047 0.00032 0.01499
O1 -0.00542 -0.00031 0.00410
O2 0.00124 -0.00046 0.00171
O3 0.00031 0.00100 0.00123
O4 0.00648 0.00364 -0.01505
O5 0.00091 0.00051 0.00058
O6 -0.00002 0.00080 0.00056
O7 0.00176 0.00085 -0.00277
O8 -0.00090 0.00887 0.01176
O9 0.00143 -0.00846 -0.01138
O10 -0.00032 -0.00620 0.00781
O11 0.02810 0.03561 -0.15168
O12 0.00147 0.00264 0.00405
O13 -0.00126 0.00318 -0.00369
O14 0.00182 -0.00153 -0.00628
O15 0.00118 0.00154 0.00211
O16 0.00348 -0.01087 0.01032
O17 0.00021 0.00039 0.00093
O18 -0.00529 0.00013 -0.00071
O19 -0.00136 0.00156 -0.00182
Co1 -0.00122 0.00202 -0.00358
Co2 0.00037 -0.00107 0.00253
Co3 -0.04520 -0.02369 0.05467
Co4 0.00178 -0.00211 -0.00011
Co5 0.01375 -0.00222 0.02121
Co6 -0.00203 -0.00053 -0.00296
Co7 -0.00493 0.02547 0.05664
Co8 -0.00166 -0.00173 0.00017
Co9 0.00150 0.00147 -0.00269
Co10 -0.00431 -0.00118 0.00029
Co11 0.00311 0.00073 -0.00151
Co12 -0.00283 -0.02979 0.01966
Pb1 0.00783 -0.00026 0.00420

O11 moved by -0.00047 -0.00032 -0.01499
O1 0.00791 -0.00074 -0.00194
O2 -0.00541 -0.00112 -0.00853
O3 0.00091 0.00046 -0.00151
O4 -0.00669 -0.00809 0.01597
O5 0.00053 0.00201 -0.00121
O6 -0.00055 0.00014 -0.00013
O7 -0.00106 0.00029 0.00244
O8 -0.00024 -0.01016 -0.01153
O9 0.00068 0.00637 0.01267
O10 0.00187 0.00476 -0.01084
O11 -0.02842 -0.03144 0.15000
O12 -0.00055 -0.00521 -0.00498
O13 -0.00060 -0.00012 0.00169
O14 -0.00146 0.00018 0.00620
O15 -0.00179 0.00012 -0.00220
O16 -0.00190 0.00967 -0.00863
O17 0.00121 0.00085 0.00093
O18 -0.00555 0.00065 -0.00147
O19 -0.00377 0.00189 -0.00109
Co1 0.00286 -0.00123 0.00631
Co2 0.00058 0.00252 -0.00231
Co3 0.03937 0.02320 -0.05313
Co4 0.00123 -0.00010 0.00226
Co5 -0.01065 0.00129 -0.01890
Co6 -0.00124 0.00109 0.00353
Co7 0.00422 -0.02716 -0.06196
Co8 0.00047 0.00249 0.00065
Co9 -0.00298 -0.00229 0.00511
Co10 -0.00126 -0.00264 -0.00117
Co11 0.00257 0.00027 -0.00168
Co12 0.00326 0.02954 -0.01950
Pb1 0.00643 0.00249 0.00527

O12 moved by 0.01500 0.00010 0.00032
O1 0.00136 -0.00093 0.00112
O2 -0.00171 -0.00062 -0.00379
O3 -0.00495 0.00165 -0.00396
O4 -0.00067 -0.00252 0.00046
O5 0.00885 -0.00260 -0.01063
O6 0.00587 0.00438 0.00973
O7 0.00264 0.00244 0.00613
O8 0.04392 0.00685 -0.00894
O9 0.00978 0.01459 -0.00353
O10 0.00598 -0.01885 -0.00327
O11 0.00036 0.00257 0.00015
O12 -0.20949 -0.05787 -0.01938
O13 -0.01381 -0.00341 0.00640
O14 -0.00033 -0.00452 0.00659
O15 -0.01264 0.00051 -0.00400
O16 -0.00003 -0.00010 -0.00048
O17 0.00109 0.00052 0.00053
O18 -0.00558 0.00111 -0.00116
O19 -0.00283 0.00193 -0.00137
Co1 -0.00362 0.00141 0.00380
Co2 0.00087 -0.00082 0.00054
Co3 -0.00210 0.00104 -0.00044
Co4 0.00538 -0.00442 0.00315
Co5 0.00121 0.00018 -0.00066
Co6 0.02940 -0.00757 0.01927
Co7 0.06105 0.02438 -0.03053
Co8 0.06236 0.03366 0.02455
Co9 0.00993 0.00533 0.00861
Co10 -0.00282 -0.00197 -0.00023
Co11 0.00227 0.00050 -0.00276
Co12 0.00100 0.00201 -0.00054
Pb1 0.00722 0.00116 0.00500

O12 moved by -0.01500 -0.00010 -0.00032
O1 0.00124 -0.00001 0.00097
O2 -0.00259 -0.00115 -0.00328
O3 0.00634 0.00003 0.00376
O4 0.00085 -0.00160 0.00060
O5 -0.00789 0.00537 0.00968
O6 -0.00628 -0.00339 -0.00931
O7 -0.00194 -0.00158 -0.00642
O8 -0.04599 -0.00821 0.00952
O9 -0.00747 -0.01625 0.00517
O10 -0.00442 0.01721 0.00026
O11 -0.00161 -0.00286 -0.00192
O12 0.21101 0.05326 0.01521
O13 0.01191 0.00572 -0.00802
O14 0.00097 0.00329 -0.00655
O15 0.01201 0.00130 0.00400
O16 0.00154 -0.00063 0.00187
O17 0.00029 0.00071 0.00136
O18 -0.00528 -0.00042 -0.00107
O19 -0.00235 0.00136 -0.00161
Co1 0.00545 -0.00071 -0.00091
Co2 -0.00009 0.00238 -0.00046
Co3 -0.00142 -0.00038 0.00027
Co4 -0.00236 0.00195 -0.00090
Co5 0.00053 -0.00050 0.00188
Co6 -0.03453 0.00928 -0.02033
Co7 -0.06551 -0.02525 0.03005
Co8 -0.05858 -0.02962 -0.02124
Co9 -0.01118 -0.00630 -0.00643
Co10 -0.00249 -0.00168 -0.00058
Co11 0.00341 0.00049 -0.00045
Co12 -0.00058 -0.00270 0.00059
Pb1 0.00694 0.00094 0.00460

O12 moved by 0.00758 0.01294 0.00029
O1 0.00165 -0.00109 0.00149
O2 -0.00177 -0.00158 -0.00384
O3 -0.00145 -0.00310 -0.00378
O4 -0.00031 -0.00245 0.00059
O5 -0.00379 -0.00524 -0.00277
O6 0.00588 0.00317 0.00911
O7 0.00303 0.00072 0.00636
O8 0.01784 -0.00011 -0.00492
O9 0.02770 0.03402 -0.00796
O10 -0.01135 0.01094 -0.00377
O11 -0.00408 -0.00018 0.00329
O12 -0.15338 -0.16055 -0.01417
O13 -0.01064 -0.00820 0.00737
O14 0.00553 -0.00103 0.00254
O15 0.00251 0.01205 -0.01437
O16 0.00055 0.00051 -0.00086
O17 0.00114 0.00056 0.00139
O18 -0.00590 0.00085 -0.00078
O19 -0.00293 0.00166 -0.00089
Co1 -0.00085 -0.00184 0.00399
Co2 0.00046 -0.00059 -0.00064
Co3 -0.00215 0.00113 -0.00015
Co4 0.00024 0.00035 0.00374
Co5 0.00128 -0.00042 -0.00089
Co6 0.00493 0.00697 0.01167
Co7 0.04621 0.05116 -0.03337
Co8 0.06014 0.03552 0.02429
Co9 0.00953 0.02880 0.01849
Co10 -0.00251 -0.00241 -0.00113
Co11 0.00316 0.00023 -0.00265
Co12 0.00242 -0.00147 -0.00120
Pb1 0.00688 0.00162 0.00417

O12 moved by -0.00758 -0.01294 -0.00029
O1 0.00095 0.00021 0.00058
O2 -0.00255 -0.00022 -0.00321
O3 0.00264 0.00476 0.00362
O4 0.00052 -0.00158 0.00060
O5 0.00499 0.00784 0.00208
O6 -0.00636 -0.00195 -0.00872
O7 -0.00237 -0.00001 -0.00663
O8 -0.01868 -0.00075 0.00534
O9 -0.02616 -0.03654 0.00953
O10 0.01269 -0.01243 0.00069
O11 0.00288 -0.00002 -0.00502
O12 0.15288 0.16063 0.00978
O13 0.00841 0.01062 -0.00881
O14 -0.00502 -0.00009 -0.00249
O15 -0.00351 -0.01073 0.01430
O16 0.00107 -0.00113 0.00224
O17 0.00023 0.00065 0.00049
O18 -0.00506 -0.00020 -0.00135
O19 -0.00229 0.00156 -0.00202
Co1 0.00252 0.00281 -0.00106
Co2 0.00022 0.00223 0.00066
Co3 -0.00133 -0.00049 -0.00014
Co4 0.00299 -0.00281 -0.00163
Co5 0.00041 0.00009 0.00207
Co6 -0.00825 -0.00631 -0.01114
Co7 -0.05049 -0.05268 0.03317
Co8 -0.05611 -0.03249 -0.02106
Co9 -0.01048 -0.03171 -0.01788
Co10 -0.00269 -0.00119 0.00017
Co11 0.00255 0.00077 -0.00058
Co12 -0.00183 0.00068 0.00130
Pb1 0.00723 0.00048 0.00543

O12 moved by 0.00047 0.00032 0.01499
O1 0.00141 0.00016 0.00186
O2 -0.00191 -0.00280 -0.00454
O3 -0.00589 0.00120 -0.00552
O4 -0.00039 -0.00171 0.00119
O5 -0.01183 -0.00023 0.01194
O6 0.01275 0.00733 0.01516
O7 0.00268 0.00174 0.01014
O8 0.01168 0.00047 -0.00602
O9 0.00653 0.00944 -0.00429
O10 -0.00238 -0.00131 -0.00978
O11 -0.00668 -0.00437 0.00416
O12 -0.01978 -0.00705 -0.15735
O13 0.00652 0.00551 -0.01019
O14 -0.00862 -0.00460 0.00940
O15 -0.01376 -0.01707 0.01416
O16 0.00433 0.00196 -0.00073
O17 0.00071 0.00009 0.00205
O18 -0.00515 0.00062 -0.00042
O19 -0.00271 0.00181 -0.00053
Co1 -0.00234 0.00074 0.00692
Co2 0.00017 -0.00055 -0.00138
Co3 -0.00259 0.00071 -0.00117
Co4 0.00559 0.00234 -0.00314
Co5 0.00050 0.00005 -0.00220
Co6 0.02077 -0.00286 0.03022
Co7 -0.02198 -0.01773 0.05507
Co8 0.02027 0.01212 0.02090
Co9 0.00287 0.01528 0.02745
Co10 -0.00223 -0.00283 -0.00198
Co11 0.00328 0.00017 -0.00330
Co12 0.00236 -0.00064 -0.00173
Pb1 0.00578 0.00201 0.00397

O12 moved by -0.00047 -0.00032 -0.01499
O1 0.00119 -0.00106 0.00023
O2 -0.00242 0.00109 -0.00250
O3 0.00723 0.00042 0.00541
O4 0.00060 -0.00238 -0.00005
O5 0.01302 0.00291 -0.01302
O6 -0.01341 -0.00637 -0.01527
O7 -0.00193 -0.00091 -0.01016
O8 -0.01261 -0.00138 0.00619
O9 -0.00425 -0.01107 0.00565
O10 0.00355 -0.00050 0.00677
O11 0.00521 0.00409 -0.00573
O12 0.02349 0.00722 0.15757
O13 -0.00877 -0.00314 0.00839
O14 0.00902 0.00302 -0.00895
O15 0.01317 0.01901 -0.01459
O16 -0.00281 -0.00265 0.00213
O17 0.00068 0.00112 -0.00014
O18 -0.00576 0.00002 -0.00174
O19 -0.00253 0.00140 -0.00239
Co1 0.00428 0.00022 -0.00395
Co2 0.00067 0.00209 0.00147
Co3 -0.00095 0.00003 0.00099
Co4 -0.00259 -0.00488 0.00536
Co5 0.00124 -0.00040 0.00333
Co6 -0.02571 0.00407 -0.03061
Co7 0.01894 0.01707 -0.05560
Co8 -0.02051 -0.01094 -0.02011
Co9 -0.00392 -0.01811 -0.02679
Co10 -0.00299 -0.00078 0.00105
Co11 0.00242 0.00085 0.00006
Co12 -0.00197 -0.00016 0.00173
Pb1 0.00837 0.00010 0.00558

O13 moved by 0.01500 0.00010 0.00032
O1 -0.01132 0.00186 -0.00442
O2 -0.00311 0.00061 -0.00659
O3 0.00026 0.00142 0.00032
O4 0.00221 -0.00823 -0.00736
O5 0.00117 0.00155 -0.00042
O6 -0.00005 0.00067 0.00038
O7 0.00562 -0.00669 0.00283
O8 -0.00214 -0.00559 0.00668
O9 0.00106 0.00246 0.00202
O10 0.00444 0.00149 0.00523
O11 0.00648 0.01400 -0.00183
O12 -0.01237 -0.00451 0.00738
O13 -0.22435 -0.03202 -0.04705
O14 0.03553 0.00454 -0.00057
O15 0.00102 0.00338 -0.00150
O16 0.00106 -0.00416 0.00363
O17 0.00118 0.00152 0.00016
O18 -0.00591 0.00046 -0.00278
O19 -0.00245 0.00129 -0.00232
Co1 0.00025 -0.00064 -0.00230
Co2 0.06218 -0.01611 0.04661
Co3 0.00870 -0.00115 0.00073
Co4 0.00136 -0.00166 0.00253
Co5 -0.00217 -0.00241 -0.00025
Co6 0.00067 -0.00004 -0.00058
Co7 0.06248 0.01529 -0.03117
Co8 -0.00203 0.00177 -0.00142
Co9 -0.00056 0.00140 0.00024
Co10 -0.00176 -0.00030 0.00326
Co11 0.00251 0.00049 -0.00120
Co12 0.06371 0.02852 0.02188
Pb1 0.00628 0.00082 0.00826

O13 moved by -0.01500 -0.00010 -0.00032
O1 0.01405 -0.00313 0.00695
O2 -0.00112 -0.00221 -0.00051
O3 0.00086 0.00007 -0.00056
O4 -0.00205 0.00391 0.00847
O5 0.00014 0.00101 -0.00029
O6 -0.00043 0.00034 0.00002
O7 -0.00490 0.00742 -0.00315
O8 0.00090 0.00448 -0.00617
O9 0.00093 -0.00415 -0.00047
O10 -0.00298 -0.00310 -0.00783
O11 -0.00774 -0.01407 -0.00009
O12 0.01336 0.00251 -0.00858
O13 0.22166 0.03756 0.04677
O14 -0.03433 -0.00597 0.00055
O15 -0.00171 -0.00168 0.00132
O16 0.00022 0.00361 -0.00223
O17 0.00023 -0.00027 0.00179
O18 -0.00500 0.00037 0.00057
O19 -0.00265 0.00212 -0.00068
Co1 0.00149 0.00150 0.00503
Co2 -0.05860 0.01629 -0.04359
Co3 -0.01225 0.00197 -0.00057
Co4 0.00176 -0.00062 -0.00031
Co5 0.00406 0.00214 0.00156
Co6 -0.00379 0.00035 0.00134
Co7 -0.06037 -0.01301 0.02638
Co8 0.00080 -0.00120 0.00212
Co9 -0.00091 -0.00201 0.00215
Co10 -0.00364 -0.00331 -0.00412
Co11 0.00312 0.00046 -0.00201
Co12 -0.06890 -0.03255 -0.02477
Pb1 0.00778 0.00119 0.00125

O13 moved by 0.00758 0.01294 0.00029
O1 -0.00108 -0.01033 0.00144
O2 -0.00254 0.00299 -0.00644
O3 0.00048 0.00095 -0.00061
O4 0.00181 -0.00528 -0.00345
O5 0.00209 0.00213 -0.00164
O6 -0.00002 0.00031 0.00007
O7 -0.01002 0.01201 -0.00514
O8 0.00141 -0.00254 0.00234
O9 -0.00412 0.00043 0.00818
O10 0.00383 -0.00081 0.00227
O11 0.01782 0.02949 -0.00087
O12 -0.00981 -0.01005 0.00733
O13 -0.14220 -0.14584 -0.02523
O14 0.01483 -0.00181 -0.00034
O15 0.00094 0.00346 -0.00214
O16 0.00961 -0.00484 0.01552
O17 0.00146 0.00113 0.00012
O18 -0.00566 0.00053 -0.00277
O19 -0.00230 0.00140 -0.00241
Co1 0.00032 -0.00116 -0.00121
Co2 0.01447 0.02767 0.00243
Co3 -0.00601 0.03373 0.01663
Co4 0.00092 -0.00211 0.00349
Co5 0.00007 -0.00208 -0.00115
Co6 0.00122 -0.00030 0.00047
Co7 0.04825 0.03789 -0.03671
Co8 0.00025 -0.00251 -0.00208
Co9 -0.00087 0.00244 0.00276
Co10 -0.00233 -0.00071 0.00279
Co11 0.00260 0.00025 -0.00117
Co12 0.05738 0.03227 0.01923
Pb1 0.00719 0.00133 0.00862

O13 moved by -0.00758 -0.01294 -0.00029
O1 0.00401 0.00900 0.00106
O2 -0.00159 -0.00463 -0.00052
O3 0.00075 0.00053 0.00033
O4 -0.00158 0.00101 0.00430
O5 -0.00069 0.00046 0.00087
O6 -0.00049 0.00067 0.00034
O7 0.01105 -0.01135 0.00471
O8 -0.00251 0.00140 -0.00171
O9 0.00606 -0.00220 -0.00655
O10 -0.00233 -0.00066 -0.00489
O11 -0.01883 -0.02907 -0.00089
O12 0.01097 0.00770 -0.00854
O13 0.14193 0.14618 0.02626
O14 -0.01429 0.00025 0.00012
O15 -0.00157 -0.00172 0.00195
O16 -0.00831 0.00416 -0.01368
O17 -0.00004 0.00015 0.00174
O18 -0.00520 0.00029 0.00057
O19 -0.00279 0.00201 -0.00063
Co1 0.00144 0.00193 0.00392
Co2 -0.01376 -0.02644 -0.00242
Co3 0.00200 -0.03087 -0.01524
Co4 0.00214 -0.00019 -0.00122
Co5 0.00171 0.00186 0.00245
Co6 -0.00436 0.00067 0.00023
Co7 -0.04637 -0.03494 0.03135
Co8 -0.00153 0.00320 0.00276
Co9 -0.00071 -0.00303 -0.00020
Co10 -0.00314 -0.00303 -0.00356
Co11 0.00303 0.00072 -0.00201
Co12 -0.06201 -0.03479 -0.02160
Pb1 0.00700 0.00075 0.00101

O13 moved by 0.00047 0.00032 0.01499
O1 -0.00697 0.00320 -0.01279
O2 -0.00244 -0.00673 -0.00167
O3 0.00065 0.00081 0.00052
O4 -0.00200 0.00333 0.00520
O5 -0.00046 0.00052 0.00082
O6 -0.00013 0.00052 0.00003
O7 -0.00763 0.00489 -0.00290
O8 -0.00478 -0.00383 0.00574
O9 -0.00693 -0.00422 0.00967
O10 0.00523 0.00094 0.00853
O11 0.00101 0.00054 -0.00357
O12 0.00747 0.00396 -0.00979
O13 -0.05413 -0.00399 -0.16625
O14 0.00698 0.00365 -0.00242
O15 -0.00142 -0.00174 0.00173
O16 0.02012 0.00029 0.01210
O17 -0.00005 0.00153 0.00038
O18 -0.00560 -0.00004 -0.00119
O19 -0.00176 0.00197 -0.00177
Co1 0.00153 0.00238 -0.00105
Co2 0.04433 -0.02616 0.06483
Co3 -0.00896 0.02275 0.02504
Co4 0.00267 -0.00099 0.00025
Co5 -0.00110 -0.00139 0.00172
Co6 -0.00336 0.00054 -0.00276
Co7 -0.02106 -0.01098 0.04918
Co8 0.00096 -0.00013 0.00005
Co9 0.00002 -0.00181 -0.00366
Co10 -0.00365 -0.00335 0.00029
Co11 0.00287 0.00095 -0.00218
Co12 0.02965 0.01146 0.02092
Pb1 0.00889 0.00110 0.00530

O13 moved by -0.00047 -0.00032 -0.01499
O1 0.00987 -0.00438 0.01497
O2 -0.00176 0.00497 -0.00540
O3 0.00049 0.00066 -0.00074
O4 0.00211 -0.00749 -0.00413
O5 0.00175 0.00202 -0.00147
O6 -0.00035 0.00051 0.00040
O7 0.00823 -0.00424 0.00243
O8 0.00382 0.00292 -0.00545
O9 0.00928 0.00252 -0.00850
O10 -0.00381 -0.00254 -0.01150
O11 -0.00237 -0.00085 0.00190
O12 -0.00625 -0.00601 0.00876
O13 0.04795 0.00589 0.16190
O14 -0.00674 -0.00517 0.00263
O15 0.00072 0.00336 -0.00184
O16 -0.01835 -0.00060 -0.01022
O17 0.00141 -0.00026 0.00157
O18 -0.00525 0.00079 -0.00101
O19 -0.00334 0.00145 -0.00126
Co1 0.00011 -0.00157 0.00378
Co2 -0.04030 0.02579 -0.06172
Co3 0.00523 -0.02017 -0.02396
Co4 0.00045 -0.00125 0.00191
Co5 0.00286 0.00107 -0.00045
Co6 0.00015 -0.00007 0.00345
Co7 0.02164 0.01292 -0.05370
Co8 -0.00219 0.00076 0.00076
Co9 -0.00140 0.00106 0.00600
Co10 -0.00172 -0.00034 -0.00109
Co11 0.00277 0.00005 -0.00102
Co12 -0.03027 -0.01266 -0.02089
Pb1 0.00520 0.00086 0.00420

O14 moved by 0.01500 0.00010 0.00032
O1 -0.00172 -0.00077 0.00184
O2 -0.00702 -0.00648 -0.00656
O3 0.00184 -0.00163 0.00021
O4 0.00232 0.00048 0.00632
O5 0.00180 0.00172 0.00036
O6 -0.00070 0.00067 -0.00038
O7 0.00338 0.01011 0.00283
O8 -0.01325 0.00651 -0.00573
O9 0.00115 -0.00390 -0.00036
O10 0.00328 -0.00329 -0.00303
O11 0.00825 -0.01254 0.00046
O12 0.00014 0.00539 -0.00914
O13 0.03351 -0.00239 0.00463
O14 -0.20559 0.06974 0.01479
O15 -0.00024 0.00086 0.00047
O16 0.00576 -0.00392 -0.01236
O17 0.00048 0.00085 0.00110
O18 -0.00576 -0.00009 -0.00079
O19 -0.00285 0.00164 -0.00062
Co1 0.00173 -0.00148 0.00024
Co2 0.01477 0.00964 -0.00817
Co3 -0.00367 0.00016 0.00145
Co4 0.00125 -0.00069 0.00067
Co5 0.02278 0.00121 0.00034
Co6 -0.00040 0.00052 0.00027
Co7 0.06110 -0.02963 0.03200
Co8 -0.00215 -0.00150 0.00177
Co9 -0.00214 0.00033 0.00330
Co10 -0.00105 -0.00361 -0.00208
Co11 0.00300 0.00078 -0.00108
Co12 0.07345 -0.04134 -0.02508
Pb1 0.00653 0.00267 0.00268

O14 moved by -0.01500 -0.00010 -0.00032
O1 0.00435 -0.00008 0.00017
O2 0.00268 0.00518 -0.00017
O3 -0.00065 0.00323 -0.00044
O4 -0.00221 -0.00458 -0.00522
O5 -0.00059 0.00083 -0.00111
O6 0.00017 0.00037 0.00081
O7 -0.00239 -0.00893 -0.00310
O8 0.01204 -0.00737 0.00557
O9 0.00102 0.00232 0.00195
O10 -0.00180 0.00169 0.00038
O11 -0.00941 0.01249 -0.00247
O12 0.00090 -0.00774 0.00846
O13 -0.03620 0.00489 -0.00703
O14 0.20677 -0.06930 -0.01074
O15 -0.00050 0.00092 -0.00055
O16 -0.00463 0.00281 0.01400
O17 0.00088 0.00038 0.00079
O18 -0.00508 0.00077 -0.00135
O19 -0.00233 0.00167 -0.00233
Co1 0.00005 0.00250 0.00268
Co2 -0.01515 -0.00899 0.00961
Co3 0.00008 0.00052 -0.00143
Co4 0.00184 -0.00161 0.00154
Co5 -0.02058 -0.00140 0.00077
Co6 -0.00297 -0.00027 0.00058
Co7 -0.06587 0.03220 -0.03764
Co8 0.00105 0.00206 -0.00103
Co9 0.00072 -0.00109 -0.00100
Co10 -0.00434 -0.00003 0.00122
Co11 0.00267 0.00021 -0.00217
Co12 -0.06832 0.03698 0.02266
Pb1 0.00778 -0.00061 0.00688

O14 moved by 0.00758 0.01294 0.00029
O1 -0.00008 0.00343 -0.00613
O2 -0.00162 -0.01891 -0.01806
O3 0.00066 -0.00177 -0.00062
O4 0.00232 -0.00363 0.00298
O5 0.00034 0.00454 -0.00229
O6 -0.00022 0.00122 -0.00310
O7 0.00369 0.01463 0.00668
O8 -0.00207 -0.00147 0.00330
O9 0.00674 -0.00311 0.01018
O10 -0.00246 -0.00265 0.00620
O11 -0.01765 0.01750 -0.00068
O12 -0.00297 0.00373 -0.00807
O13 0.02098 -0.00414 0.00557
O14 -0.04187 -0.09399 -0.01398
O15 0.00096 -0.00174 -0.00059
O16 0.01256 0.00257 -0.00748
O17 0.00168 0.00244 -0.00207
O18 -0.00790 0.00037 -0.00553
O19 -0.00224 0.00102 -0.00216
Co1 0.00115 0.00012 -0.00197
Co2 0.00948 0.01884 -0.00922
Co3 -0.00010 -0.00147 -0.00148
Co4 0.00126 -0.00371 0.00763
Co5 0.00691 0.04481 0.03787
Co6 -0.00101 0.00102 -0.00231
Co7 0.00661 0.02050 -0.00404
Co8 -0.00374 -0.00374 -0.00148
Co9 -0.00099 0.00013 -0.00082
Co10 -0.00058 -0.00344 0.00423
Co11 0.00323 0.00109 0.00270
Co12 0.00408 0.00180 -0.00403
Pb1 0.00283 0.00401 0.00908

O14 moved by -0.00758 -0.01294 -0.00029
O1 0.00274 -0.00434 0.00821
O2 -0.00272 0.01722 0.01086
O3 0.00050 0.00331 0.00044
O4 -0.00229 -0.00046 -0.00210
O5 0.00084 -0.00189 0.00157
O6 -0.00035 -0.00026 0.00348
O7 -0.00287 -0.01362 -0.00644
O8 0.00086 0.00057 -0.00319
O9 -0.00464 0.00148 -0.00894
O10 0.00391 0.00124 -0.00901
O11 0.01646 -0.01782 -0.00086
O12 0.00393 -0.00597 0.00707
O13 -0.02317 0.00695 -0.00774
O14 0.04426 0.09090 0.00988
O15 -0.00169 0.00350 0.00056
O16 -0.01114 -0.00359 0.00849
O17 -0.00029 -0.00122 0.00392
O18 -0.00298 0.00028 0.00334
O19 -0.00294 0.00221 -0.00081
Co1 0.00056 0.00063 0.00474
Co2 -0.01004 -0.01821 0.01093
Co3 -0.00337 0.00213 0.00153
Co4 0.00189 0.00136 -0.00539
Co5 -0.00494 -0.04256 -0.03448
Co6 -0.00226 -0.00053 0.00294
Co7 -0.00745 -0.02036 0.00192
Co8 0.00255 0.00442 0.00233
Co9 -0.00037 -0.00100 0.00306
Co10 -0.00473 -0.00008 -0.00500
Co11 0.00245 -0.00009 -0.00588
Co12 -0.00413 -0.00223 0.00431
Pb1 0.01138 -0.00198 0.00056

O14 moved by 0.00047 0.00032 0.01499
O1 -0.00024 -0.00527 0.00659
O2 0.00085 -0.01659 -0.02225
O3 0.00059 -0.00166 -0.00011
O4 0.00723 -0.00097 0.00683
O5 0.00123 0.00342 -0.00058
O6 0.00045 0.00154 -0.00278
O7 -0.00634 -0.00688 0.00006
O8 -0.00403 0.00452 -0.00919
O9 0.00727 -0.00644 0.01125
O10 -0.00588 0.00075 0.01159
O11 -0.00501 0.00501 -0.00688
O12 0.00658 -0.00185 0.00813
O13 -0.00012 0.00123 -0.00331
O14 0.01297 -0.02297 -0.14620
O15 0.00008 -0.00096 -0.00085
O16 0.00236 0.01470 0.00847
O17 0.00131 0.00154 -0.00048
O18 -0.00788 0.00044 -0.00477
O19 -0.00204 0.00174 -0.00190
Co1 0.00117 -0.00099 -0.00364
Co2 -0.00774 -0.01007 0.01644
Co3 -0.00177 0.00027 0.00095
Co4 0.00122 -0.00237 0.00565
Co5 -0.00203 0.03631 0.05278
Co6 0.00016 0.00169 -0.00330
Co7 0.01969 -0.01338 0.05708
Co8 -0.00178 0.00157 -0.00213
Co9 -0.00111 0.00034 -0.00246
Co10 0.00231 -0.00303 0.00165
Co11 0.00303 0.00114 0.00212
Co12 -0.02121 0.01385 0.01575
Pb1 -0.00137 0.00339 0.00582

O14 moved by -0.00047 -0.00032 -0.01499
O1 0.00276 0.00414 -0.00429
O2 -0.00501 0.01465 0.01492
O3 0.00069 0.00316 -0.00020
O4 -0.00710 -0.00321 -0.00588
O5 0.00015 -0.00062 -0.00025
O6 -0.00108 -0.00062 0.00317
O7 0.00731 0.00756 -0.00047
O8 0.00253 -0.00547 0.00967
O9 -0.00537 0.00491 -0.01007
O10 0.00760 -0.00217 -0.01450
O11 0.00392 -0.00532 0.00551
O12 -0.00588 -0.00047 -0.00922
O13 -0.00163 0.00161 0.00117
O14 -0.00916 0.01871 0.14624
O15 -0.00065 0.00276 0.00079
O16 -0.00113 -0.01540 -0.00689
O17 0.00008 -0.00024 0.00229
O18 -0.00299 0.00030 0.00253
O19 -0.00304 0.00167 -0.00111
Co1 0.00058 0.00167 0.00636
Co2 0.00753 0.01092 -0.01552
Co3 -0.00166 0.00050 -0.00095
Co4 0.00180 -0.00004 -0.00332
Co5 0.00354 -0.03384 -0.04914
Co6 -0.00347 -0.00111 0.00380
Co7 -0.02302 0.01505 -0.06249
Co8 0.00060 -0.00085 0.00296
Co9 -0.00044 -0.00119 0.00489
Co10 -0.00772 -0.00068 -0.00240
Co11 0.00262 -0.00016 -0.00526
Co12 0.02211 -0.01491 -0.01577
Pb1 0.01551 -0.00129 0.00377

O15 moved by 0.01500 0.00010 0.00032
O1 0.00168 0.00080 -0.00148
O2 -0.00265 -0.00238 -0.00667
O3 0.05587 -0.01447 0.00754
O4 0.00012 -0.00478 -0.00411
O5 0.00822 -0.02270 0.00525
O6 0.00275 0.02088 0.00421
O7 -0.00147 -0.00069 -0.00026
O8 -0.00539 -0.00398 0.00339
O9 0.00356 0.00644 0.00852
O10 0.01720 -0.01236 -0.01914
O11 -0.00051 0.00125 0.00060
O12 -0.01197 0.00966 -0.01405
O13 0.00048 0.00198 -0.00223
O14 0.00034 0.00061 0.00017
O15 -0.20164 0.00691 0.10123
O16 0.00320 0.00041 0.00040
O17 0.00255 0.00012 0.00018
O18 -0.00960 0.00106 -0.01227
O19 -0.00374 -0.00107 -0.00030
Co1 0.02002 -0.00739 -0.01543
Co2 0.00052 -0.00082 0.00172
Co3 -0.00229 0.00096 0.00064
Co4 0.05094 -0.01764 -0.02758
Co5 0.00032 0.00089 0.00128
Co6 0.06452 0.02761 -0.03629
Co7 -0.00326 0.00090 -0.00202
Co8 0.00304 0.00242 -0.00243
Co9 0.00137 0.00519 0.00122
Co10 -0.00218 0.00049 0.00378
Co11 0.00303 -0.00027 -0.00254
Co12 -0.00108 -0.00110 0.00238
Pb1 0.00606 0.00111 0.00461

O15 moved by -0.01500 -0.00010 -0.00032
O1 0.00099 -0.00174 0.00371
O2 -0.00168 0.00096 -0.00004
O3 -0.05417 0.01660 -0.00825
O4 0.00011 0.00065 0.00523
O5 -0.00713 0.02565 -0.00628
O6 -0.00341 -0.01988 -0.00355
O7 0.00250 0.00169 -0.00005
O8 0.00419 0.00232 -0.00329
O9 -0.00161 -0.00820 -0.00721
O10 -0.01570 0.01096 0.01648
O11 -0.00081 -0.00148 -0.00241
O12 0.01249 -0.01166 0.01247
O13 -0.00227 0.00075 -0.00001
O14 0.00006 -0.00221 -0.00041
O15 0.20448 0.00189 -0.10245
O16 -0.00220 -0.00142 0.00113
O17 -0.00133 0.00099 0.00187
O18 -0.00131 -0.00036 0.01052
O19 -0.00149 0.00434 -0.00257
Co1 -0.01748 0.00809 0.01846
Co2 0.00046 0.00236 -0.00147
Co3 -0.00124 -0.00016 -0.00063
Co4 -0.04447 0.01280 0.02646
Co5 0.00158 -0.00112 -0.00002
Co6 -0.07464 -0.03199 0.04151
Co7 0.00204 -0.00060 -0.00009
Co8 -0.00402 -0.00153 0.00341
Co9 -0.00292 -0.00607 0.00115
Co10 -0.00318 -0.00422 -0.00492
Co11 0.00270 0.00125 -0.00086
Co12 0.00124 0.00030 -0.00234
Pb1 0.00822 0.00108 0.00476

O15 moved by 0.00758 0.01294 0.00029
O1 0.00138 -0.00019 0.00109
O2 -0.00266 0.00075 -0.00202
O3 0.04129 -0.01336 0.00681
O4 -0.00035 -0.00335 -0.00058
O5 -0.02166 0.02854 -0.00874
O6 0.01439 0.03499 0.00244
O7 0.00104 0.00079 -0.00089
O8 -0.00551 -0.00768 0.00088
O9 0.01170 0.00305 0.01502
O10 0.00461 -0.00817 -0.00281
O11 -0.00124 0.00160 0.00038
O12 -0.00605 0.01615 -0.02299
O13 0.00204 0.00299 -0.00395
O14 0.00030 -0.00284 -0.00163
O15 -0.09361 -0.17266 -0.00905
O16 -0.00104 -0.00194 0.00142
O17 -0.00120 -0.00072 0.00179
O18 -0.00596 -0.00400 -0.00521
O19 -0.00354 0.00067 -0.00034
Co1 0.00923 0.07851 0.03669
Co2 0.00175 0.00039 0.00139
Co3 -0.00082 0.00187 0.00060
Co4 0.00462 0.00122 0.00366
Co5 0.00082 0.00038 0.00052
Co6 0.04680 0.03995 -0.02159
Co7 -0.00215 -0.00041 0.00017
Co8 0.00395 0.00405 0.00117
Co9 -0.00230 0.00121 0.00505
Co10 -0.00262 -0.00163 -0.00096
Co11 0.00182 -0.00102 -0.00124
Co12 -0.00272 -0.00092 0.00092
Pb1 0.00768 0.00177 0.00232

O15 moved by -0.00758 -0.01294 -0.00029
O1 0.00125 -0.00078 0.00134
O2 -0.00164 -0.00197 -0.00438
O3 -0.03927 0.01493 -0.00742
O4 0.00049 -0.00072 0.00194
O5 0.02306 -0.02543 0.00776
O6 -0.01552 -0.03387 -0.00169
O7 0.00018 0.00031 0.00052
O8 0.00396 0.00599 -0.00104
O9 -0.00978 -0.00489 -0.01373
O10 -0.00230 0.00628 -0.00038
O11 -0.00012 -0.00192 -0.00231
O12 0.00635 -0.01788 0.02160
O13 -0.00384 -0.00030 0.00171
O14 0.00016 0.00094 0.00119
O15 0.10103 0.17207 0.00136
O16 0.00174 0.00081 0.00021
O17 0.00231 0.00193 0.00038
O18 -0.00472 0.00459 0.00360
O19 -0.00158 0.00288 -0.00251
Co1 -0.00832 -0.07207 -0.03026
Co2 -0.00075 0.00128 -0.00121
Co3 -0.00264 -0.00107 -0.00059
Co4 -0.00209 -0.00374 -0.00176
Co5 0.00115 -0.00065 0.00072
Co6 -0.05661 -0.04251 0.02629
Co7 0.00106 0.00062 -0.00212
Co8 -0.00474 -0.00325 0.00006
Co9 0.00069 -0.00183 -0.00237
Co10 -0.00293 -0.00233 -0.00048
Co11 0.00387 0.00192 -0.00221
Co12 0.00276 0.00032 -0.00070
Pb1 0.00677 0.00036 0.00681

O15 moved by 0.00047 0.00032 0.01499
O1 0.00052 -0.00167 0.00624
O2 -0.00075 -0.00040 0.00154
O3 -0.00132 0.00340 -0.00772
O4 -0.00045 0.00249 0.00918
O5 -0.00071 0.00968 -0.01306
O6 0.00148 0.00133 -0.00533
O7 0.00176 0.00106 0.00073
O8 0.00314 -0.00238 -0.00408
O9 0.01032 0.00994 0.01444
O10 -0.01959 0.01165 0.01372
O11 -0.00230 0.00074 0.00137
O12 -0.00422 -0.01494 0.01362
O13 -0.00225 -0.00025 0.00076
O14 0.00077 -0.00163 -0.00076
O15 0.09876 -0.06829 -0.14967
O16 -0.00069 -0.00075 0.00081
O17 -0.00293 -0.00150 0.00150
O18 -0.01046 -0.00368 0.03154
O19 -0.00115 0.00561 -0.00133
Co1 -0.00962 0.05074 0.04547
Co2 -0.00099 0.00316 -0.00292
Co3 0.00151 0.00030 -0.00357
Co4 -0.02827 0.01447 0.02491
Co5 -0.00018 -0.00083 -0.00170
Co6 -0.03939 -0.00973 0.03454
Co7 0.00455 -0.00277 -0.00248
Co8 -0.00228 0.00205 -0.00292
Co9 -0.00405 -0.00291 0.00917
Co10 -0.00235 -0.00617 -0.01076
Co11 0.00327 0.00123 -0.00212
Co12 0.00052 -0.00029 -0.00174
Pb1 0.00733 0.00036 0.00097

O15 moved by -0.00047 -0.00032 -0.01499
O1 0.00224 0.00091 -0.00424
O2 -0.00364 -0.00125 -0.00868
O3 0.00245 -0.00206 0.00747
O4 0.00071 -0.00695 -0.00853
O5 0.00177 -0.00698 0.01227
O6 -0.00209 -0.00028 0.00568
O7 -0.00114 -0.00032 -0.00085
O8 -0.00422 0.00147 0.00445
O9 -0.00800 -0.01149 -0.01283
O10 0.02067 -0.01308 -0.01647
O11 0.00106 -0.00097 -0.00313
O12 0.00505 0.01266 -0.01438
O13 0.00043 0.00278 -0.00278
O14 -0.00032 0.00034 0.00092
O15 -0.09960 0.06859 0.14937
O16 0.00231 0.00005 0.00059
O17 0.00443 0.00286 0.00051
O18 -0.00048 0.00498 -0.03425
O19 -0.00416 -0.00254 -0.00151
Co1 0.01117 -0.04698 -0.04202
Co2 0.00187 -0.00169 0.00319
Co3 -0.00517 0.00044 0.00356
Co4 0.03381 -0.01814 -0.02309
Co5 0.00196 0.00052 0.00297
Co6 0.03446 0.00933 -0.03365
Co7 -0.00550 0.00355 -0.00026
Co8 0.00112 -0.00140 0.00384
Co9 0.00278 0.00213 -0.00685
Co10 -0.00314 0.00231 0.01007
Co11 0.00252 -0.00012 -0.00115
Co12 -0.00015 -0.00052 0.00172
Pb1 0.00678 0.00187 0.00842

O16 moved by 0.01500 0.00010 0.00032
O1 0.00524 -0.01719 -0.00489
O2 0.00230 0.00149 -0.01114
O3 -0.00112 -0.00133 -0.00247
O4 0.01564 -0.00391 0.00516
O5 -0.00003 0.00483 -0.00383
O6 0.00001 0.00068 -0.00672
O7 -0.04219 -0.00452 0.00517
O8 -0.00046 0.00035 0.00364
O9 0.00128 -0.00090 0.00500
O10 -0.00032 -0.00235 0.00615
O11 -0.00131 0.00442 0.00202
O12 -0.00048 -0.00104 0.00316
O13 -0.00104 0.01201 0.01823
O14 0.00483 0.01015 0.00178
O15 0.00251 -0.00241 -0.00160
O16 -0.12923 -0.00514 0.00428
O17 0.00237 0.00106 -0.00433
O18 -0.00812 0.00167 -0.00736
O19 0.00243 0.00112 -0.00440
Co1 0.00020 0.00144 -0.00101
Co2 0.02139 0.00383 0.00487
Co3 0.05439 -0.02774 0.01881
Co4 0.00255 -0.00477 0.01230
Co5 0.06968 0.02393 -0.04227
Co6 -0.00282 0.00202 -0.00181
Co7 0.00085 0.00092 -0.00770
Co8 -0.00044 0.00002 -0.00274
Co9 0.00071 -0.00091 -0.00119
Co10 -0.00383 0.00395 0.00820
Co11 0.00468 0.00165 0.00361
Co12 0.00013 0.00006 -0.00728
Pb1 0.00017 -0.00342 0.00869

O16 moved by -0.01500 -0.00010 -0.00032
O1 -0.00250 0.01560 0.00738
O2 -0.00660 -0.00321 0.00419
O3 0.00224 0.00275 0.00213
O4 -0.01640 -0.00007 -0.00395
O5 0.00143 -0.00227 0.00313
O6 -0.00060 0.00027 0.00689
O7 0.04263 0.00547 -0.00578
O8 -0.00056 -0.00137 -0.00321
O9 0.00079 -0.00076 -0.00366
O10 0.00191 0.00084 -0.00911
O11 0.00069 -0.00507 -0.00348
O12 0.00129 -0.00129 -0.00403
O13 -0.00099 -0.00858 -0.02031
O14 -0.00473 -0.01130 -0.00151
O15 -0.00301 0.00400 0.00145
O16 0.13066 -0.00017 0.00193
O17 -0.00091 0.00018 0.00616
O18 -0.00274 -0.00081 0.00514
O19 -0.00751 0.00228 0.00146
Co1 0.00137 -0.00061 0.00380
Co2 -0.02011 -0.00192 -0.00472
Co3 -0.06140 0.03028 -0.02132
Co4 0.00053 0.00256 -0.00991
Co5 -0.06413 -0.02214 0.04069
Co6 -0.00054 -0.00147 0.00252
Co7 -0.00171 0.00001 0.00484
Co8 -0.00072 0.00065 0.00386
Co9 -0.00207 0.00004 0.00358
Co10 -0.00160 -0.00770 -0.00915
Co11 0.00103 -0.00063 -0.00653
Co12 0.00015 -0.00092 0.00719
Pb1 0.01405 0.00536 0.00069

O16 moved by 0.00758 0.01294 0.00029
O1 -0.00211 0.00529 0.00063
O2 0.01083 0.00847 -0.01336
O3 -0.00101 -0.00125 -0.00175
O4 0.00984 -0.00581 0.00163
O5 -0.00020 0.00459 -0.00271
O6 -0.00001 0.00100 -0.00494
O7 -0.02303 -0.03059 0.00389
O8 -0.00022 0.00039 0.00469
O9 0.00150 -0.00199 0.00435
O10 -0.00013 -0.00234 0.00661
O11 -0.00280 0.00703 -0.00826
O12 0.00015 -0.00038 0.00336
O13 -0.00434 0.00435 0.00916
O14 -0.00098 0.00942 0.01409
O15 0.00190 -0.00267 -0.00114
O16 -0.06793 -0.13948 -0.00898
O17 0.00011 0.00250 -0.00117
O18 -0.00813 0.00249 -0.00772
O19 -0.00078 0.00032 -0.00246
Co1 0.00078 0.00099 -0.00175
Co2 0.01415 0.08464 0.04320
Co3 0.00587 0.01641 -0.00569
Co4 0.00219 -0.00409 0.01040
Co5 0.06108 0.03887 -0.03839
Co6 -0.00217 0.00183 -0.00257
Co7 0.00091 0.00353 -0.00777
Co8 -0.00046 0.00067 -0.00450
Co9 0.00015 -0.00087 -0.00201
Co10 -0.00345 -0.00243 0.00633
Co11 0.00465 0.00308 0.00430
Co12 0.00073 -0.00179 -0.00687
Pb1 0.00289 -0.00218 0.00973

O16 moved by -0.00758 -0.01294 -0.00029
O1 0.00508 -0.00644 0.00188
O2 -0.01471 -0.01008 0.00622
O3 0.00211 0.00279 0.00154
O4 -0.01010 0.00175 -0.00032
O5 0.00141 -0.00198 0.00202
O6 -0.00056 -0.00004 0.00529
O7 0.02389 0.03128 -0.00461
O8 -0.00077 -0.00144 -0.00436
O9 0.00063 0.00033 -0.00308
O10 0.00169 0.00082 -0.00966
O11 0.00199 -0.00737 0.00649
O12 0.00069 -0.00190 -0.00424
O13 0.00232 -0.00125 -0.01156
O14 0.00080 -0.01067 -0.01358
O15 -0.00254 0.00436 0.00106
O16 0.06522 0.14183 0.01619
O17 0.00130 -0.00136 0.00311
O18 -0.00278 -0.00181 0.00557
O19 -0.00445 0.00289 -0.00048
Co1 0.00089 -0.00021 0.00459
Co2 -0.01308 -0.08822 -0.04631
Co3 -0.00940 -0.01608 0.00549
Co4 0.00091 0.00181 -0.00817
Co5 -0.05556 -0.03677 0.03716
Co6 -0.00110 -0.00134 0.00333
Co7 -0.00184 -0.00292 0.00500
Co8 -0.00071 -0.00004 0.00559
Co9 -0.00148 0.00000 0.00433
Co10 -0.00173 -0.00107 -0.00737
Co11 0.00107 -0.00210 -0.00733
Co12 -0.00039 0.00109 0.00688
Pb1 0.01114 0.00417 -0.00036

O16 moved by 0.00047 0.00032 0.01499
O1 0.00123 -0.00788 -0.00104
O2 0.00140 0.00452 -0.00233
O3 0.00101 0.00142 0.00015
O4 -0.00263 0.00157 0.00132
O5 0.00060 -0.00001 0.00027
O6 -0.00004 0.00006 0.00077
O7 -0.00268 0.00037 -0.02722
O8 -0.00023 -0.00091 -0.00157
O9 0.00117 0.00045 -0.00090
O10 0.00128 -0.00056 -0.00502
O11 0.00465 -0.00978 0.00844
O12 -0.00073 -0.00226 -0.00165
O13 0.00135 0.01679 0.01011
O14 -0.01297 -0.00202 0.00841
O15 -0.00057 0.00158 0.00001
O16 0.00142 -0.01707 -0.15325
O17 -0.00282 0.00452 0.00595
O18 -0.00476 -0.00293 0.00231
O19 0.00214 0.00155 -0.00087
Co1 0.00037 0.00052 0.00292
Co2 0.01063 0.05137 0.06553
Co3 0.02788 -0.02568 0.04501
Co4 0.00193 -0.00006 -0.00242
Co5 -0.03318 -0.01288 0.04827
Co6 -0.00198 0.00020 0.00162
Co7 0.00122 -0.00007 -0.00158
Co8 -0.00043 0.00028 0.00421
Co9 -0.00047 -0.00074 0.00255
Co10 -0.00306 -0.00038 -0.00030
Co11 0.00133 0.00057 -0.01431
Co12 -0.00113 -0.00086 0.00175
Pb1 0.00806 -0.00165 0.00320

O16 moved by -0.00047 -0.00032 -0.01499
O1 0.00172 0.00692 0.00331
O2 -0.00576 -0.00622 -0.00475
O3 0.00026 0.00012 -0.00046
O4 0.00275 -0.00615 -0.00035
O5 0.00078 0.00273 -0.00106
O6 -0.00048 0.00088 -0.00037
O7 0.00357 0.00039 0.02721
O8 -0.00082 -0.00021 0.00201
O9 0.00094 -0.00212 0.00237
O10 0.00024 -0.00091 0.00204
O11 -0.00593 0.00991 -0.01027
O12 0.00162 -0.00017 0.00072
O13 -0.00368 -0.01404 -0.01255
O14 0.01365 0.00039 -0.00860
O15 -0.00004 0.00014 -0.00011
O16 0.00042 0.01730 0.15917
O17 0.00414 -0.00319 -0.00399
O18 -0.00603 0.00365 -0.00450
O19 -0.00714 0.00197 -0.00208
Co1 0.00130 0.00025 -0.00018
Co2 -0.00996 -0.05288 -0.06709
Co3 -0.03330 0.02769 -0.04668
Co4 0.00109 -0.00233 0.00468
Co5 0.03656 0.01353 -0.04775
Co6 -0.00131 0.00040 -0.00102
Co7 -0.00232 0.00075 -0.00122
Co8 -0.00073 0.00044 -0.00322
Co9 -0.00103 -0.00007 -0.00010
Co10 -0.00247 -0.00345 -0.00033
Co11 0.00431 0.00044 0.01096
Co12 0.00149 0.00006 -0.00179
Pb1 0.00614 0.00382 0.00637

O17 moved by 0.01500 0.00010 0.00032
O1 0.00144 -0.00367 0.01012
O2 0.00902 -0.00182 -0.00989
O3 -0.00203 0.00197 0.00043
O4 0.00285 -0.00166 0.00277
O5 0.00311 0.00888 -0.01066
O6 0.00181 -0.00349 0.01069
O7 -0.00019 -0.00072 0.00037
O8 -0.00076 -0.00026 0.00058
O9 0.00105 -0.00125 0.00169
O10 0.00044 -0.00088 -0.00195
O11 -0.00023 -0.00015 -0.00141
O12 0.00083 -0.00078 -0.00036
O13 -0.00043 0.00186 -0.00181
O14 0.00001 0.00052 0.00068
O15 0.00174 -0.00234 -0.00374
O16 0.00234 -0.00195 -0.00267
O17 -0.12292 0.04510 -0.01649
O18 0.02683 -0.02409 -0.00281
O19 0.01334 0.00512 -0.00536
Co1 0.00616 0.00183 0.00253
Co2 -0.00219 -0.00087 0.00186
Co3 -0.00077 0.00105 -0.00067
Co4 0.00828 -0.00186 0.00914
Co5 0.00004 0.00136 0.00156
Co6 -0.00243 -0.00269 -0.00148
Co7 -0.00132 0.00033 -0.00152
Co8 -0.00051 0.00058 0.00090
Co9 -0.00575 -0.00088 0.00192
Co10 0.00127 -0.00089 0.00360
Co11 0.03861 -0.02109 0.00615
Co12 0.00041 -0.00065 -0.00018
Pb1 0.01993 0.00335 0.00636

O17 moved by -0.01500 -0.00010 -0.00032
O1 0.00145 0.00268 -0.00780
O2 -0.01314 0.00011 0.00255
O3 0.00300 -0.00061 -0.00079
O4 -0.00262 -0.00254 -0.00169
O5 -0.00195 -0.00628 0.01004
O6 -0.00240 0.00456 -0.01042
O7 0.00094 0.00148 -0.00048
O8 -0.00028 -0.00076 -0.00018
O9 0.00105 -0.00041 -0.00027
O10 0.00100 -0.00076 -0.00101
O11 -0.00102 -0.00013 -0.00038
O12 0.00003 -0.00143 -0.00042
O13 -0.00137 0.00073 -0.00030
O14 0.00043 -0.00187 -0.00049
O15 -0.00236 0.00399 0.00364
O16 -0.00090 0.00125 0.00407
O17 0.12701 -0.04269 0.01909
O18 -0.03841 0.02560 0.00069
O19 -0.01868 -0.00212 0.00247
Co1 -0.00450 -0.00106 0.00033
Co2 0.00299 0.00238 -0.00166
Co3 -0.00281 -0.00029 0.00054
Co4 -0.00607 -0.00027 -0.00597
Co5 0.00175 -0.00162 -0.00034
Co6 -0.00076 0.00318 0.00222
Co7 0.00034 0.00043 -0.00128
Co8 -0.00068 0.00007 -0.00008
Co9 0.00452 0.00005 0.00034
Co10 -0.00970 -0.00272 -0.00631
Co11 -0.03141 0.01961 -0.00865
Co12 -0.00007 -0.00015 0.00003
Pb1 -0.00542 -0.00044 0.00284

O17 moved by 0.00758 0.01294 0.00029
O1 -0.00458 0.00064 -0.00680
O2 0.00497 -0.00254 -0.00821
O3 -0.00009 0.00407 0.00744
O4 0.00382 -0.00375 0.00215
O5 0.00524 0.00758 -0.01203
O6 -0.00383 -0.00106 -0.00294
O7 -0.00139 -0.00111 -0.00033
O8 -0.00044 -0.00079 0.00035
O9 0.00084 -0.00094 0.00133
O10 0.00095 -0.00078 -0.00151
O11 -0.00040 -0.00024 -0.00134
O12 0.00054 -0.00094 -0.00082
O13 0.00010 0.00158 -0.00067
O14 0.00027 0.00165 0.00110
O15 0.00040 -0.00187 -0.00376
O16 0.00184 0.00053 0.00232
O17 -0.02549 -0.10454 0.02842
O18 -0.01170 0.00760 -0.00097
O19 0.00847 0.01778 -0.00537
Co1 0.00348 0.00021 0.00452
Co2 0.00054 -0.00377 0.00271
Co3 -0.00133 0.00195 -0.00055
Co4 0.00643 0.01200 0.00993
Co5 0.00003 0.00152 0.00173
Co6 -0.00334 0.00083 -0.00007
Co7 -0.00127 0.00063 -0.00174
Co8 -0.00057 0.00058 0.00069
Co9 -0.00329 -0.00358 0.00245
Co10 -0.00739 0.00939 0.00092
Co11 0.00204 0.02351 -0.00571
Co12 0.00047 -0.00077 -0.00028
Pb1 0.02467 0.03463 -0.01265

O17 moved by -0.00758 -0.01294 -0.00029
O1 0.00711 -0.00165 0.00882
O2 -0.00904 0.00076 0.00084
O3 0.00114 -0.00264 -0.00757
O4 -0.00364 -0.00052 -0.00101
O5 -0.00409 -0.00490 0.01136
O6 0.00325 0.00223 0.00318
O7 0.00206 0.00187 0.00023
O8 -0.00058 -0.00022 0.00010
O9 0.00126 -0.00071 0.00010
O10 0.00051 -0.00086 -0.00145
O11 -0.00086 -0.00003 -0.00044
O12 0.00030 -0.00128 0.00004
O13 -0.00187 0.00100 -0.00141
O14 0.00016 -0.00294 -0.00091
O15 -0.00104 0.00351 0.00364
O16 -0.00032 -0.00122 -0.00091
O17 0.02550 0.10225 -0.02372
O18 0.00102 -0.00719 -0.00123
O19 -0.01409 -0.01421 0.00250
Co1 -0.00181 0.00055 -0.00170
Co2 0.00032 0.00520 -0.00245
Co3 -0.00223 -0.00115 0.00042
Co4 -0.00363 -0.01441 -0.00748
Co5 0.00174 -0.00180 -0.00052
Co6 0.00014 -0.00032 0.00078
Co7 0.00027 0.00015 -0.00109
Co8 -0.00063 0.00007 0.00010
Co9 0.00205 0.00269 -0.00024
Co10 0.00127 -0.01290 -0.00207
Co11 0.00441 -0.02262 0.00256
Co12 -0.00012 -0.00003 0.00012
Pb1 -0.00862 -0.02869 0.01972

O17 moved by 0.00047 0.00032 0.01499
O1 0.01852 -0.01504 0.02785
O2 -0.00423 -0.00007 -0.00137
O3 0.00138 0.00935 0.01514
O4 0.00256 -0.00137 0.00136
O5 -0.00375 -0.00477 0.01075
O6 0.00511 -0.00380 0.01040
O7 0.00237 0.00294 -0.00067
O8 -0.00086 -0.00089 0.00079
O9 0.00049 -0.00083 0.00088
O10 0.00193 -0.00083 -0.00071
O11 -0.00085 0.00081 -0.00093
O12 0.00002 -0.00033 0.00072
O13 -0.00170 0.00087 -0.00164
O14 0.00042 -0.00415 -0.00121
O15 -0.00113 0.00188 0.00025
O16 -0.00456 0.00019 0.00579
O17 -0.01675 0.03978 -0.11454
O18 -0.00844 0.00151 -0.00892
O19 -0.00394 -0.00008 -0.00255
Co1 -0.00097 0.00229 -0.00280
Co2 -0.00263 0.00519 -0.00280
Co3 -0.00149 -0.00127 -0.00306
Co4 0.01152 -0.00324 0.01218
Co5 0.00215 -0.00020 -0.00074
Co6 -0.00453 0.00064 -0.00374
Co7 -0.00002 0.00015 -0.00106
Co8 -0.00038 0.00019 -0.00027
Co9 0.00063 -0.00141 -0.00298
Co10 -0.00087 -0.00366 0.02468
Co11 0.01009 -0.01034 0.01111
Co12 -0.00065 -0.00035 -0.00008
Pb1 0.00050 -0.01316 0.02849

O17 moved by -0.00047 -0.00032 -0.01499
O1 -0.01626 0.01460 -0.02642
O2 -0.00011 -0.00160 -0.00564
O3 -0.00043 -0.00767 -0.01509
O4 -0.00241 -0.00289 -0.00028
O5 0.00487 0.00720 -0.01122
O6 -0.00552 0.00479 -0.01006
O7 -0.00159 -0.00222 0.00057
O8 -0.00016 -0.00008 -0.00037
O9 0.00159 -0.00080 0.00049
O10 -0.00046 -0.00081 -0.00229
O11 -0.00039 -0.00110 -0.00086
O12 0.00084 -0.00187 -0.00148
O13 -0.00015 0.00173 -0.00051
O14 0.00002 0.00280 0.00133
O15 0.00047 -0.00038 -0.00041
O16 0.00605 -0.00087 -0.00442
O17 0.02029 -0.04056 0.11623
O18 -0.00227 -0.00081 0.00673
O19 -0.00131 0.00343 -0.00030
Co1 0.00258 -0.00146 0.00561
Co2 0.00355 -0.00371 0.00298
Co3 -0.00206 0.00202 0.00298
Co4 -0.00960 0.00158 -0.00836
Co5 -0.00040 -0.00012 0.00194
Co6 0.00132 -0.00018 0.00449
Co7 -0.00099 0.00062 -0.00174
Co8 -0.00081 0.00044 0.00112
Co9 -0.00186 0.00057 0.00525
Co10 -0.00567 0.00005 -0.02618
Co11 -0.00441 0.01119 -0.01430
Co12 0.00100 -0.00041 -0.00004
Pb1 0.01423 0.01655 -0.01942

O18 moved by 0.01500 0.00010 0.00032
O1 0.00300 -0.00284 -0.00213
O2 0.00334 0.00614 0.01416
O3 0.00444 0.00105 0.00437
O4 -0.00089 0.00162 0.00497
O5 -0.00179 -0.00332 0.00345
O6 -0.00021 0.00166 0.00204
O7 0.00161 0.00132 -0.00056
O8 -0.00037 -0.00079 0.00004
O9 0.00090 -0.00040 0.00022
O10 0.00085 -0.00045 -0.00142
O11 -0.00057 0.00006 -0.00075
O12 0.00025 -0.00148 -0.00007
O13 -0.00136 0.00124 -0.00121
O14 -0.00008 -0.00339 -0.00235
O15 -0.00462 0.00255 -0.00435
O16 -0.00206 -0.00192 0.00150
O17 0.03371 -0.02613 -0.00285
O18 -0.08796 0.03366 -0.02441
O19 0.00838 0.01880 -0.00508
Co1 -0.00178 -0.00014 0.00023
Co2 0.00215 0.00191 -0.00107
Co3 -0.00106 0.00089 -0.00023
Co4 0.03519 -0.01600 0.02943
Co5 0.00180 -0.00244 -0.00130
Co6 -0.00168 0.00156 0.00044
Co7 0.00037 -0.00033 -0.00050
Co8 -0.00064 0.00017 0.00024
Co9 0.00230 -0.00097 -0.00100
Co10 0.01289 -0.02108 -0.00991
Co11 0.00867 0.01012 -0.00207
Co12 -0.00040 0.00009 0.00026
Pb1 -0.01440 -0.00118 0.00024

O18 moved by -0.01500 -0.00010 -0.00032
O1 -0.00040 0.00199 0.00416
O2 -0.00756 -0.00794 -0.02139
O3 -0.00326 0.00053 -0.00436
O4 0.00109 -0.00581 -0.00390
O5 0.00300 0.00591 -0.00414
O6 -0.00033 -0.00058 -0.00174
O7 -0.00090 -0.00056 0.00046
O8 -0.00067 -0.00019 0.00041
O9 0.00117 -0.00123 0.00118
O10 0.00065 -0.00121 -0.00153
O11 -0.00070 -0.00034 -0.00104
O12 0.00058 -0.00071 -0.00071
O13 -0.00041 0.00132 -0.00088
O14 0.00050 0.00208 0.00253
O15 0.00404 -0.00095 0.00408
O16 0.00356 0.00122 -0.00010
O17 -0.03164 0.02658 0.00459
O18 0.07647 -0.03161 0.02065
O19 -0.01354 -0.01533 0.00216
Co1 0.00346 0.00092 0.00258
Co2 -0.00127 -0.00039 0.00127
Co3 -0.00250 -0.00011 0.00012
Co4 -0.03201 0.01269 -0.02562
Co5 -0.00002 0.00212 0.00248
Co6 -0.00159 -0.00106 0.00026
Co7 -0.00136 0.00111 -0.00232
Co8 -0.00053 0.00047 0.00057
Co9 -0.00356 0.00000 0.00320
Co10 -0.01846 0.01766 0.00919
Co11 -0.00319 -0.00901 -0.00107
Co12 0.00075 -0.00088 -0.00043
Pb1 0.02861 0.00327 0.00968

O18 moved by 0.00758 0.01294 0.00029
O1 0.00119 -0.00382 0.00032
O2 0.00546 0.00034 0.00930
O3 0.00507 0.00245 0.00286
O4 -0.00100 -0.00506 -0.00097
O5 -0.00137 0.00421 -0.00465
O6 0.00201 0.00579 0.01001
O7 0.00053 0.00056 0.00018
O8 -0.00079 -0.00068 0.00058
O9 0.00114 -0.00091 0.00120
O10 0.00070 -0.00057 -0.00183
O11 -0.00009 -0.00007 -0.00105
O12 0.00100 -0.00118 0.00002
O13 -0.00108 0.00132 -0.00148
O14 -0.00032 -0.00180 -0.00108
O15 -0.00187 -0.00293 -0.00564
O16 0.00042 0.00039 -0.00179
O17 -0.00443 0.00728 0.00029
O18 -0.01884 -0.14272 -0.03271
O19 0.01738 0.03090 -0.00504
Co1 0.00413 0.00158 0.00073
Co2 0.00120 0.00107 0.00050
Co3 -0.00186 0.00113 0.00049
Co4 0.00189 0.01859 -0.01255
Co5 0.00138 -0.00191 -0.00012
Co6 -0.00308 -0.00152 -0.00006
Co7 -0.00033 -0.00027 -0.00097
Co8 -0.00046 0.00047 0.00065
Co9 -0.00468 -0.00138 0.00028
Co10 -0.00904 0.05085 0.03569
Co11 0.00904 0.03255 -0.00194
Co12 -0.00008 -0.00034 0.00000
Pb1 -0.00326 0.00567 0.00911

O18 moved by -0.00758 -0.01294 -0.00029
O1 0.00144 0.00288 0.00173
O2 -0.00993 -0.00198 -0.01659
O3 -0.00409 -0.00100 -0.00311
O4 0.00124 0.00090 0.00195
O5 0.00250 -0.00152 0.00391
O6 -0.00250 -0.00470 -0.00956
O7 0.00015 0.00020 -0.00026
O8 -0.00024 -0.00035 -0.00018
O9 0.00099 -0.00076 0.00026
O10 0.00074 -0.00105 -0.00115
O11 -0.00113 -0.00021 -0.00072
O12 -0.00013 -0.00106 -0.00080
O13 -0.00069 0.00126 -0.00062
O14 0.00076 0.00047 0.00125
O15 0.00125 0.00455 0.00531
O16 0.00110 -0.00111 0.00313
O17 0.00565 -0.00594 0.00172
O18 0.00554 0.14003 0.03271
O19 -0.02245 -0.02792 0.00218
Co1 -0.00238 -0.00076 0.00213
Co2 -0.00030 0.00041 -0.00026
Co3 -0.00173 -0.00035 -0.00058
Co4 0.00144 -0.02069 0.01482
Co5 0.00036 0.00161 0.00134
Co6 -0.00010 0.00201 0.00077
Co7 -0.00066 0.00103 -0.00183
Co8 -0.00074 0.00020 0.00016
Co9 0.00336 0.00059 0.00198
Co10 0.00514 -0.05638 -0.03924
Co11 -0.00229 -0.02645 -0.00052
Co12 0.00042 -0.00048 -0.00013
Pb1 0.01725 -0.00345 0.00055

O18 moved by 0.00047 0.00032 0.01499
O1 -0.00457 0.00414 0.01543
O2 0.00681 0.01381 0.02415
O3 0.00468 0.00000 0.00515
O4 -0.00093 -0.00512 0.00066
O5 0.00007 -0.01155 0.01134
O6 0.00067 0.00311 0.00444
O7 0.00484 0.00247 -0.00095
O8 -0.00040 -0.00059 0.00070
O9 0.00036 -0.00036 -0.00076
O10 0.00111 -0.00018 -0.00099
O11 -0.00104 0.00057 -0.00052
O12 0.00038 -0.00073 0.00024
O13 -0.00258 0.00033 -0.00107
O14 0.00061 -0.00600 -0.00350
O15 -0.01263 0.00196 0.03322
O16 -0.00560 -0.00444 0.00430
O17 -0.00037 0.00155 -0.00685
O18 -0.02786 -0.02153 -0.17884
O19 -0.00486 0.00238 -0.00259
Co1 -0.00618 0.00161 -0.00437
Co2 0.00020 0.00346 -0.00452
Co3 -0.00003 -0.00036 -0.00209
Co4 0.03645 -0.02440 0.06468
Co5 0.00249 -0.00254 -0.00234
Co6 -0.00226 0.00166 -0.00186
Co7 0.00099 -0.00006 -0.00023
Co8 -0.00016 -0.00042 -0.00042
Co9 0.00688 -0.00011 -0.00524
Co10 -0.00446 0.03359 0.03622
Co11 0.00420 0.00668 0.01118
Co12 -0.00079 0.00040 0.00019
Pb1 0.00396 0.00067 0.00560

O18 moved by -0.00047 -0.00032 -0.01499
O1 0.00756 -0.00490 -0.01391
O2 -0.01170 -0.01572 -0.03190
O3 -0.00333 0.00159 -0.00524
O4 0.00117 0.00074 0.00009
O5 0.00109 0.01403 -0.01211
O6 -0.00117 -0.00202 -0.00421
O7 -0.00412 -0.00172 0.00085
O8 -0.00066 -0.00049 -0.00030
O9 0.00172 -0.00133 0.00217
O10 0.00042 -0.00143 -0.00200
O11 -0.00022 -0.00086 -0.00129
O12 0.00050 -0.00146 -0.00111
O13 0.00079 0.00229 -0.00104
O14 -0.00015 0.00475 0.00369
O15 0.01178 -0.00035 -0.03277
O16 0.00709 0.00376 -0.00291
O17 0.00181 -0.00026 0.00892
O18 0.01311 0.03005 0.17412
O19 -0.00076 0.00037 -0.00005
Co1 0.00803 -0.00064 0.00750
Co2 0.00078 -0.00200 0.00483
Co3 -0.00352 0.00121 0.00203
Co4 -0.02980 0.01825 -0.05775
Co5 -0.00078 0.00229 0.00357
Co6 -0.00130 -0.00127 0.00270
Co7 -0.00204 0.00084 -0.00256
Co8 -0.00101 0.00108 0.00130
Co9 -0.00838 -0.00082 0.00764
Co10 0.00024 -0.04080 -0.03903
Co11 0.00167 -0.00540 -0.01424
Co12 0.00113 -0.00121 -0.00032
Pb1 0.00997 0.00145 0.00365

O19 moved by 0.01500 0.00010 0.00032
O1 0.00113 0.00059 0.00424
O2 -0.00117 -0.00537 -0.00014
O3 -0.00124 0.00130 -0.00185
O4 0.00437 0.00256 -0.02704
O5 0.00151 0.00259 0.00339
O6 0.00363 -0.00154 -0.01228
O7 -0.00087 0.00115 -0.00055
O8 -0.00018 -0.00031 -0.00013
O9 0.00102 -0.00065 0.00068
O10 0.00050 -0.00124 -0.00126
O11 -0.00090 -0.00014 0.00030
O12 0.00017 -0.00132 -0.00046
O13 -0.00082 0.00146 -0.00025
O14 -0.00005 -0.00012 0.00059
O15 -0.00149 0.00029 0.00155
O16 0.00561 -0.00117 0.00521
O17 0.01669 0.00449 -0.00101
O18 0.00547 0.01714 -0.00385
O19 -0.14297 0.01257 0.06589
Co1 -0.00143 -0.00092 0.00183
Co2 -0.00013 0.00098 -0.00093
Co3 -0.00739 -0.00124 -0.00051
Co4 0.00126 -0.00409 0.00238
Co5 0.00328 -0.00044 -0.00032
Co6 0.00009 0.00225 0.00155
Co7 -0.00055 0.00049 -0.00182
Co8 -0.00079 0.00025 0.00017
Co9 0.00157 -0.00060 0.00265
Co10 0.01478 0.00252 -0.00930
Co11 0.06481 -0.00221 -0.01484
Co12 0.00040 -0.00047 -0.00033
Pb1 0.03364 -0.02877 -0.01324

O19 moved by -0.01500 -0.00010 -0.00032
O1 0.00148 -0.00153 -0.00208
O2 -0.00295 0.00350 -0.00706
O3 0.00235 0.00025 0.00168
O4 -0.00456 -0.00679 0.02822
O5 -0.00041 0.00001 -0.00409
O6 -0.00412 0.00265 0.01249
O7 0.00151 -0.00038 0.00046
O8 -0.00085 -0.00071 0.00055
O9 0.00107 -0.00099 0.00074
O10 0.00098 -0.00039 -0.00170
O11 -0.00029 -0.00010 -0.00212
O12 0.00066 -0.00092 -0.00034
O13 -0.00096 0.00113 -0.00183
O14 0.00049 -0.00120 -0.00042
O15 0.00076 0.00134 -0.00162
O16 -0.00403 0.00044 -0.00384
O17 -0.01521 -0.00311 0.00289
O18 -0.01642 -0.01664 0.00170
O19 0.14562 -0.00943 -0.07042
Co1 0.00303 0.00164 0.00098
Co2 0.00098 0.00053 0.00114
Co3 0.00384 0.00204 0.00033
Co4 0.00184 0.00188 -0.00008
Co5 -0.00155 0.00017 0.00146
Co6 -0.00327 -0.00166 -0.00083
Co7 -0.00044 0.00028 -0.00096
Co8 -0.00040 0.00040 0.00062
Co9 -0.00276 -0.00032 -0.00038
Co10 -0.01998 -0.00536 0.00808
Co11 -0.06653 0.00341 0.01415
Co12 -0.00005 -0.00034 0.00018
Pb1 -0.01986 0.03019 0.02244

O19 moved by 0.00758 0.01294 0.00029
O1 0.00514 0.00268 0.00705
O2 0.00898 -0.00399 -0.00820
O3 -0.00147 0.00330 -0.00437
O4 0.00129 -0.01074 -0.01485
O5 0.00344 -0.00131 0.00540
O6 -0.00105 -0.00265 -0.00267
O7 0.00028 0.00088 0.00002
O8 -0.00044 -0.00006 -0.00025
O9 0.00102 -0.00075 0.00044
O10 0.00072 -0.00098 -0.00146
O11 -0.00061 0.00109 -0.00042
O12 0.00054 -0.00126 -0.00023
O13 -0.00122 0.00121 -0.00038
O14 0.00005 -0.00098 0.00040
O15 -0.00333 0.00066 0.00441
O16 0.00266 -0.00168 0.00286
O17 0.01195 0.01670 -0.00201
O18 0.01472 0.03014 -0.00238
O19 -0.06445 -0.11471 0.00432
Co1 -0.00086 -0.00073 0.00065
Co2 -0.00154 0.00216 -0.00086
Co3 -0.00281 -0.00399 -0.00114
Co4 -0.00799 -0.00282 -0.00432
Co5 0.00246 0.00070 0.00091
Co6 0.00238 0.00092 0.00088
Co7 -0.00008 0.00033 -0.00157
Co8 -0.00087 0.00018 -0.00001
Co9 0.00087 0.00093 0.00187
Co10 -0.00351 0.02447 -0.01026
Co11 0.03712 0.00432 -0.00639
Co12 0.00034 -0.00039 0.00004
Pb1 -0.00376 0.05635 0.03286

O19 moved by -0.00758 -0.01294 -0.00029
O1 -0.00268 -0.00378 -0.00476
O2 -0.01300 0.00210 0.00114
O3 0.00250 -0.00180 0.00426
O4 -0.00148 0.00569 0.01578
O5 -0.00224 0.00357 -0.00585
O6 0.00072 0.00373 0.00285
O7 0.00048 -0.00009 -0.00011
O8 -0.00060 -0.00088 0.00072
O9 0.00106 -0.00089 0.00095
O10 0.00074 -0.00068 -0.00147
O11 -0.00071 -0.00134 -0.00131
O12 0.00033 -0.00091 -0.00050
O13 -0.00056 0.00134 -0.00168
O14 0.00039 -0.00038 -0.00024
O15 0.00254 0.00087 -0.00438
O16 -0.00121 0.00102 -0.00148
O17 -0.01019 -0.01544 0.00386
O18 -0.02537 -0.02847 0.00046
O19 0.05824 0.11783 -0.00405
Co1 0.00236 0.00150 0.00203
Co2 0.00238 -0.00066 0.00100
Co3 -0.00080 0.00458 0.00121
Co4 0.01093 0.00092 0.00601
Co5 -0.00055 -0.00108 0.00029
Co6 -0.00551 -0.00036 -0.00021
Co7 -0.00091 0.00044 -0.00127
Co8 -0.00031 0.00043 0.00078
Co9 -0.00199 -0.00179 0.00033
Co10 -0.00139 -0.02505 0.00803
Co11 -0.03340 -0.00311 0.00366
Co12 0.00001 -0.00037 -0.00017
Pb1 0.02020 -0.05695 -0.02559

O19 moved by 0.00047 0.00032 0.01499
O1 0.00143 0.00253 -0.00099
O2 0.00045 -0.00335 -0.00622
O3 0.00192 -0.00151 0.00627
O4 -0.02594 -0.01204 0.04487
O5 0.00589 0.00044 0.01114
O6 -0.00685 0.00190 0.01321
O7 0.00480 0.00026 -0.00029
O8 -0.00105 -0.00051 0.00108
O9 0.00079 -0.00099 0.00070
O10 0.00118 -0.00055 -0.00088
O11 -0.00212 -0.00004 -0.00123
O12 0.00051 -0.00059 0.00050
O13 -0.00172 0.00079 -0.00123
O14 0.00109 -0.00196 -0.00032
O15 0.00068 0.00147 0.00012
O16 -0.00202 0.00006 0.00157
O17 -0.00263 -0.00128 -0.00011
O18 -0.00833 -0.00064 -0.00234
O19 0.06289 -0.03415 -0.12635
Co1 0.00001 0.00281 -0.00215
Co2 -0.00032 0.00022 0.00023
Co3 0.00397 0.00296 -0.00076
Co4 0.00045 -0.00514 -0.00429
Co5 0.00150 0.00183 0.00022
Co6 -0.00394 -0.00053 -0.00293
Co7 -0.00043 0.00003 -0.00172
Co8 -0.00006 0.00013 -0.00056
Co9 0.00001 -0.00043 -0.00579
Co10 -0.00807 -0.01483 0.02229
Co11 -0.00928 0.00269 0.00410
Co12 -0.00038 0.00034 0.00014
Pb1 -0.01446 0.06010 0.05202

O19 moved by -0.00047 -0.00032 -0.01499
O1 0.00117 -0.00347 0.00311
O2 -0.00481 0.00165 -0.00082
O3 -0.00082 0.00300 -0.00644
O4 0.02682 0.00823 -0.04489
O5 -0.00464 0.00232 -0.01180
O6 0.00625 -0.00083 -0.01281
O7 -0.00419 0.00053 0.00021
O8 0.00002 -0.00058 -0.00070
O9 0.00133 -0.00065 0.00077
O10 0.00031 -0.00101 -0.00212
O11 0.00101 -0.00017 -0.00065
O12 0.00032 -0.00169 -0.00133
O13 -0.00007 0.00183 -0.00085
O14 -0.00065 0.00061 0.00045
O15 -0.00138 0.00021 -0.00023
O16 0.00362 -0.00090 -0.00010
O17 0.00396 0.00233 0.00199
O18 -0.00256 0.00141 0.00008
O19 -0.07063 0.03887 0.12524
Co1 0.00168 -0.00208 0.00503
Co2 0.00122 0.00131 -0.00003
Co3 -0.00753 -0.00215 0.00052
Co4 0.00263 0.00274 0.00671
Co5 0.00016 -0.00210 0.00086
Co6 0.00072 0.00110 0.00364
Co7 -0.00056 0.00075 -0.00102
Co8 -0.00115 0.00056 0.00138
Co9 -0.00131 -0.00047 0.00810
Co10 0.00350 0.01227 -0.02339
Co11 0.01501 -0.00165 -0.00748
Co12 0.00073 -0.00120 -0.00028
Pb1 0.02978 -0.06078 -0.04282

Co1 moved by 0.01500 0.00010 0.00032
O1 0.00162 -0.00070 -0.00107
O2 -0.00212 -0.00167 -0.00590
O3 0.00542 0.00281 0.00455
O4 -0.00007 -0.00264 -0.00061
O5 0.05016 -0.00649 0.01691
O6 0.04725 0.01760 -0.02487
O7 0.00151 0.00088 -0.00209
O8 0.01149 -0.00551 -0.00271
O9 0.02860 -0.00903 0.01014
O10 0.04359 0.01428 -0.02083
O11 -0.00032 -0.00205 -0.00299
O12 -0.00384 -0.00034 -0.00342
O13 -0.00162 0.00095 -0.00033
O14 0.00105 -0.00086 0.00032
O15 0.01787 0.00167 -0.00955
O16 0.00019 -0.00001 0.00029
O17 0.00611 0.00061 -0.00099
O18 -0.00805 0.00573 -0.00834
O19 -0.00479 0.00108 -0.00223
Co1 -0.28871 -0.03079 0.01327
Co2 0.00022 0.00036 0.00147
Co3 -0.00329 -0.00044 0.00204
Co4 -0.00267 -0.04226 0.01693
Co5 0.00169 -0.00002 0.00283
Co6 0.00365 0.05414 0.01525
Co7 0.00397 0.01308 0.01708
Co8 -0.00327 -0.01146 -0.00218
Co9 0.09122 0.00036 0.00412
Co10 -0.00296 0.00121 0.00472
Co11 -0.00139 -0.00175 -0.01595
Co12 0.00036 0.00062 -0.01327
Pb1 0.00711 0.00064 0.00774

Co1 moved by -0.01500 -0.00010 -0.00032
O1 0.00107 -0.00018 0.00323
O2 -0.00218 -0.00005 -0.00113
O3 -0.00494 -0.00123 -0.00493
O4 0.00030 -0.00153 0.00175
O5 -0.05189 0.01125 -0.02011
O6 -0.04421 -0.01431 0.02230
O7 -0.00084 -0.00012 0.00200
O8 -0.01259 0.00466 0.00316
O9 -0.02425 0.00628 -0.00694
O10 -0.04558 -0.01868 0.02097
O11 -0.00092 0.00189 0.00130
O12 0.00488 -0.00190 0.00264
O13 -0.00028 0.00154 -0.00173
O14 -0.00049 -0.00046 -0.00007
O15 -0.01904 -0.00024 0.00991
O16 0.00137 -0.00066 0.00108
O17 -0.00477 0.00056 0.00297
O18 -0.00297 -0.00509 0.00617
O19 -0.00041 0.00217 -0.00057
Co1 0.29162 0.03005 -0.01036
Co2 0.00065 0.00117 -0.00130
Co3 -0.00026 0.00122 -0.00217
Co4 0.00568 0.04119 -0.01496
Co5 0.00004 -0.00034 -0.00167
Co6 -0.00626 -0.05375 -0.01440
Co7 -0.00507 -0.01204 -0.01979
Co8 0.00218 0.01198 0.00304
Co9 -0.09268 -0.00143 -0.00198
Co10 -0.00232 -0.00480 -0.00573
Co11 0.00715 0.00271 0.01273
Co12 -0.00005 -0.00135 0.01317
Pb1 0.00701 0.00150 0.00177

Co1 moved by 0.00758 0.01294 0.00029
O1 0.00233 0.00035 -0.00061
O2 -0.00300 -0.00071 -0.00474
O3 -0.00239 -0.00006 -0.00089
O4 -0.00040 -0.00394 -0.00288
O5 0.00956 0.01511 -0.00638
O6 0.03822 0.02417 -0.02802
O7 0.00130 0.00040 -0.00196
O8 0.00017 0.03169 0.01437
O9 0.00672 0.00965 -0.00149
O10 0.03533 0.02429 -0.02130
O11 -0.00164 0.00117 -0.00056
O12 -0.00090 -0.00349 -0.00177
O13 -0.00230 0.00011 0.00102
O14 -0.00099 -0.00007 -0.00104
O15 0.00130 0.07745 0.03422
O16 0.00127 -0.00019 0.00058
O17 0.00465 -0.00027 0.00150
O18 -0.00728 0.00454 -0.00382
O19 -0.00492 0.00080 0.00025
Co1 -0.16983 -0.25872 -0.00172
Co2 -0.00105 0.00019 0.00127
Co3 -0.00212 -0.00053 0.00100
Co4 -0.01693 0.00672 0.01037
Co5 0.00123 0.00126 0.00288
Co6 0.05660 0.08948 0.00068
Co7 0.01622 -0.00533 0.01670
Co8 -0.01436 0.00637 -0.00239
Co9 0.04665 -0.01754 0.01289
Co10 -0.00309 -0.00001 0.00299
Co11 0.00018 -0.00364 -0.01399
Co12 0.00189 -0.00082 -0.01246
Pb1 0.00753 0.00157 0.00561

Co1 moved by -0.00758 -0.01294 -0.00029
O1 0.00031 -0.00123 0.00274
O2 -0.00130 -0.00097 -0.00228
O3 0.00383 0.00131 0.00089
O4 0.00060 -0.00023 0.00397
O5 -0.00904 -0.01195 0.00530
O6 -0.03535 -0.02201 0.02561
O7 -0.00051 0.00037 0.00180
O8 -0.00184 -0.03084 -0.01196
O9 -0.00432 -0.01141 0.00296
O10 -0.03750 -0.02735 0.02114
O11 0.00036 -0.00129 -0.00116
O12 0.00170 0.00148 0.00076
O13 0.00038 0.00244 -0.00315
O14 0.00162 -0.00135 0.00118
O15 -0.00093 -0.08201 -0.03801
O16 0.00018 -0.00056 0.00081
O17 -0.00324 0.00153 0.00042
O18 -0.00374 -0.00365 0.00171
O19 -0.00032 0.00247 -0.00319
Co1 0.17157 0.26474 0.00645
Co2 0.00193 0.00130 -0.00105
Co3 -0.00142 0.00133 -0.00108
Co4 0.02026 -0.01019 -0.00817
Co5 0.00052 -0.00154 -0.00166
Co6 -0.06035 -0.08908 -0.00015
Co7 -0.01693 0.00573 -0.01918
Co8 0.01300 -0.00542 0.00329
Co9 -0.04776 0.01697 -0.01076
Co10 -0.00228 -0.00366 -0.00387
Co11 0.00550 0.00461 0.01055
Co12 -0.00160 -0.00009 0.01248
Pb1 0.00665 0.00056 0.00393

Co1 moved by 0.00047 0.00032 0.01499
O1 0.00073 0.00010 -0.00323
O2 -0.00265 0.00059 -0.00571
O3 0.00263 0.00470 0.00939
O4 -0.00010 -0.00267 -0.00264
O5 0.02005 -0.01636 0.03254
O6 -0.01727 -0.01211 0.05090
O7 0.00299 0.00160 -0.00360
O8 -0.00932 0.02121 0.02828
O9 0.01482 -0.01636 0.02456
O10 -0.01998 -0.01062 0.04625
O11 0.00047 0.00040 -0.00590
O12 0.00260 0.00043 0.00476
O13 -0.00458 0.00045 -0.00331
O14 -0.00087 -0.00384 -0.00484
O15 -0.01801 0.04992 0.04362
O16 -0.00176 -0.00265 0.00240
O17 0.00208 0.00358 -0.00333
O18 -0.00664 0.00050 -0.00714
O19 -0.00221 0.00057 -0.00499
Co1 0.00732 -0.01613 -0.22673
Co2 0.00057 -0.00047 0.00356
Co3 -0.00435 -0.00007 0.00336
Co4 -0.00322 -0.01930 0.02006
Co5 0.00317 0.00224 0.00468
Co6 0.01932 -0.00168 -0.04496
Co7 0.02289 0.00945 0.03249
Co8 -0.01021 -0.00207 0.00601
Co9 0.00434 0.01276 -0.03998
Co10 -0.00338 0.00122 0.00779
Co11 -0.00462 -0.00241 0.01259
Co12 -0.00301 -0.00289 0.01216
Pb1 0.00815 -0.00007 0.01125

Co1 moved by -0.00047 -0.00032 -0.01499
O1 0.00192 -0.00096 0.00539
O2 -0.00168 -0.00215 -0.00122
O3 -0.00169 -0.00321 -0.00959
O4 0.00028 -0.00146 0.00382
O5 -0.02082 0.02015 -0.03424
O6 0.01893 0.01425 -0.05162
O7 -0.00214 -0.00075 0.00341
O8 0.00820 -0.01986 -0.02648
O9 -0.01074 0.01353 -0.02183
O10 0.01943 0.00786 -0.04837
O11 -0.00173 -0.00060 0.00417
O12 -0.00160 -0.00255 -0.00571
O13 0.00268 0.00206 0.00114
O14 0.00137 0.00237 0.00501
O15 0.01750 -0.05075 -0.04430
O16 0.00305 0.00183 -0.00096
O17 -0.00069 -0.00239 0.00527
O18 -0.00432 0.00028 0.00503
O19 -0.00300 0.00272 0.00211
Co1 -0.00673 0.01669 0.22791
Co2 0.00033 0.00203 -0.00336
Co3 0.00083 0.00086 -0.00344
Co4 0.00640 0.01719 -0.01800
Co5 -0.00136 -0.00257 -0.00346
Co6 -0.02230 0.00209 0.04567
Co7 -0.02334 -0.00847 -0.03457
Co8 0.00895 0.00283 -0.00503
Co9 -0.00559 -0.01365 0.04239
Co10 -0.00197 -0.00493 -0.00881
Co11 0.01054 0.00344 -0.01610
Co12 0.00317 0.00195 -0.01207
Pb1 0.00608 0.00218 -0.00180

Co2 moved by 0.01500 0.00010 0.00032
O1 0.06539 -0.02597 0.04934
O2 0.00263 0.00232 0.00080
O3 0.00078 0.00066 -0.00027
O4 -0.00322 0.00118 0.00141
O5 0.00140 0.00132 -0.00072
O6 -0.00036 0.00042 0.00004
O7 0.02138 0.00517 0.00844
O8 0.00050 -0.00066 0.00021
O9 0.00083 -0.00110 0.00027
O10 -0.00017 -0.00056 -0.00345
O11 -0.00227 -0.00011 -0.00089
O12 0.00096 -0.00127 -0.00074
O13 0.05830 -0.01731 0.03919
O14 0.01583 0.00233 -0.00839
O15 -0.00027 0.00228 -0.00157
O16 0.02127 0.00472 0.01201
O17 -0.00184 0.00229 -0.00212
O18 -0.00375 0.00024 -0.00155
O19 -0.00314 -0.00030 -0.00221
Co1 0.00065 -0.00120 0.00160
Co2 -0.20989 0.03600 -0.10776
Co3 0.00549 -0.03748 -0.00905
Co4 0.00142 -0.00123 0.00202
Co5 0.00667 0.03441 0.00990
Co6 0.00046 0.00008 0.00170
Co7 -0.01251 -0.00225 -0.00288
Co8 -0.00207 0.00054 -0.00058
Co9 -0.00117 0.00107 0.00368
Co10 -0.01618 -0.00730 0.00292
Co11 0.00279 0.00097 -0.00246
Co12 0.01777 -0.00057 0.00160
Pb1 0.03229 0.00133 0.00979

Co2 moved by -0.01500 -0.00010 -0.00032
O1 -0.05915 0.02247 -0.04313
O2 -0.00759 -0.00439 -0.00721
O3 0.00026 0.00083 0.00010
O4 0.00339 -0.00542 -0.00031
O5 -0.00021 0.00125 0.00007
O6 -0.00014 0.00067 0.00028
O7 -0.02055 -0.00425 -0.00859
O8 -0.00154 -0.00031 0.00020
O9 0.00124 -0.00059 0.00117
O10 0.00163 -0.00109 0.00058
O11 0.00103 -0.00001 -0.00090
O12 -0.00004 -0.00090 -0.00011
O13 -0.06265 0.02219 -0.04491
O14 -0.01414 -0.00290 0.00743
O15 -0.00040 -0.00071 0.00146
O16 -0.01993 -0.00581 -0.01058
O17 0.00318 -0.00110 0.00405
O18 -0.00720 0.00042 -0.00072
O19 -0.00206 0.00355 -0.00075
Co1 0.00097 0.00202 0.00114
Co2 0.20905 -0.03437 0.10799
Co3 -0.00904 0.03832 0.00887
Co4 0.00171 -0.00107 0.00031
Co5 -0.00486 -0.03465 -0.00877
Co6 -0.00364 0.00041 -0.00099
Co7 0.01154 0.00306 -0.00003
Co8 0.00090 0.00007 0.00147
Co9 -0.00005 -0.00191 -0.00149
Co10 0.01087 0.00371 -0.00371
Co11 0.00292 0.00001 -0.00070
Co12 -0.01739 -0.00016 -0.00204
Pb1 -0.01816 0.00065 0.00015

Co2 moved by 0.00758 0.01294 0.00029
O1 0.01126 0.02961 -0.00097
O2 0.00357 0.01162 -0.00287
O3 0.00129 0.00120 0.00132
O4 -0.00147 0.00122 0.00006
O5 0.00093 -0.00065 0.00206
O6 -0.00006 0.00029 0.00208
O7 0.01015 0.07674 0.03979
O8 0.00101 -0.00062 -0.00112
O9 0.00059 0.00000 -0.00040
O10 0.00137 0.00007 -0.00234
O11 -0.00171 -0.00304 -0.00233
O12 -0.00065 -0.00179 -0.00166
O13 0.01626 0.02690 -0.00214
O14 0.01656 0.01494 -0.01435
O15 -0.00173 0.00188 0.00131
O16 0.01182 0.09002 0.05220
O17 -0.00198 -0.00229 0.00339
O18 -0.00367 0.00001 0.00099
O19 -0.00272 0.00191 -0.00234
Co1 0.00038 -0.00077 0.00044
Co2 -0.07429 -0.32217 -0.05553
Co3 -0.02686 0.02023 -0.00609
Co4 0.00227 -0.00009 -0.00403
Co5 0.03000 0.05672 0.00446
Co6 -0.00059 0.00065 -0.00007
Co7 -0.00526 0.00672 -0.01357
Co8 -0.00165 0.00049 0.00940
Co9 -0.00049 -0.00037 0.00112
Co10 -0.00955 0.00226 -0.01040
Co11 0.00206 0.00098 -0.00296
Co12 0.00681 -0.00612 0.00287
Pb1 0.01630 -0.00656 0.00201

Co2 moved by -0.00758 -0.01294 -0.00029
O1 -0.00815 -0.03049 0.00345
O2 -0.00870 -0.01398 -0.00292
O3 -0.00020 0.00031 -0.00145
O4 0.00152 -0.00530 0.00104
O5 0.00027 0.00319 -0.00268
O6 -0.00045 0.00079 -0.00173
O7 -0.00848 -0.08088 -0.04398
O8 -0.00205 -0.00034 0.00157
O9 0.00149 -0.00170 0.00180
O10 0.00008 -0.00170 -0.00057
O11 0.00058 0.00276 0.00056
O12 0.00152 -0.00042 0.00082
O13 -0.01823 -0.02369 -0.00035
O14 -0.01467 -0.01539 0.01258
O15 0.00101 -0.00023 -0.00137
O16 -0.01096 -0.08520 -0.04641
O17 0.00343 0.00336 -0.00134
O18 -0.00727 0.00066 -0.00317
O19 -0.00252 0.00129 -0.00062
Co1 0.00123 0.00152 0.00230
Co2 0.07410 0.32212 0.05598
Co3 0.02317 -0.01930 0.00594
Co4 0.00084 -0.00219 0.00622
Co5 -0.02811 -0.05681 -0.00322
Co6 -0.00256 -0.00014 0.00076
Co7 0.00406 -0.00614 0.01066
Co8 0.00044 0.00014 -0.00867
Co9 -0.00074 -0.00048 0.00110
Co10 0.00449 -0.00560 0.00957
Co11 0.00363 0.00004 -0.00014
Co12 -0.00635 0.00546 -0.00295
Pb1 -0.00246 0.00834 0.00753

Co2 moved by 0.00047 0.00032 0.01499
O1 0.05948 -0.02670 0.06514
O2 -0.00193 0.00121 0.00568
O3 -0.00001 0.00058 -0.00210
O4 -0.00142 -0.00319 0.00330
O5 0.00099 0.00355 -0.00396
O6 -0.00041 0.00047 -0.00141
O7 0.00504 0.03454 0.05800
O8 -0.00086 -0.00130 -0.00073
O9 0.00137 0.00056 -0.00222
O10 0.00078 -0.00066 -0.00366
O11 -0.00239 0.00160 0.00150
O12 0.00094 -0.00211 -0.00184
O13 0.04267 -0.02182 0.06058
O14 -0.00770 -0.00652 0.01580
O15 0.00129 0.00140 -0.00316
O16 0.00470 0.05230 0.06801
O17 0.00234 0.00258 -0.00204
O18 -0.00649 0.00152 -0.00580
O19 -0.00366 0.00114 -0.00134
Co1 0.00207 0.00086 0.00473
Co2 -0.10722 -0.00528 -0.29238
Co3 -0.00671 -0.00899 -0.02540
Co4 0.00178 -0.00339 0.00812
Co5 0.00895 -0.00150 -0.02220
Co6 -0.00138 -0.00158 0.00368
Co7 -0.00232 -0.01765 0.01809
Co8 -0.00126 0.00483 0.00863
Co9 -0.00239 0.00102 0.00524
Co10 -0.00264 -0.01879 0.01712
Co11 0.00301 0.00133 0.00120
Co12 0.00333 0.00351 0.00595
Pb1 0.01000 0.00648 0.01781

Co2 moved by -0.00047 -0.00032 -0.01499
O1 -0.05299 0.02417 -0.06084
O2 -0.00303 -0.00337 -0.01221
O3 0.00094 0.00084 0.00193
O4 0.00158 -0.00103 -0.00220
O5 0.00020 -0.00109 0.00342
O6 -0.00009 0.00064 0.00169
O7 -0.00476 -0.03728 -0.05999
O8 -0.00013 0.00042 0.00123
O9 0.00068 -0.00225 0.00371
O10 0.00067 -0.00105 0.00080
O11 0.00121 -0.00181 -0.00327
O12 -0.00009 0.00000 0.00108
O13 -0.04823 0.02623 -0.06566
O14 0.00936 0.00592 -0.01604
O15 -0.00195 0.00004 0.00306
O16 -0.00277 -0.04918 -0.06505
O17 -0.00105 -0.00133 0.00392
O18 -0.00447 -0.00081 0.00343
O19 -0.00155 0.00216 -0.00162
Co1 -0.00054 -0.00002 -0.00207
Co2 0.10739 0.00623 0.29375
Co3 0.00312 0.00984 0.02529
Co4 0.00143 0.00119 -0.00575
Co5 -0.00720 0.00117 0.02334
Co6 -0.00181 0.00210 -0.00302
Co7 0.00144 0.01902 -0.02139
Co8 0.00010 -0.00446 -0.00798
Co9 0.00127 -0.00189 -0.00316
Co10 -0.00273 0.01466 -0.01757
Co11 0.00272 -0.00032 -0.00428
Co12 -0.00311 -0.00427 -0.00624
Pb1 0.00434 -0.00445 -0.00801

Co3 moved by 0.01500 0.00010 0.00032
O1 0.01022 -0.00776 -0.00706
O2 -0.00262 -0.00382 -0.00677
O3 0.00065 0.00136 0.00169
O4 0.07745 0.02245 -0.04634
O5 0.00083 -0.00028 0.00174
O6 -0.00091 0.00027 0.00276
O7 0.05398 -0.01989 0.02233
O8 -0.00054 -0.00050 -0.00009
O9 0.00117 0.00067 -0.00023
O10 0.00078 -0.00218 0.00028
O11 0.06957 0.02306 -0.04669
O12 0.00011 -0.00135 -0.00120
O13 0.00966 -0.00871 -0.00766
O14 -0.00165 0.00220 0.00006
O15 -0.00094 0.00215 0.00320
O16 0.06004 -0.02706 0.03222
O17 0.00174 0.00053 0.00113
O18 -0.00483 -0.00007 0.00062
O19 -0.00835 0.00364 0.00446
Co1 -0.00063 0.00089 -0.00112
Co2 0.00760 -0.03228 -0.00493
Co3 -0.35503 0.04048 0.07582
Co4 0.00032 0.00061 -0.00383
Co5 0.06308 -0.00025 0.00463
Co6 -0.00126 -0.00005 -0.00108
Co7 0.00393 -0.00996 -0.01448
Co8 -0.00111 -0.00114 0.00919
Co9 0.00078 0.00046 -0.00146
Co10 0.00240 -0.01333 -0.01825
Co11 0.00435 0.00013 -0.00220
Co12 0.00135 0.01275 0.00097
Pb1 0.00783 0.01701 0.00263

Co3 moved by -0.01500 -0.00010 -0.00032
O1 -0.00736 0.00674 0.00934
O2 -0.00172 0.00222 -0.00032
O3 0.00044 0.00017 -0.00187
O4 -0.08092 -0.02884 0.05132
O5 0.00035 0.00290 -0.00243
O6 0.00042 0.00079 -0.00237
O7 -0.05708 0.02299 -0.02493
O8 -0.00054 -0.00047 0.00056
O9 0.00094 -0.00242 0.00169
O10 0.00068 0.00054 -0.00320
O11 -0.06719 -0.02156 0.04124
O12 0.00076 -0.00090 0.00040
O13 -0.01172 0.01147 0.00545
O14 0.00208 -0.00366 0.00008
O15 0.00023 -0.00049 -0.00330
O16 -0.05526 0.02413 -0.02814
O17 -0.00030 0.00067 0.00075
O18 -0.00616 0.00091 -0.00274
O19 0.00319 -0.00041 -0.00734
Co1 0.00228 -0.00011 0.00390
Co2 -0.00670 0.03382 0.00515
Co3 0.35191 -0.03935 -0.07642
Co4 0.00279 -0.00295 0.00608
Co5 -0.06110 -0.00003 -0.00331
Co6 -0.00195 0.00057 0.00175
Co7 -0.00488 0.01060 0.01152
Co8 -0.00009 0.00181 -0.00854
Co9 -0.00204 -0.00131 0.00369
Co10 -0.00761 0.00978 0.01737
Co11 0.00136 0.00081 -0.00096
Co12 -0.00092 -0.01339 -0.00112
Pb1 0.00607 -0.01503 0.00704

Co3 moved by 0.00758 0.01294 0.00029
O1 0.00457 0.02683 0.01235
O2 -0.00505 -0.00241 -0.00541
O3 0.00060 0.00100 0.00065
O4 0.05669 0.05198 -0.04414
O5 0.00119 0.00102 -0.00038
O6 -0.00062 0.00032 0.00094
O7 0.00590 0.01737 -0.00713
O8 -0.00106 -0.00053 0.00036
O9 0.00103 -0.00079 -0.00036
O10 0.00031 -0.00131 -0.00118
O11 0.05733 0.05218 -0.04621
O12 0.00087 -0.00083 -0.00061
O13 0.00265 0.02843 0.01294
O14 -0.00081 -0.00097 -0.00002
O15 -0.00018 0.00277 0.00143
O16 0.00532 0.01780 -0.00644
O17 0.00182 0.00181 -0.00045
O18 -0.00469 0.00063 -0.00099
O19 -0.00696 -0.00081 0.00381
Co1 -0.00051 0.00010 -0.00015
Co2 -0.02864 0.02296 -0.01059
Co3 -0.14455 -0.20739 0.08259
Co4 0.00042 -0.00031 0.00003
Co5 0.03574 -0.01000 0.00823
Co6 -0.00036 -0.00017 0.00045
Co7 -0.00534 -0.01362 -0.00124
Co8 -0.00189 -0.00126 0.00115
Co9 0.00022 0.00136 0.00106
Co10 -0.00446 -0.01834 -0.00756
Co11 0.00350 0.00013 -0.00158
Co12 0.01040 0.01568 0.00017
Pb1 0.01652 0.01637 0.00860

Co3 moved by -0.00758 -0.01294 -0.00029
O1 -0.00221 -0.02621 -0.00881
O2 0.00070 0.00083 -0.00162
O3 0.00053 0.00052 -0.00088
O4 -0.06073 -0.05844 0.04966
O5 -0.00001 0.00166 -0.00040
O6 0.00012 0.00073 -0.00060
O7 -0.00521 -0.01679 0.00699
O8 -0.00001 -0.00051 0.00005
O9 0.00107 -0.00096 0.00172
O10 0.00115 -0.00026 -0.00178
O11 -0.05466 -0.05085 0.04068
O12 0.00002 -0.00144 -0.00027
O13 -0.00426 -0.02756 -0.01648
O14 0.00132 -0.00046 0.00010
O15 -0.00052 -0.00108 -0.00158
O16 -0.00395 -0.01825 0.00794
O17 -0.00041 -0.00055 0.00231
O18 -0.00625 0.00013 -0.00124
O19 0.00176 0.00417 -0.00677
Co1 0.00222 0.00066 0.00301
Co2 0.02963 -0.02159 0.01075
Co3 0.14147 0.20911 -0.08317
Co4 0.00270 -0.00211 0.00233
Co5 -0.03401 0.00971 -0.00712
Co6 -0.00287 0.00070 0.00026
Co7 0.00436 0.01428 -0.00157
Co8 0.00068 0.00194 -0.00025
Co9 -0.00155 -0.00223 0.00127
Co10 -0.00085 0.01489 0.00677
Co11 0.00219 0.00085 -0.00161
Co12 -0.01005 -0.01655 -0.00063
Pb1 -0.00243 -0.01432 0.00125

Co3 moved by 0.00047 0.00032 0.01499
O1 0.00147 0.01471 0.02264
O2 -0.00224 0.00160 -0.00107
O3 0.00059 0.00046 -0.00158
O4 -0.04933 -0.03935 0.05654
O5 0.00099 0.00276 -0.00225
O6 -0.00044 0.00056 0.00012
O7 0.02675 -0.01552 0.04700
O8 0.00099 -0.00181 -0.00310
O9 0.00058 -0.00144 -0.00014
O10 0.00089 -0.00053 -0.00406
O11 -0.04381 -0.02661 0.05241
O12 0.00011 -0.00093 -0.00151
O13 -0.00051 0.01874 0.02285
O14 0.00161 -0.00321 0.00102
O15 0.00037 0.00122 -0.00358
O16 0.02247 -0.02002 0.04753
O17 0.00019 0.00044 -0.00210
O18 -0.00559 0.00111 -0.00322
O19 -0.00317 0.00059 -0.00183
Co1 0.00280 0.00036 0.00465
Co2 -0.00860 -0.00084 -0.02531
Co3 0.06979 0.05088 -0.27877
Co4 0.00172 -0.00284 0.00559
Co5 0.00125 0.00795 -0.01890
Co6 -0.00138 -0.00125 0.00306
Co7 -0.01649 0.00957 0.01992
Co8 0.00342 -0.00166 0.00794
Co9 -0.00295 0.00032 0.00480
Co10 -0.02145 0.00337 0.02642
Co11 0.00360 0.00026 -0.00006
Co12 0.00299 -0.00267 0.00694
Pb1 0.01334 0.00376 0.01839

Co3 moved by -0.00047 -0.00032 -0.01499
O1 0.00110 -0.01414 -0.01963
O2 -0.00204 -0.00333 -0.00601
O3 0.00044 0.00100 0.00135
O4 0.04677 0.03254 -0.05413
O5 0.00020 -0.00016 0.00155
O6 -0.00005 0.00049 0.00019
O7 -0.02869 0.01804 -0.04816
O8 -0.00205 0.00083 0.00361
O9 0.00154 -0.00018 0.00158
O10 0.00053 -0.00109 0.00112
O11 0.04541 0.02819 -0.05572
O12 0.00075 -0.00132 0.00071
O13 -0.00111 -0.01803 -0.02580
O14 -0.00113 0.00188 -0.00083
O15 -0.00100 0.00034 0.00339
O16 -0.01829 0.01749 -0.04444
O17 0.00120 0.00076 0.00395
O18 -0.00540 -0.00034 0.00086
O19 -0.00190 0.00289 -0.00112
Co1 -0.00120 0.00048 -0.00190
Co2 0.00937 0.00225 0.02544
Co3 -0.07318 -0.04928 0.27807
Co4 0.00148 0.00043 -0.00316
Co5 0.00049 -0.00814 0.02004
Co6 -0.00187 0.00179 -0.00240
Co7 0.01592 -0.00907 -0.02302
Co8 -0.00480 0.00240 -0.00715
Co9 0.00173 -0.00116 -0.00259
Co10 0.01548 -0.00641 -0.02647
Co11 0.00212 0.00072 -0.00309
Co12 -0.00257 0.00192 -0.00709
Pb1 0.00070 -0.00176 -0.00883

Co4 moved by 0.01500 0.00010 0.00032
O1 0.00537 -0.00117 0.00064
O2 -0.00644 -0.00014 -0.00384
O3 0.07274 0.04689 0.04114
O4 0.00120 -0.00404 -0.00574
O5 0.01168 0.00140 0.00421
O6 -0.00244 0.00074 -0.00037
O7 -0.00086 0.00081 0.00041
O8 0.00152 0.00459 -0.00386
O9 0.00548 -0.00127 -0.00011
O10 -0.00467 -0.00084 -0.00191
O11 -0.00070 -0.00011 -0.00063
O12 0.00419 -0.00488 0.00356
O13 -0.00112 0.00075 0.00005
O14 -0.00009 -0.00072 -0.00014
O15 0.04607 -0.02146 -0.03016
O16 0.00191 -0.00017 0.00103
O17 0.00820 0.00231 0.01113
O18 0.02795 -0.01951 0.03208
O19 -0.00282 -0.00932 -0.00239
Co1 -0.00352 -0.01820 -0.00264
Co2 0.00032 0.00152 0.00039
Co3 -0.00313 -0.00017 0.00021
Co4 -0.21312 -0.00904 -0.06448
Co5 0.00111 -0.00047 0.00098
Co6 0.04376 -0.00103 0.00576
Co7 0.00450 0.00062 -0.00130
Co8 -0.00469 -0.00003 0.00034
Co9 -0.00239 0.02310 0.00671
Co10 -0.01560 0.00830 0.01685
Co11 0.00996 -0.01236 -0.00185
Co12 0.00182 -0.00047 0.00068
Pb1 0.01377 0.01436 -0.00644

Co4 moved by -0.01500 -0.00010 -0.00032
O1 -0.00270 0.00033 0.00154
O2 0.00212 -0.00147 -0.00314
O3 -0.06706 -0.04196 -0.03756
O4 -0.00098 -0.00018 0.00678
O5 -0.01025 0.00147 -0.00452
O6 0.00187 0.00030 0.00051
O7 0.00164 0.00002 -0.00057
O8 -0.00263 -0.00562 0.00444
O9 -0.00339 -0.00037 0.00129
O10 0.00620 -0.00074 -0.00102
O11 -0.00058 -0.00017 -0.00116
O12 -0.00335 0.00270 -0.00436
O13 -0.00068 0.00183 -0.00214
O14 0.00052 -0.00068 0.00022
O15 -0.05010 0.02535 0.03274
O16 -0.00052 -0.00060 0.00042
O17 -0.00597 -0.00124 -0.00989
O18 -0.03908 0.02112 -0.03526
O19 -0.00245 0.01259 -0.00042
Co1 0.00442 0.01950 0.00537
Co2 0.00058 0.00000 -0.00021
Co3 -0.00044 0.00093 -0.00029
Co4 0.21442 -0.00043 0.06094
Co5 0.00069 0.00015 0.00021
Co6 -0.04714 0.00112 -0.00415
Co7 -0.00553 0.00022 -0.00141
Co8 0.00353 0.00059 0.00048
Co9 0.00180 -0.02323 -0.00425
Co10 0.01022 -0.01215 -0.01777
Co11 -0.00416 0.01305 -0.00135
Co12 -0.00150 -0.00029 -0.00081
Pb1 0.00047 -0.01214 0.01565

Co4 moved by 0.00758 0.01294 0.00029
O1 0.00035 -0.00132 0.00415
O2 -0.00097 0.00238 0.00228
O3 0.06026 0.03433 0.03859
O4 0.00014 0.00049 0.00503
O5 0.00923 0.07164 -0.01618
O6 -0.00096 -0.00433 -0.00161
O7 0.00191 0.00185 -0.00001
O8 0.00292 0.00766 0.00090
O9 0.00338 -0.00134 -0.00566
O10 -0.00216 -0.00537 -0.00272
O11 -0.00105 -0.00085 -0.00157
O12 -0.00050 0.00018 0.00477
O13 -0.00151 0.00028 -0.00033
O14 0.00049 -0.00343 -0.00100
O15 0.01070 -0.00121 -0.00214
O16 -0.00185 -0.00149 0.00189
O17 0.00347 0.01519 0.00411
O18 -0.00066 0.01617 -0.00156
O19 -0.00522 -0.00427 -0.00504
Co1 -0.03726 0.02061 -0.01570
Co2 0.00037 0.00215 -0.00166
Co3 -0.00099 0.00023 -0.00127
Co4 -0.11215 -0.18426 -0.00192
Co5 0.00128 -0.00125 -0.00080
Co6 0.02576 -0.01574 0.00972
Co7 0.00322 0.00563 -0.00207
Co8 -0.00301 -0.00427 -0.00046
Co9 0.03535 0.04701 -0.00392
Co10 -0.00294 -0.01526 0.00070
Co11 0.00230 0.01328 -0.00242
Co12 0.00046 0.00131 0.00059
Pb1 0.00963 0.00398 -0.00435

Co4 moved by -0.00758 -0.01294 -0.00029
O1 0.00232 0.00055 -0.00207
O2 -0.00342 -0.00402 -0.00939
O3 -0.05689 -0.03355 -0.03645
O4 0.00008 -0.00469 -0.00392
O5 -0.00849 -0.07931 0.02227
O6 0.00063 0.00552 0.00191
O7 -0.00107 -0.00097 -0.00014
O8 -0.00395 -0.00841 -0.00072
O9 -0.00101 -0.00010 0.00640
O10 0.00336 0.00369 -0.00039
O11 -0.00026 0.00048 -0.00031
O12 0.00136 -0.00215 -0.00530
O13 -0.00030 0.00225 -0.00172
O14 -0.00011 0.00198 0.00106
O15 -0.01057 0.00206 0.00082
O16 0.00316 0.00068 -0.00044
O17 -0.00225 -0.01394 -0.00188
O18 -0.01071 -0.01685 0.00038
O19 -0.00004 0.00767 0.00258
Co1 0.03801 -0.01994 0.01847
Co2 0.00051 -0.00060 0.00186
Co3 -0.00257 0.00052 0.00120
Co4 0.11114 0.19300 -0.00565
Co5 0.00056 0.00096 0.00202
Co6 -0.02776 0.01555 -0.00819
Co7 -0.00395 -0.00462 -0.00060
Co8 0.00162 0.00468 0.00131
Co9 -0.03501 -0.04602 0.00675
Co10 -0.00233 0.01190 -0.00179
Co11 0.00332 -0.01228 -0.00079
Co12 -0.00010 -0.00200 -0.00065
Pb1 0.00469 -0.00204 0.01367

Co4 moved by 0.00047 0.00032 0.01499
O1 -0.00172 0.00214 -0.01509
O2 -0.00129 -0.00843 -0.02310
O3 0.05653 0.03453 0.03949
O4 0.00078 -0.00447 -0.01127
O5 0.00021 -0.05251 0.03757
O6 -0.00001 0.00207 0.00631
O7 -0.00684 -0.00416 0.00011
O8 -0.00278 0.00154 -0.00292
O9 0.00147 -0.00463 -0.00086
O10 -0.00003 -0.00233 -0.00237
O11 0.00199 -0.00090 -0.00225
O12 0.00262 0.00087 -0.00454
O13 0.00050 0.00321 -0.00198
O14 -0.00037 0.00695 0.00429
O15 -0.02780 0.01957 0.02408
O16 0.01173 0.00390 -0.00313
O17 0.00887 0.00636 0.01037
O18 0.02019 -0.03039 0.05833
O19 -0.00128 -0.00525 -0.00692
Co1 0.01530 0.00169 0.01951
Co2 0.00118 -0.00566 0.00708
Co3 -0.00677 0.00189 0.00439
Co4 -0.06159 0.03427 -0.27074
Co5 -0.00051 0.00261 0.00566
Co6 0.00085 -0.01128 0.01419
Co7 -0.00278 0.00127 -0.00035
Co8 -0.00145 0.00105 0.01004
Co9 -0.01436 0.00276 0.01944
Co10 0.00895 0.02118 0.07008
Co11 -0.00099 -0.00611 -0.01689
Co12 0.00183 -0.00176 0.00110
Pb1 -0.00246 -0.00998 0.03070

Co4 moved by -0.00047 -0.00032 -0.01499
O1 0.00443 -0.00307 0.01755
O2 -0.00288 0.00676 0.01623
O3 -0.05293 -0.03137 -0.03965
O4 -0.00065 0.00014 0.01259
O5 0.00091 0.05270 -0.03811
O6 -0.00053 -0.00102 -0.00597
O7 0.00775 0.00498 -0.00030
O8 0.00172 -0.00248 0.00325
O9 0.00062 0.00291 0.00212
O10 0.00148 0.00071 -0.00077
O11 -0.00321 0.00067 0.00032
O12 -0.00170 -0.00302 0.00372
O13 -0.00235 -0.00056 -0.00022
O14 0.00076 -0.00843 -0.00429
O15 0.02521 -0.01701 -0.02356
O16 -0.01051 -0.00474 0.00475
O17 -0.00614 -0.00555 -0.01005
O18 -0.03418 0.03504 -0.06494
O19 -0.00392 0.00878 0.00411
Co1 -0.01378 -0.00098 -0.01652
Co2 -0.00028 0.00725 -0.00692
Co3 0.00332 -0.00110 -0.00453
Co4 0.06594 -0.03969 0.27930
Co5 0.00232 -0.00288 -0.00449
Co6 -0.00396 0.01176 -0.01327
Co7 0.00184 -0.00053 -0.00225
Co8 0.00025 -0.00040 -0.00896
Co9 0.01315 -0.00358 -0.01712
Co10 -0.01477 -0.02550 -0.07279
Co11 0.00668 0.00708 0.01367
Co12 -0.00153 0.00096 -0.00107
Pb1 0.01689 0.01215 -0.02150

Co5 moved by 0.01500 0.00010 0.00032
O1 0.00137 -0.00018 0.00319
O2 0.02079 0.01211 0.00779
O3 0.00096 0.00136 -0.00023
O4 0.02635 -0.01251 0.00941
O5 0.00061 0.00054 0.00012
O6 -0.00021 0.00038 0.00150
O7 0.06697 0.02995 -0.03555
O8 -0.00144 0.00002 -0.00136
O9 0.00155 -0.00155 0.00062
O10 0.00173 -0.00043 -0.00506
O11 0.02278 -0.00855 0.01031
O12 0.00076 -0.00081 -0.00081
O13 -0.00406 0.00222 -0.00292
O14 0.02170 -0.00541 -0.00215
O15 -0.00095 0.00096 -0.00113
O16 0.06550 0.02685 -0.03424
O17 -0.00017 0.00010 0.00221
O18 -0.00460 0.00040 0.00047
O19 -0.00021 0.00198 -0.00093
Co1 0.00161 0.00038 0.00375
Co2 0.00632 0.03133 0.00680
Co3 0.06024 0.00457 -0.00213
Co4 0.00182 -0.00084 -0.00020
Co5 -0.29065 -0.08044 0.01759
Co6 -0.00198 -0.00020 0.00177
Co7 0.00150 0.00781 0.01277
Co8 0.00003 0.00094 -0.00537
Co9 -0.00150 -0.00119 0.00267
Co10 -0.00449 0.00526 0.01081
Co11 0.00238 0.00028 -0.00396
Co12 -0.00192 -0.00847 0.00135
Pb1 0.00717 -0.00686 0.00324

Co5 moved by -0.01500 -0.00010 -0.00032
O1 0.00134 -0.00081 -0.00107
O2 -0.02571 -0.01313 -0.01415
O3 0.00005 0.00017 0.00008
O4 -0.02398 0.00760 -0.00641
O5 0.00056 0.00185 -0.00068
O6 -0.00029 0.00069 -0.00113
O7 -0.06303 -0.02640 0.03234
O8 0.00036 -0.00095 0.00175
O9 0.00049 -0.00007 0.00070
O10 -0.00024 -0.00124 0.00206
O11 -0.02548 0.00899 -0.01384
O12 0.00012 -0.00139 0.00008
O13 0.00215 0.00051 0.00085
O14 -0.02180 0.00376 0.00196
O15 0.00022 0.00061 0.00109
O16 -0.06804 -0.03053 0.03906
O17 0.00154 0.00109 -0.00036
O18 -0.00621 0.00030 -0.00256
O19 -0.00496 0.00128 -0.00214
Co1 -0.00006 0.00047 -0.00097
Co2 -0.00537 -0.02992 -0.00669
Co3 -0.06414 -0.00375 0.00190
Co4 0.00134 -0.00130 0.00237
Co5 0.29343 0.08027 -0.01708
Co6 -0.00123 0.00070 -0.00105
Co7 -0.00209 -0.00722 -0.01562
Co8 -0.00119 -0.00034 0.00614
Co9 0.00035 0.00031 -0.00050
Co10 -0.00107 -0.00863 -0.01158
Co11 0.00331 0.00065 0.00079
Co12 0.00210 0.00782 -0.00144
Pb1 0.00750 0.00861 0.00643

Co5 moved by 0.00758 0.01294 0.00029
O1 0.00227 -0.00341 0.00449
O2 0.01369 0.04462 0.03125
O3 0.00025 0.00141 -0.00122
O4 0.01078 0.00106 0.00467
O5 0.00045 0.00234 -0.00211
O6 -0.00043 0.00010 0.00017
O7 0.05839 0.04343 -0.02989
O8 -0.00228 0.00037 -0.00065
O9 0.00116 -0.00100 0.00049
O10 0.00230 -0.00104 -0.00506
O11 0.01044 0.00503 0.00363
O12 0.00089 -0.00145 -0.00045
O13 -0.00446 0.00093 -0.00299
O14 0.01124 0.03876 0.02745
O15 0.00021 0.00097 -0.00121
O16 0.05191 0.03914 -0.02860
O17 0.00157 0.00125 0.00146
O18 -0.00695 -0.00022 -0.00237
O19 -0.00173 0.00286 0.00050
Co1 0.00141 0.00165 0.00466
Co2 0.03286 0.05541 0.00040
Co3 0.02941 -0.00728 0.00582
Co4 0.00135 -0.00211 0.00294
Co5 -0.21314 -0.22967 -0.03281
Co6 -0.00291 -0.00079 0.00260
Co7 0.00963 -0.00276 0.01188
Co8 0.00049 -0.00005 -0.00643
Co9 -0.00125 -0.00089 0.00305
Co10 0.00606 -0.00334 0.00694
Co11 0.00284 0.00003 -0.00288
Co12 -0.01000 0.00635 0.00112
Pb1 -0.00647 0.00829 0.00349

Co5 moved by -0.00758 -0.01294 -0.00029
O1 0.00045 0.00253 -0.00242
O2 -0.01810 -0.04418 -0.03556
O3 0.00085 0.00008 0.00103
O4 -0.01063 -0.00531 -0.00362
O5 0.00077 0.00026 0.00144
O6 -0.00006 0.00096 0.00021
O7 -0.05339 -0.04053 0.02676
O8 0.00119 -0.00138 0.00107
O9 0.00094 -0.00066 0.00096
O10 -0.00088 -0.00052 0.00223
O11 -0.01147 -0.00516 -0.00547
O12 0.00003 -0.00080 -0.00029
O13 0.00254 0.00168 0.00086
O14 -0.01109 -0.04278 -0.02987
O15 -0.00094 0.00065 0.00116
O16 -0.05465 -0.04206 0.03253
O17 -0.00014 -0.00006 0.00037
O18 -0.00394 0.00092 0.00015
O19 -0.00350 0.00044 -0.00344
Co1 0.00026 -0.00087 -0.00193
Co2 -0.03218 -0.05421 -0.00020
Co3 -0.03315 0.00814 -0.00607
Co4 0.00175 -0.00017 -0.00068
Co5 0.21544 0.23003 0.03460
Co6 -0.00029 0.00134 -0.00198
Co7 -0.01072 0.00363 -0.01481
Co8 -0.00166 0.00075 0.00719
Co9 -0.00005 0.00003 -0.00085
Co10 -0.01149 -0.00035 -0.00775
Co11 0.00287 0.00094 -0.00020
Co12 0.01046 -0.00731 -0.00125
Pb1 0.02076 -0.00607 0.00616

Co5 moved by 0.00047 0.00032 0.01499
O1 0.00387 -0.00103 0.00566
O2 -0.00245 0.03375 0.03822
O3 0.00039 0.00085 -0.00205
O4 0.00950 -0.01170 0.01657
O5 0.00038 0.00314 -0.00309
O6 -0.00059 0.00045 -0.00057
O7 -0.01527 -0.00463 0.04189
O8 -0.00118 -0.00015 -0.00168
O9 0.00180 -0.00020 0.00018
O10 0.00125 -0.00045 -0.00316
O11 0.00825 -0.00641 0.01874
O12 -0.00072 -0.00206 -0.00310
O13 -0.00200 -0.00026 -0.00005
O14 -0.00055 0.03995 0.04944
O15 0.00035 0.00035 -0.00243
O16 -0.04028 -0.01944 0.04920
O17 0.00165 0.00138 -0.00039
O18 -0.00729 0.00061 -0.00398
O19 -0.00349 0.00263 -0.00170
Co1 0.00300 0.00170 0.00549
Co2 0.01113 0.00184 -0.02275
Co3 0.00448 0.00710 -0.01963
Co4 0.00186 -0.00308 0.00620
Co5 0.01338 -0.05380 -0.24322
Co6 -0.00300 -0.00161 0.00315
Co7 0.01431 0.00821 0.02019
Co8 -0.00342 -0.00157 0.00733
Co9 -0.00273 -0.00048 0.00399
Co10 0.01436 0.00258 0.01905
Co11 0.00194 -0.00045 0.00106
Co12 -0.00486 -0.00068 0.00665
Pb1 -0.00412 0.00345 0.01513

Co5 moved by -0.00047 -0.00032 -0.01499
O1 -0.00119 0.00013 -0.00355
O2 -0.00224 -0.03256 -0.04295
O3 0.00068 0.00063 0.00191
O4 -0.00819 0.00692 -0.01487
O5 0.00084 -0.00066 0.00252
O6 0.00009 0.00063 0.00101
O7 0.01819 0.00635 -0.04345
O8 0.00018 -0.00088 0.00202
O9 0.00025 -0.00141 0.00113
O10 0.00023 -0.00113 0.00014
O11 -0.01104 0.00709 -0.02173
O12 0.00164 -0.00013 0.00234
O13 0.00012 0.00287 -0.00218
O14 0.00126 -0.04519 -0.05202
O15 -0.00107 0.00126 0.00235
O16 0.03922 0.01755 -0.04742
O17 -0.00030 -0.00017 0.00231
O18 -0.00363 0.00005 0.00183
O19 -0.00186 0.00074 -0.00116
Co1 -0.00139 -0.00092 -0.00273
Co2 -0.01035 -0.00046 0.02307
Co3 -0.00807 -0.00624 0.01961
Co4 0.00127 0.00086 -0.00406
Co5 -0.01077 0.05431 0.24632
Co6 -0.00018 0.00212 -0.00246
Co7 -0.01586 -0.00761 -0.02335
Co8 0.00239 0.00232 -0.00645
Co9 0.00150 -0.00036 -0.00178
Co10 -0.01909 -0.00617 -0.01960
Co11 0.00377 0.00138 -0.00428
Co12 0.00528 -0.00022 -0.00673
Pb1 0.01826 -0.00110 -0.00549

Co6 moved by 0.01500 0.00010 0.00032
O1 0.00046 -0.00153 0.00198
O2 -0.00121 -0.00109 -0.00354
O3 0.04787 -0.01516 0.03519
O4 0.00051 -0.00047 0.00361
O5 0.00285 0.00016 0.00120
O6 0.01060 0.00117 0.00176
O7 0.00043 0.00051 0.00033
O8 0.02672 0.00213 -0.00855
O9 -0.00341 -0.00055 0.00184
O10 0.00984 -0.00197 -0.00013
O11 -0.00047 -0.00046 -0.00132
O12 0.03318 -0.01311 0.02342
O13 0.00125 0.00327 -0.00293
O14 0.00152 -0.00088 0.00176
O15 0.07265 0.02227 -0.04080
O16 -0.00056 -0.00045 0.00044
O17 -0.00013 -0.00086 -0.00193
O18 -0.00545 -0.00134 -0.00141
O19 -0.00084 0.00527 -0.00396
Co1 0.00574 0.06614 0.02002
Co2 0.00255 0.00068 0.00028
Co3 -0.00148 0.00167 0.00022
Co4 0.04711 0.00316 0.00168
Co5 0.00061 -0.00140 -0.00072
Co6 -0.26264 0.00107 -0.01247
Co7 -0.01729 0.00122 -0.00276
Co8 0.01535 -0.00053 0.00078
Co9 0.00795 -0.06717 -0.01835
Co10 -0.00290 -0.00205 -0.00119
Co11 0.00308 0.00084 -0.00078
Co12 -0.00054 -0.00053 -0.00161
Pb1 0.00663 -0.00001 0.00826

Co6 moved by -0.01500 -0.00010 -0.00032
O1 0.00218 0.00061 0.00024
O2 -0.00310 -0.00044 -0.00332
O3 -0.05048 0.01933 -0.03917
O4 -0.00032 -0.00374 -0.00254
O5 -0.00168 0.00278 -0.00207
O6 -0.01108 -0.00033 -0.00051
O7 0.00044 0.00043 -0.00048
O8 -0.02971 -0.00469 0.01033
O9 0.00557 -0.00138 -0.00070
O10 -0.00825 -0.00062 -0.00327
O11 -0.00083 0.00020 -0.00041
O12 -0.03058 0.00944 -0.02298
O13 -0.00318 -0.00071 0.00095
O14 -0.00098 -0.00066 -0.00169
O15 -0.06677 -0.01700 0.03693
O16 0.00181 -0.00042 0.00101
O17 0.00150 0.00211 0.00399
O18 -0.00542 0.00213 -0.00044
O19 -0.00434 -0.00194 0.00110
Co1 -0.00375 -0.06438 -0.01662
Co2 -0.00161 0.00088 -0.00015
Co3 -0.00206 -0.00091 -0.00030
Co4 -0.04413 -0.00566 -0.00046
Co5 0.00122 0.00108 0.00191
Co6 0.25691 -0.00437 0.01645
Co7 0.01611 -0.00060 0.00034
Co8 -0.01639 0.00114 0.00053
Co9 -0.00960 0.06735 0.02136
Co10 -0.00255 -0.00179 0.00015
Co11 0.00261 0.00017 -0.00244
Co12 0.00078 -0.00018 0.00153
Pb1 0.00764 0.00217 0.00105

Co6 moved by 0.00758 0.01294 0.00029
O1 0.00034 -0.00113 0.00217
O2 -0.00140 -0.00196 -0.00359
O3 0.00282 0.02122 0.00571
O4 0.00061 -0.00014 0.00388
O5 0.00024 0.00132 -0.00254
O6 0.00558 0.02741 0.01877
O7 -0.00077 0.00064 0.00223
O8 0.01648 0.01088 -0.00285
O9 -0.00022 -0.00356 0.00238
O10 0.00195 0.04109 0.02348
O11 -0.00021 -0.00115 -0.00187
O12 0.00929 0.00430 0.00839
O13 0.00003 0.00189 -0.00177
O14 0.00121 -0.00028 0.00206
O15 0.06324 0.03808 -0.03059
O16 0.00155 0.00029 0.00045
O17 -0.00230 0.00189 -0.00014
O18 -0.00436 -0.00298 0.00008
O19 -0.00002 0.00313 -0.00349
Co1 0.04953 0.09576 0.00597
Co2 0.00139 0.00121 -0.00135
Co3 -0.00186 0.00077 -0.00119
Co4 0.02426 -0.01381 -0.00789
Co5 0.00041 -0.00160 -0.00162
Co6 -0.13083 -0.25734 -0.01110
Co7 -0.00875 0.01043 -0.01693
Co8 0.00774 -0.00705 0.00273
Co9 -0.04443 0.03053 -0.01457
Co10 -0.00236 -0.00277 -0.00237
Co11 0.00455 0.00330 0.00950
Co12 -0.00012 -0.00085 0.01124
Pb1 0.00636 0.00045 0.00514

Co6 moved by -0.00758 -0.01294 -0.00029
O1 0.00229 0.00025 0.00001
O2 -0.00293 0.00038 -0.00331
O3 -0.00174 -0.01947 -0.00583
O4 -0.00041 -0.00402 -0.00275
O5 0.00136 0.00148 0.00176
O6 -0.00615 -0.02975 -0.02082
O7 0.00163 0.00021 -0.00240
O8 -0.01960 -0.01326 0.00480
O9 0.00219 0.00183 -0.00114
O10 -0.00104 -0.03940 -0.02356
O11 -0.00107 0.00098 0.00008
O12 -0.00865 -0.00631 -0.00952
O13 -0.00189 0.00067 -0.00030
O14 -0.00067 -0.00125 -0.00204
O15 -0.05798 -0.03439 0.02723
O16 -0.00024 -0.00112 0.00100
O17 0.00363 -0.00072 0.00213
O18 -0.00655 0.00370 -0.00195
O19 -0.00520 0.00022 0.00060
Co1 -0.04771 -0.09411 -0.00298
Co2 -0.00050 0.00032 0.00154
Co3 -0.00168 0.00001 0.00111
Co4 -0.02059 0.01162 0.00989
Co5 0.00139 0.00131 0.00283
Co6 0.12373 0.25636 0.01279
Co7 0.00788 -0.00975 0.01438
Co8 -0.00895 0.00772 -0.00177
Co9 0.04292 -0.03190 0.01698
Co10 -0.00301 -0.00101 0.00135
Co11 0.00117 -0.00241 -0.01285
Co12 0.00047 0.00013 -0.01127
Pb1 0.00785 0.00169 0.00435

Co6 moved by 0.00047 0.00032 0.01499
O1 0.00051 -0.00021 -0.00171
O2 -0.00240 0.00098 -0.00456
O3 0.04088 -0.00893 0.04714
O4 0.00018 -0.00256 -0.00188
O5 0.00100 -0.00139 0.00711
O6 -0.00022 0.01889 0.04441
O7 0.00176 0.00072 -0.00303
O8 -0.01502 0.00394 0.02092
O9 -0.00012 -0.00216 0.00579
O10 -0.00002 0.01676 0.04991
O11 0.00082 0.00297 -0.00427
O12 0.02134 -0.00046 0.03063
O13 -0.00177 0.00210 -0.00417
O14 0.00021 -0.00369 -0.00343
O15 -0.03657 -0.00297 0.03390
O16 -0.00157 -0.00264 0.00214
O17 -0.00112 0.00124 -0.00316
O18 -0.00531 -0.00026 -0.00337
O19 -0.00127 0.00168 -0.00484
Co1 0.01802 -0.00385 -0.04373
Co2 0.00183 -0.00055 0.00341
Co3 -0.00326 0.00136 0.00270
Co4 0.00745 0.00583 0.01436
Co5 0.00224 0.00161 0.00327
Co6 -0.01935 -0.00935 -0.20308
Co7 -0.00046 -0.01908 0.02366
Co8 0.00028 0.00628 0.00551
Co9 -0.01498 -0.01339 -0.05103
Co10 -0.00338 -0.00017 0.00512
Co11 0.00297 0.00393 0.00741
Co12 -0.00092 0.00390 0.01334
Pb1 0.00825 -0.00052 0.01183

Co6 moved by -0.00047 -0.00032 -0.01499
O1 0.00213 -0.00069 0.00386
O2 -0.00194 -0.00251 -0.00235
O3 -0.04194 0.01171 -0.04851
O4 0.00001 -0.00162 0.00299
O5 0.00020 0.00423 -0.00801
O6 -0.00027 -0.02008 -0.04512
O7 -0.00089 0.00019 0.00286
O8 0.01253 -0.00578 -0.01970
O9 0.00224 0.00038 -0.00439
O10 0.00142 -0.01566 -0.05129
O11 -0.00208 -0.00314 0.00241
O12 -0.01858 -0.00287 -0.03020
O13 -0.00007 0.00046 0.00213
O14 0.00022 0.00214 0.00348
O15 0.03690 0.00515 -0.03405
O16 0.00281 0.00176 -0.00068
O17 0.00259 -0.00001 0.00515
O18 -0.00560 0.00100 0.00118
O19 -0.00396 0.00162 0.00196
Co1 -0.01624 0.00455 0.04655
Co2 -0.00090 0.00209 -0.00319
Co3 -0.00029 -0.00057 -0.00277
Co4 -0.00454 -0.00830 -0.01209
Co5 -0.00041 -0.00192 -0.00205
Co6 0.01694 0.00983 0.20164
Co7 -0.00056 0.01940 -0.02601
Co8 -0.00138 -0.00557 -0.00453
Co9 0.01370 0.01268 0.05354
Co10 -0.00200 -0.00348 -0.00607
Co11 0.00270 -0.00315 -0.01080
Co12 0.00120 -0.00451 -0.01319
Pb1 0.00602 0.00265 -0.00244

Co7 moved by 0.01500 0.00010 0.00032
O1 0.00209 -0.00014 -0.00198
O2 -0.00290 0.00242 0.00238
O3 -0.00279 0.00287 -0.00386
O4 -0.00093 -0.00064 0.00062
O5 -0.00289 0.00017 -0.00014
O6 0.00166 0.00023 0.00137
O7 -0.00267 0.00089 -0.00073
O8 0.06357 -0.02686 0.01789
O9 0.02347 -0.00862 -0.00804
O10 -0.00152 -0.00067 -0.00332
O11 0.02254 -0.00250 -0.00464
O12 0.06536 0.01923 -0.02384
O13 0.05870 0.01906 -0.02224
O14 0.06609 -0.03141 0.02304
O15 -0.00307 0.00046 0.00508
O16 0.00182 0.00038 0.00239
O17 -0.00014 0.00019 0.00148
O18 -0.00461 -0.00002 0.00045
O19 -0.00268 0.00213 -0.00141
Co1 0.00523 0.01690 0.02468
Co2 -0.01167 0.00220 -0.00108
Co3 0.00270 -0.00756 -0.01561
Co4 0.00661 0.00018 -0.00139
Co5 0.00262 0.01066 0.01605
Co6 -0.01848 0.00000 0.00136
Co7 -0.32476 0.01677 0.00730
Co8 0.02072 0.00101 0.00140
Co9 0.00601 -0.01334 -0.01874
Co10 -0.00410 -0.00193 -0.00177
Co11 0.00287 0.00037 -0.00300
Co12 0.02135 -0.00223 0.00253
Pb1 0.00976 -0.00020 0.00413

Co7 moved by -0.01500 -0.00010 -0.00032
O1 0.00066 -0.00084 0.00416
O2 -0.00137 -0.00400 -0.00937
O3 0.00410 -0.00141 0.00373
O4 0.00105 -0.00348 0.00048
O5 0.00410 0.00235 -0.00055
O6 -0.00224 0.00090 -0.00088
O7 0.00345 -0.00015 0.00032
O8 -0.06824 0.02838 -0.02118
O9 -0.02184 0.00719 0.00986
O10 0.00308 -0.00089 0.00057
O11 -0.02375 0.00225 0.00286
O12 -0.06087 -0.01914 0.01973
O13 -0.06378 -0.01883 0.02310
O14 -0.06146 0.02777 -0.01925
O15 0.00232 0.00125 -0.00509
O16 -0.00035 -0.00117 -0.00103
O17 0.00153 0.00103 0.00042
O18 -0.00631 0.00071 -0.00262
O19 -0.00252 0.00114 -0.00151
Co1 -0.00344 -0.01613 -0.02211
Co2 0.01244 -0.00069 0.00139
Co3 -0.00619 0.00838 0.01572
Co4 -0.00354 -0.00253 0.00359
Co5 -0.00086 -0.01079 -0.01459
Co6 0.01505 0.00032 -0.00062
Co7 0.32291 -0.01633 -0.01047
Co8 -0.02175 0.00002 -0.00085
Co9 -0.00732 0.01249 0.02072
Co10 -0.00118 -0.00166 0.00086
Co11 0.00283 0.00059 -0.00023
Co12 -0.02094 0.00103 -0.00224
Pb1 0.00439 0.00227 0.00541

Co7 moved by 0.00758 0.01294 0.00029
O1 0.00293 0.00008 -0.00165
O2 -0.00217 -0.00202 -0.00433
O3 -0.00210 0.00092 -0.00403
O4 0.00110 -0.00106 0.00464
O5 -0.00088 -0.00056 0.00521
O6 0.00006 0.00170 -0.00077
O7 -0.00122 -0.00315 -0.00059
O8 0.01076 0.01920 -0.00090
O9 0.00963 0.07223 0.02528
O10 0.00027 -0.00170 -0.00170
O11 0.00859 0.06953 0.02068
O12 0.05547 0.04887 -0.02936
O13 0.04011 0.03879 -0.02179
O14 0.00623 0.02053 -0.00114
O15 -0.00106 -0.00016 -0.00020
O16 0.00152 0.00296 0.00105
O17 0.00022 0.00064 0.00101
O18 -0.00566 -0.00013 -0.00070
O19 -0.00258 0.00172 -0.00170
Co1 0.01388 -0.00302 0.02103
Co2 -0.00763 0.00922 -0.01608
Co3 -0.00860 -0.01232 0.00076
Co4 0.00420 0.00449 0.00050
Co5 0.00827 -0.00172 0.01537
Co6 -0.00903 0.00975 -0.01576
Co7 -0.14770 -0.29291 0.00219
Co8 0.01040 0.01969 0.00142
Co9 -0.00634 -0.01833 -0.00241
Co10 -0.00213 -0.00221 -0.00098
Co11 0.00301 0.00054 -0.00101
Co12 0.01341 0.01760 0.00112
Pb1 0.00702 0.00083 0.00511

Co7 moved by -0.00758 -0.01294 -0.00029
O1 -0.00025 -0.00109 0.00376
O2 -0.00210 0.00040 -0.00267
O3 0.00331 0.00074 0.00391
O4 -0.00102 -0.00318 -0.00351
O5 0.00198 0.00312 -0.00593
O6 -0.00046 -0.00066 0.00125
O7 0.00197 0.00398 0.00022
O8 -0.01174 -0.02029 0.00138
O9 -0.00718 -0.07874 -0.02777
O10 0.00118 0.00008 -0.00111
O11 -0.01044 -0.06584 -0.01911
O12 -0.05061 -0.04921 0.02462
O13 -0.04566 -0.03870 0.02280
O14 -0.00573 -0.02147 0.00087
O15 0.00029 0.00191 0.00013
O16 -0.00022 -0.00371 0.00027
O17 0.00117 0.00056 0.00088
O18 -0.00525 0.00082 -0.00150
O19 -0.00265 0.00152 -0.00118
Co1 -0.01222 0.00398 -0.01843
Co2 0.00855 -0.00785 0.01655
Co3 0.00509 0.01322 -0.00078
Co4 -0.00117 -0.00688 0.00170
Co5 -0.00645 0.00140 -0.01400
Co6 0.00577 -0.00937 0.01634
Co7 0.14678 0.29481 -0.00362
Co8 -0.01121 -0.01921 -0.00091
Co9 0.00500 0.01760 0.00468
Co10 -0.00318 -0.00141 0.00007
Co11 0.00270 0.00044 -0.00220
Co12 -0.01345 -0.01834 -0.00080
Pb1 0.00715 0.00135 0.00444

Co7 moved by 0.00047 0.00032 0.01499
O1 0.00202 0.00084 0.00203
O2 -0.00395 0.00441 0.00153
O3 0.00148 0.00253 -0.00143
O4 0.00079 -0.00258 0.00181
O5 0.00097 0.00187 -0.00318
O6 -0.00142 -0.00059 -0.00226
O7 0.00454 0.00291 0.00229
O8 0.02480 -0.02097 0.05520
O9 -0.00548 0.04180 0.06740
O10 0.00244 0.00023 -0.00389
O11 -0.00844 0.03796 0.05972
O12 -0.02709 -0.02012 0.05414
O13 -0.02962 -0.02136 0.05163
O14 0.03696 -0.02621 0.06107
O15 -0.00139 0.00269 -0.00103
O16 -0.00559 -0.00404 0.00088
O17 0.00055 0.00028 0.00133
O18 -0.00455 0.00025 0.00012
O19 -0.00303 0.00171 -0.00179
Co1 0.01857 0.01020 0.03468
Co2 -0.00183 -0.01267 0.01998
Co3 -0.01549 0.00763 0.02160
Co4 0.00177 -0.00181 0.00192
Co5 0.01500 0.00707 0.02267
Co6 -0.00406 -0.01684 0.02497
Co7 0.00847 -0.00343 -0.46823
Co8 0.00148 0.00254 -0.01529
Co9 -0.01737 0.00500 0.02774
Co10 -0.00377 -0.00082 -0.00173
Co11 0.00268 0.00053 -0.00190
Co12 0.00081 0.00104 -0.01585
Pb1 0.00972 -0.00004 0.00419

Co7 moved by -0.00047 -0.00032 -0.01499
O1 0.00061 -0.00172 0.00007
O2 -0.00039 -0.00596 -0.00843
O3 -0.00042 -0.00103 0.00130
O4 -0.00059 -0.00154 -0.00058
O5 0.00028 0.00045 0.00270
O6 0.00086 0.00168 0.00283
O7 -0.00361 -0.00205 -0.00276
O8 -0.02896 0.02200 -0.05773
O9 0.00794 -0.04780 -0.06938
O10 -0.00093 -0.00188 0.00104
O11 0.00672 -0.03436 -0.05856
O12 0.03059 0.01960 -0.05715
O13 0.02534 0.02236 -0.05204
O14 -0.03305 0.02288 -0.05814
O15 0.00067 -0.00108 0.00101
O16 0.00682 0.00321 0.00055
O17 0.00083 0.00093 0.00058
O18 -0.00634 0.00036 -0.00224
O19 -0.00220 0.00153 -0.00110
Co1 -0.01756 -0.00958 -0.03268
Co2 0.00254 0.01373 -0.01928
Co3 0.01165 -0.00660 -0.02124
Co4 0.00138 -0.00029 0.00010
Co5 -0.01279 -0.00713 -0.02097
Co6 0.00089 0.01777 -0.02477
Co7 -0.00988 0.00459 0.46648
Co8 -0.00268 -0.00200 0.01641
Co9 0.01665 -0.00601 -0.02617
Co10 -0.00150 -0.00282 0.00074
Co11 0.00303 0.00046 -0.00136
Co12 -0.00047 -0.00186 0.01578
Pb1 0.00452 0.00214 0.00533

Co8 moved by 0.01500 0.00010 0.00032
O1 0.00168 0.00005 0.00125
O2 -0.00206 -0.00074 -0.00348
O3 0.00518 -0.00236 0.00255
O4 -0.00004 -0.00203 0.00052
O5 0.00701 0.00076 -0.00012
O6 -0.00288 0.00087 0.00082
O7 0.01093 0.00058 -0.00152
O8 0.06391 -0.03200 -0.01818
O9 0.00473 0.00171 -0.00110
O10 -0.00303 -0.00069 -0.00212
O11 -0.00550 0.00060 -0.00186
O12 0.05854 0.02954 0.01678
O13 -0.00242 0.00306 0.00056
O14 -0.00129 -0.00345 -0.00105
O15 0.00305 0.00384 -0.00199
O16 0.00081 -0.00037 0.00091
O17 0.00079 0.00062 0.00113
O18 -0.00556 0.00060 -0.00075
O19 -0.00277 0.00145 -0.00094
Co1 -0.00173 -0.01379 -0.00783
Co2 -0.00105 0.00063 -0.00035
Co3 -0.00222 -0.00097 0.00429
Co4 -0.00254 -0.00144 0.00062
Co5 0.00145 0.00065 -0.00218
Co6 0.01431 0.00058 0.00063
Co7 0.02073 0.00041 -0.00036
Co8 -0.17321 0.00009 0.00193
Co9 -0.00353 0.01235 0.01005
Co10 -0.00269 -0.00226 -0.00088
Co11 0.00287 0.00040 -0.00215
Co12 0.00931 -0.00022 0.00077
Pb1 0.00717 0.00152 0.00439

Co8 moved by -0.01500 -0.00010 -0.00032
O1 0.00097 -0.00096 0.00091
O2 -0.00221 -0.00101 -0.00357
O3 -0.00413 0.00380 -0.00274
O4 0.00028 -0.00221 0.00055
O5 -0.00579 0.00174 -0.00048
O6 0.00242 0.00026 -0.00042
O7 -0.01020 0.00034 0.00082
O8 -0.05979 0.02776 0.01647
O9 -0.00270 -0.00412 0.00301
O10 0.00445 -0.00109 -0.00073
O11 0.00424 -0.00080 -0.00001
O12 -0.06267 -0.03505 -0.01999
O13 0.00057 -0.00050 -0.00259
O14 0.00179 0.00215 0.00127
O15 -0.00376 -0.00230 0.00191
O16 0.00068 -0.00033 0.00047
O17 0.00061 0.00065 0.00073
O18 -0.00541 0.00017 -0.00152
O19 -0.00236 0.00188 -0.00201
Co1 0.00340 0.01452 0.01038
Co2 0.00195 0.00082 0.00049
Co3 -0.00139 0.00171 -0.00432
Co4 0.00564 -0.00079 0.00165
Co5 0.00034 -0.00098 0.00343
Co6 -0.01751 -0.00012 -0.00033
Co7 -0.02175 -0.00007 -0.00253
Co8 0.17198 0.00833 0.00407
Co9 0.00225 -0.01322 -0.00801
Co10 -0.00273 -0.00133 0.00003
Co11 0.00282 0.00050 -0.00104
Co12 -0.00896 -0.00034 -0.00076
Pb1 0.00697 0.00060 0.00521

Co8 moved by 0.00758 0.01294 0.00029
O1 0.00170 -0.00023 0.00126
O2 -0.00207 -0.00093 -0.00386
O3 0.00212 0.00197 0.00187
O4 0.00016 -0.00172 0.00051
O5 0.00346 0.00212 -0.00426
O6 -0.00074 -0.00097 0.00105
O7 0.00628 0.00980 -0.00125
O8 0.00300 0.00278 -0.00019
O9 0.00660 0.08438 -0.02340
O10 -0.00189 -0.00580 -0.00198
O11 -0.00276 -0.00086 -0.00317
O12 0.05552 0.03214 0.01665
O13 -0.00035 -0.00147 -0.00057
O14 -0.00206 -0.00531 0.00061
O15 0.00297 0.00497 0.00033
O16 0.00051 0.00017 0.00077
O17 0.00098 0.00075 0.00093
O18 -0.00564 0.00071 -0.00158
O19 -0.00272 0.00148 -0.00140
Co1 -0.01064 0.00510 -0.00529
Co2 -0.00023 0.00082 0.00396
Co3 -0.00316 -0.00119 0.00047
Co4 -0.00074 -0.00557 0.00166
Co5 0.00169 -0.00051 -0.00241
Co6 0.00563 -0.00658 0.00583
Co7 0.01034 0.01986 0.00050
Co8 -0.08711 -0.16122 0.00605
Co9 0.00759 0.01726 0.00497
Co10 -0.00241 -0.00177 -0.00035
Co11 0.00260 0.00039 -0.00214
Co12 0.00460 0.00823 0.00004
Pb1 0.00672 0.00121 0.00474

Co8 moved by -0.00758 -0.01294 -0.00029
O1 0.00096 -0.00063 0.00089
O2 -0.00222 -0.00078 -0.00318
O3 -0.00114 -0.00051 -0.00201
O4 0.00007 -0.00247 0.00057
O5 -0.00231 0.00027 0.00376
O6 0.00030 0.00207 -0.00065
O7 -0.00546 -0.00910 0.00058
O8 -0.00461 -0.00346 0.00109
O9 -0.00480 -0.07929 0.02229
O10 0.00317 0.00420 -0.00091
O11 0.00153 0.00061 0.00145
O12 -0.05990 -0.03661 -0.01971
O13 -0.00147 0.00399 -0.00147
O14 0.00256 0.00396 -0.00056
O15 -0.00367 -0.00344 -0.00040
O16 0.00101 -0.00084 0.00061
O17 0.00041 0.00050 0.00095
O18 -0.00534 0.00002 -0.00066
O19 -0.00243 0.00182 -0.00153
Co1 0.01219 -0.00420 0.00786
Co2 0.00109 0.00067 -0.00374
Co3 -0.00046 0.00197 -0.00062
Co4 0.00384 0.00345 0.00058
Co5 0.00006 0.00022 0.00366
Co6 -0.00888 0.00705 -0.00527
Co7 -0.01172 -0.01878 -0.00338
Co8 0.09242 0.15689 0.00014
Co9 -0.00874 -0.01807 -0.00324
Co10 -0.00296 -0.00181 -0.00055
Co11 0.00312 0.00052 -0.00106
Co12 -0.00405 -0.00911 0.00000
Pb1 0.00741 0.00090 0.00485

Co8 moved by 0.00047 0.00032 0.01499
O1 0.00125 -0.00116 -0.00073
O2 -0.00251 0.00135 -0.00298
O3 0.00286 0.00237 -0.00235
O4 0.00170 -0.00163 -0.00011
O5 0.00134 -0.00091 -0.00472
O6 -0.00067 0.00012 0.00172
O7 0.00134 0.00181 0.06070
O8 -0.02046 0.00887 0.01842
O9 -0.00051 -0.02637 0.01901
O10 0.00126 -0.00090 -0.00255
O11 -0.00313 0.00193 -0.00118
O12 0.02496 0.01279 0.01991
O13 -0.00271 -0.00049 -0.00127
O14 0.00162 -0.00391 -0.00250
O15 -0.00305 0.00339 -0.00337
O16 -0.00268 -0.00436 0.00462
O17 0.00119 0.00067 0.00024
O18 -0.00562 0.00073 -0.00197
O19 -0.00282 0.00128 -0.00239
Co1 -0.00211 -0.00157 0.00680
Co2 -0.00086 0.01189 0.00848
Co3 0.00703 -0.00419 0.00757
Co4 0.00116 -0.00244 0.01056
Co5 -0.00504 -0.00477 0.00778
Co6 -0.00116 0.00254 0.00549
Co7 0.00164 0.00169 -0.01725
Co8 -0.00383 0.00202 -0.13922
Co9 0.00243 -0.00043 0.00667
Co10 -0.00322 -0.00099 0.00151
Co11 0.00244 0.00003 -0.00162
Co12 -0.00021 -0.00006 -0.00149
Pb1 0.00832 0.00074 0.00595

Co8 moved by -0.00047 -0.00032 -0.01499
O1 0.00143 0.00025 0.00282
O2 -0.00182 -0.00296 -0.00401
O3 -0.00184 -0.00084 0.00221
O4 -0.00155 -0.00250 0.00124
O5 -0.00021 0.00365 0.00407
O6 0.00018 0.00094 -0.00137
O7 -0.00093 -0.00114 -0.05364
O8 0.01960 -0.00997 -0.01787
O9 0.00270 0.02485 -0.01733
O10 0.00021 -0.00069 -0.00054
O11 0.00188 -0.00212 -0.00061
O12 -0.02481 -0.01543 -0.02068
O13 0.00083 0.00307 -0.00082
O14 -0.00114 0.00245 0.00259
O15 0.00240 -0.00179 0.00336
O16 0.00405 0.00358 -0.00322
O17 0.00018 0.00056 0.00166
O18 -0.00529 -0.00010 -0.00023
O19 -0.00239 0.00197 -0.00053
Co1 0.00390 0.00240 -0.00386
Co2 0.00175 -0.01012 -0.00791
Co3 -0.01035 0.00486 -0.00735
Co4 0.00200 0.00011 -0.00854
Co5 0.00664 0.00440 -0.00631
Co6 -0.00211 -0.00214 -0.00471
Co7 -0.00260 -0.00095 0.01437
Co8 0.00352 -0.00090 0.13068
Co9 -0.00385 -0.00044 -0.00433
Co10 -0.00208 -0.00259 -0.00244
Co11 0.00327 0.00094 -0.00160
Co12 0.00053 -0.00074 0.00127
Pb1 0.00586 0.00137 0.00361

Co9 moved by 0.01500 0.00010 0.00032
O1 0.00116 -0.00008 0.00319
O2 -0.00219 -0.00034 -0.00127
O3 0.01419 -0.00562 0.00975
O4 0.00019 -0.00157 0.00160
O5 0.04592 0.00965 -0.01318
O6 0.04043 -0.01036 0.02159
O7 -0.00018 -0.00024 0.00208
O8 -0.00505 -0.00039 0.00160
O9 0.02573 0.00462 -0.00692
O10 0.04113 -0.01905 0.02163
O11 -0.00117 0.00241 0.00136
O12 0.01114 0.00489 0.00327
O13 -0.00085 0.00118 -0.00041
O14 -0.00106 -0.00030 -0.00038
O15 0.00209 -0.00203 -0.00339
O16 0.00204 -0.00036 0.00094
O17 -0.00452 0.00045 0.00224
O18 -0.00277 -0.00619 0.00646
O19 -0.00044 0.00201 -0.00096
Co1 0.09293 0.00121 0.00273
Co2 0.00000 0.00118 -0.00165
Co3 -0.00039 0.00070 -0.00237
Co4 0.00001 0.04208 -0.01327
Co5 0.00003 -0.00022 -0.00143
Co6 0.00674 -0.05517 -0.01425
Co7 0.00607 -0.00982 -0.01775
Co8 -0.00341 0.01152 0.00356
Co9 -0.27874 0.03098 -0.02506
Co10 -0.00216 -0.00509 -0.00587
Co11 0.00700 0.00384 0.01236
Co12 -0.00064 -0.00152 0.01240
Pb1 0.00670 0.00162 0.00175

Co9 moved by -0.01500 -0.00010 -0.00032
O1 0.00151 -0.00082 -0.00101
O2 -0.00211 -0.00135 -0.00571
O3 -0.01291 0.00668 -0.00944
O4 0.00003 -0.00258 -0.00043
O5 -0.04185 -0.00524 0.01056
O6 -0.04465 0.01326 -0.02430
O7 0.00091 0.00103 -0.00218
O8 0.00385 -0.00068 -0.00124
O9 -0.02560 -0.00718 0.01004
O10 -0.03710 0.01483 -0.02161
O11 -0.00014 -0.00257 -0.00305
O12 -0.01022 -0.00695 -0.00396
O13 -0.00104 0.00135 -0.00158
O14 0.00162 -0.00108 0.00053
O15 -0.00241 0.00381 0.00317
O16 -0.00053 -0.00034 0.00046
O17 0.00580 0.00064 -0.00035
O18 -0.00829 0.00680 -0.00863
O19 -0.00477 0.00129 -0.00187
Co1 -0.09098 -0.00079 0.00020
Co2 0.00085 0.00035 0.00179
Co3 -0.00316 0.00008 0.00223
Co4 0.00372 -0.04271 0.01515
Co5 0.00172 -0.00012 0.00259
Co6 -0.01053 0.05576 0.01500
Co7 -0.00696 0.01078 0.01502
Co8 0.00209 -0.01097 -0.00271
Co9 0.27703 -0.03321 0.02720
Co10 -0.00313 0.00146 0.00480
Co11 -0.00125 -0.00285 -0.01564
Co12 0.00103 0.00080 -0.01249
Pb1 0.00742 0.00052 0.00779

Co9 moved by 0.00758 0.01294 0.00029
O1 0.00135 -0.00041 0.00218
O2 -0.00222 -0.00031 -0.00278
O3 0.00993 0.06509 0.04887
O4 0.00031 -0.00251 0.00032
O5 0.03912 0.02383 -0.01831
O6 0.01085 0.00843 -0.00055
O7 -0.00026 -0.00023 0.00018
O8 -0.00281 -0.00487 0.00189
O9 0.01746 0.01648 -0.00805
O10 0.00756 0.00712 -0.00221
O11 -0.00098 0.00325 0.00186
O12 0.01039 0.03031 0.01608
O13 0.00058 0.00311 -0.00204
O14 0.00017 -0.00029 0.00047
O15 0.00571 -0.00203 -0.00404
O16 0.00098 -0.00057 0.00055
O17 -0.00231 -0.00234 0.00080
O18 -0.00454 -0.00372 0.00300
O19 -0.00159 0.00326 -0.00128
Co1 0.04809 -0.01687 0.01360
Co2 0.00149 0.00023 0.00048
Co3 -0.00036 0.00191 -0.00061
Co4 0.02046 0.05535 -0.00501
Co5 -0.00018 -0.00024 -0.00044
Co6 -0.05521 0.03727 -0.01804
Co7 -0.00847 -0.01622 -0.00406
Co8 0.00890 0.01721 0.00164
Co9 -0.11301 -0.21880 -0.02816
Co10 -0.00260 -0.00302 -0.00248
Co11 0.00572 -0.00025 0.00096
Co12 -0.00134 -0.00129 -0.00027
Pb1 0.00677 0.00109 0.00579

Co9 moved by -0.00758 -0.01294 -0.00029
O1 0.00129 -0.00047 -0.00003
O2 -0.00208 -0.00139 -0.00425
O3 -0.00848 -0.06936 -0.05294
O4 -0.00011 -0.00165 0.00080
O5 -0.03408 -0.01904 0.01517
O6 -0.01108 -0.00728 0.00158
O7 0.00099 0.00101 -0.00025
O8 0.00162 0.00404 -0.00166
O9 -0.01713 -0.01897 0.01080
O10 -0.00689 -0.00865 -0.00100
O11 -0.00032 -0.00341 -0.00349
O12 -0.00960 -0.03026 -0.01529
O13 -0.00246 -0.00063 0.00009
O14 0.00032 -0.00105 -0.00027
O15 -0.00626 0.00341 0.00376
O16 0.00052 -0.00013 0.00082
O17 0.00363 0.00355 0.00112
O18 -0.00644 0.00429 -0.00514
O19 -0.00355 0.00005 -0.00161
Co1 -0.04623 0.01751 -0.01048
Co2 -0.00064 0.00129 -0.00032
Co3 -0.00316 -0.00114 0.00046
Co4 -0.01702 -0.05662 0.00628
Co5 0.00192 -0.00008 0.00160
Co6 0.05238 -0.03720 0.01921
Co7 0.00756 0.01708 0.00134
Co8 -0.01030 -0.01657 -0.00046
Co9 0.10915 0.21957 0.03329
Co10 -0.00275 -0.00067 0.00150
Co11 0.00005 0.00124 -0.00401
Co12 0.00173 0.00052 0.00000
Pb1 0.00738 0.00104 0.00372

Co9 moved by 0.00047 0.00032 0.01499
O1 0.00027 -0.00085 -0.00266
O2 -0.00234 0.00052 -0.00587
O3 0.01761 0.05077 0.05218
O4 0.00064 -0.00233 -0.00210
O5 -0.00983 -0.01484 0.02686
O6 0.01880 -0.01237 0.04953
O7 0.00091 0.00131 -0.00341
O8 -0.00322 -0.00106 0.00685
O9 -0.01095 -0.01528 0.02491
O10 0.02261 -0.01066 0.04994
O11 0.00169 0.00008 -0.00476
O12 0.00765 0.01716 0.02723
O13 -0.00178 0.00365 -0.00586
O14 0.00246 -0.00423 -0.00365
O15 -0.00035 0.00502 0.00771
O16 -0.00174 -0.00270 0.00221
O17 0.00139 0.00167 -0.00318
O18 -0.00731 0.00046 -0.00720
O19 -0.00089 0.00176 -0.00837
Co1 0.00768 0.01229 -0.03967
Co2 0.00296 -0.00076 0.00423
Co3 -0.00434 0.00177 0.00365
Co4 0.00706 -0.00872 0.01896
Co5 0.00238 0.00114 0.00333
Co6 -0.02155 -0.00605 -0.05197
Co7 -0.02113 0.00697 0.02593
Co8 0.00856 0.00050 0.00578
Co9 -0.02960 -0.02254 -0.21262
Co10 -0.00391 0.00038 0.00756
Co11 0.00729 -0.00075 0.00856
Co12 0.00128 -0.00303 0.01295
Pb1 0.00768 0.00071 0.01326

Co9 moved by -0.00047 -0.00032 -0.01499
O1 0.00235 -0.00006 0.00481
O2 -0.00200 -0.00203 -0.00099
O3 -0.01641 -0.05217 -0.05349
O4 -0.00048 -0.00184 0.00326
O5 0.01214 0.01798 -0.02801
O6 -0.02151 0.01441 -0.05043
O7 -0.00001 -0.00041 0.00320
O8 0.00204 0.00006 -0.00655
O9 0.01145 0.01259 -0.02241
O10 -0.01861 0.00767 -0.05137
O11 -0.00301 -0.00031 0.00310
O12 -0.00686 -0.01745 -0.02674
O13 -0.00021 -0.00100 0.00386
O14 -0.00192 0.00268 0.00351
O15 -0.00030 -0.00329 -0.00782
O16 0.00295 0.00182 -0.00073
O17 -0.00002 -0.00044 0.00509
O18 -0.00352 0.00027 0.00507
O19 -0.00436 0.00154 0.00560
Co1 -0.00592 -0.01158 0.04270
Co2 -0.00205 0.00232 -0.00403
Co3 0.00082 -0.00096 -0.00371
Co4 -0.00405 0.00637 -0.01690
Co5 -0.00056 -0.00142 -0.00213
Co6 0.01816 0.00649 0.05256
Co7 0.01965 -0.00622 -0.02817
Co8 -0.00963 0.00038 -0.00479
Co9 0.02924 0.02349 0.21305
Co10 -0.00140 -0.00404 -0.00855
Co11 -0.00181 0.00179 -0.01201
Co12 -0.00081 0.00205 -0.01277
Pb1 0.00662 0.00133 -0.00388

Co10 moved by 0.01500 0.00010 0.00032
O1 0.03403 0.01619 -0.01417
O2 0.01936 -0.01054 0.00061
O3 0.00179 -0.00116 -0.00085
O4 0.01117 0.00562 0.00389
O5 0.00138 0.00121 -0.00075
O6 -0.00176 0.00185 -0.00115
O7 0.00144 0.00051 0.00037
O8 -0.00045 -0.00065 0.00099
O9 0.00109 -0.00084 0.00109
O10 0.00069 -0.00081 -0.00035
O11 -0.00108 0.00010 -0.00237
O12 0.00025 -0.00100 -0.00008
O13 0.00014 0.00137 -0.00208
O14 0.00171 0.00079 0.00498
O15 0.00021 0.00078 0.00008
O16 -0.00016 -0.00069 0.00053
O17 0.00788 -0.00760 0.00460
O18 0.01016 -0.01583 -0.00288
O19 0.01478 -0.00960 -0.00711
Co1 0.00073 -0.00002 0.00089
Co2 -0.01301 0.00024 0.00078
Co3 0.00314 -0.00462 -0.01805
Co4 -0.01146 0.00552 0.01503
Co5 -0.00091 0.01084 0.01751
Co6 -0.00179 0.00072 -0.00025
Co7 -0.00202 0.00180 -0.00251
Co8 -0.00054 0.00072 -0.00015
Co9 -0.00034 -0.00058 0.00010
Co10 -0.14940 -0.01351 -0.00020
Co11 0.02011 -0.00453 -0.00274
Co12 0.00091 -0.00185 -0.00107
Pb1 0.05192 0.02556 0.00566

Co10 moved by -0.01500 -0.00010 -0.00032
O1 -0.03031 -0.01608 0.01494
O2 -0.02599 0.01005 -0.00957
O3 -0.00064 0.00271 0.00060
O4 -0.01110 -0.00920 -0.00249
O5 -0.00021 0.00147 -0.00004
O6 0.00127 -0.00079 0.00140
O7 -0.00070 0.00031 -0.00048
O8 -0.00058 -0.00041 -0.00057
O9 0.00102 -0.00081 0.00037
O10 0.00080 -0.00079 -0.00261
O11 -0.00016 -0.00038 0.00062
O12 0.00057 -0.00128 -0.00075
O13 -0.00193 0.00129 -0.00006
O14 -0.00132 -0.00216 -0.00489
O15 -0.00094 0.00089 -0.00014
O16 0.00162 0.00005 0.00106
O17 -0.00338 0.00886 -0.00139
O18 -0.02076 0.01590 -0.00003
O19 -0.02010 0.01313 0.00428
Co1 0.00094 0.00075 0.00194
Co2 0.01395 0.00125 -0.00066
Co3 -0.00683 0.00519 0.01783
Co4 0.01417 -0.00783 -0.01261
Co5 0.00279 -0.01123 -0.01653
Co6 -0.00139 -0.00015 0.00096
Co7 0.00103 -0.00107 -0.00026
Co8 -0.00064 -0.00004 0.00094
Co9 -0.00093 -0.00031 0.00220
Co10 0.14210 0.00694 0.00181
Co11 -0.01453 0.00529 -0.00008
Co12 -0.00058 0.00104 0.00094
Pb1 -0.03729 -0.02258 0.00361

Co10 moved by 0.00758 0.01294 0.00029
O1 0.02928 0.02725 -0.01811
O2 -0.00283 0.00853 -0.00656
O3 -0.00052 -0.00160 -0.00218
O4 0.00445 0.04271 0.02287
O5 0.00182 0.00891 -0.00547
O6 -0.00164 0.00108 -0.00102
O7 -0.00356 0.00312 0.00074
O8 -0.00066 -0.00053 0.00029
O9 0.00134 -0.00081 0.00126
O10 0.00074 -0.00054 -0.00203
O11 0.00238 0.00157 -0.00125
O12 0.00025 -0.00161 -0.00111
O13 0.00097 0.00182 -0.00292
O14 -0.00054 -0.00065 0.00161
O15 0.00206 0.00002 -0.00377
O16 0.00545 -0.00424 0.00192
O17 0.00456 0.00709 0.00078
O18 -0.01600 0.05659 0.03055
O19 0.00864 0.01703 -0.01542
Co1 0.00339 0.00041 0.00381
Co2 -0.01081 0.00728 -0.01389
Co3 -0.00937 -0.01297 -0.00420
Co4 0.00367 -0.01701 0.02918
Co5 0.00591 0.00044 0.01300
Co6 -0.00183 -0.00037 0.00153
Co7 -0.00140 0.00071 -0.00109
Co8 -0.00100 0.00080 0.00082
Co9 -0.00344 -0.00008 0.00270
Co10 -0.08332 -0.20725 -0.04068
Co11 0.02009 0.00747 -0.00405
Co12 0.00106 -0.00162 -0.00018
Pb1 0.04083 0.05647 0.01320

Co10 moved by -0.00758 -0.01294 -0.00029
O1 -0.02440 -0.02642 0.01755
O2 -0.00087 -0.01070 -0.00052
O3 0.00156 0.00312 0.00188
O4 -0.00439 -0.04897 -0.02334
O5 -0.00068 -0.00617 0.00458
O6 0.00118 0.00000 0.00114
O7 0.00417 -0.00237 -0.00081
O8 -0.00036 -0.00048 0.00010
O9 0.00074 -0.00083 0.00013
O10 0.00074 -0.00110 -0.00095
O11 -0.00345 -0.00175 -0.00069
O12 0.00058 -0.00063 0.00029
O13 -0.00278 0.00079 0.00081
O14 0.00094 -0.00067 -0.00146
O15 -0.00280 0.00157 0.00370
O16 -0.00376 0.00344 -0.00035
O17 -0.00270 -0.00600 0.00097
O18 0.00407 -0.05429 -0.03099
O19 -0.01585 -0.01720 0.01453
Co1 -0.00169 0.00031 -0.00089
Co2 0.01163 -0.00569 0.01388
Co3 0.00586 0.01367 0.00399
Co4 -0.00068 0.01448 -0.02646
Co5 -0.00422 -0.00068 -0.01197
Co6 -0.00130 0.00091 -0.00073
Co7 0.00042 0.00008 -0.00168
Co8 -0.00019 -0.00014 0.00001
Co9 0.00215 -0.00082 -0.00033
Co10 0.07709 0.20742 0.04085
Co11 -0.01475 -0.00639 0.00124
Co12 -0.00071 0.00079 0.00006
Pb1 -0.02557 -0.05528 -0.00421

Co10 moved by 0.00047 0.00032 0.01499
O1 -0.01714 -0.02028 0.03790
O2 0.00801 -0.01448 0.02348
O3 -0.00235 -0.00151 -0.00874
O4 0.00014 0.02698 0.02926
O5 0.00008 0.01443 -0.01550
O6 -0.00020 0.00035 -0.00936
O7 -0.00602 -0.00138 0.00106
O8 0.00014 -0.00054 -0.00023
O9 0.00161 -0.00103 0.00166
O10 -0.00007 -0.00101 -0.00250
O11 -0.00053 -0.00210 -0.00022
O12 0.00063 -0.00197 -0.00196
O13 0.00284 0.00287 -0.00064
O14 -0.00157 0.00568 0.00209
O15 0.00438 -0.00194 -0.01071
O16 0.00943 0.00243 0.00062
O17 0.00598 -0.00078 0.02656
O18 -0.01633 0.05214 0.03756
O19 -0.01121 -0.00391 0.02135
Co1 0.00598 0.00125 0.00967
Co2 0.00292 -0.01262 0.01714
Co3 -0.02004 0.00172 0.02625
Co4 0.01734 -0.01072 0.07379
Co5 0.01162 0.00179 0.01999
Co6 -0.00244 -0.00159 0.00610
Co7 -0.00184 0.00063 -0.00256
Co8 -0.00109 0.00070 0.00243
Co9 -0.00630 0.00031 0.00946
Co10 -0.00353 -0.05337 -0.24824
Co11 0.00385 0.00879 0.00810
Co12 0.00125 -0.00086 0.00047
Pb1 0.01445 0.01001 -0.05394

Co10 moved by -0.00047 -0.00032 -0.01499
O1 0.02134 0.02102 -0.03722
O2 -0.01344 0.01354 -0.03144
O3 0.00351 0.00301 0.00840
O4 0.00025 -0.03395 -0.03023
O5 0.00114 -0.01171 0.01459
O6 -0.00030 0.00066 0.00963
O7 0.00685 0.00222 -0.00121
O8 -0.00119 -0.00055 0.00058
O9 0.00047 -0.00063 -0.00030
O10 0.00162 -0.00054 -0.00058
O11 -0.00062 0.00185 -0.00168
O12 0.00024 -0.00032 0.00107
O13 -0.00467 -0.00013 -0.00160
O14 0.00193 -0.00707 -0.00210
O15 -0.00494 0.00360 0.01045
O16 -0.00814 -0.00323 0.00107
O17 -0.00320 0.00208 -0.02411
O18 0.00497 -0.04757 -0.03768
O19 0.00582 0.00717 -0.02420
Co1 -0.00420 -0.00045 -0.00668
Co2 -0.00200 0.01448 -0.01726
Co3 0.01686 -0.00117 -0.02677
Co4 -0.01392 0.00862 -0.07030
Co5 -0.01012 -0.00213 -0.01908
Co6 -0.00090 0.00205 -0.00529
Co7 0.00081 0.00010 -0.00012
Co8 -0.00008 -0.00002 -0.00153
Co9 0.00479 -0.00116 -0.00695
Co10 -0.00344 0.04589 0.24902
Co11 0.00171 -0.00768 -0.01112
Co12 -0.00091 0.00004 -0.00051
Pb1 -0.00027 -0.00802 0.06349

Co11 moved by 0.01500 0.00010 0.00032
O1 0.00002 0.00252 -0.00242
O2 -0.00162 -0.00135 -0.00523
O3 -0.00002 0.00305 -0.00003
O4 -0.00247 -0.00722 0.00302
O5 -0.00437 -0.00071 0.00481
O6 0.01164 0.00377 0.01158
O7 0.00127 -0.00029 0.00040
O8 -0.00032 -0.00084 -0.00006
O9 0.00068 -0.00058 0.00015
O10 0.00201 -0.00131 -0.00083
O11 -0.00136 -0.00029 -0.00060
O12 -0.00017 -0.00044 0.00002
O13 -0.00120 0.00123 -0.00099
O14 0.00039 -0.00022 0.00034
O15 -0.00021 -0.00048 0.00033
O16 0.00270 0.00074 -0.00116
O17 0.03498 -0.02021 0.00745
O18 0.00048 0.00360 0.00023
O19 0.06682 0.00429 -0.01679
Co1 -0.00358 -0.00030 -0.00577
Co2 0.00037 -0.00016 0.00033
Co3 -0.00032 0.00028 0.00066
Co4 0.00858 -0.00549 -0.00320
Co5 0.00038 0.00011 -0.00026
Co6 -0.00135 0.00233 0.00064
Co7 -0.00051 0.00058 -0.00159
Co8 -0.00056 0.00001 0.00000
Co9 0.00369 0.00025 0.00578
Co10 0.01457 0.00848 0.00011
Co11 -0.14422 0.02852 0.00436
Co12 0.00029 0.00000 -0.00029
Pb1 0.01335 -0.01986 -0.00065

Co11 moved by -0.01500 -0.00010 -0.00032
O1 0.00268 -0.00340 0.00459
O2 -0.00262 -0.00039 -0.00184
O3 0.00101 -0.00161 -0.00022
O4 0.00265 0.00292 -0.00184
O5 0.00563 0.00313 -0.00553
O6 -0.01238 -0.00272 -0.01174
O7 -0.00056 0.00106 -0.00051
O8 -0.00074 -0.00009 0.00054
O9 0.00141 -0.00107 0.00126
O10 -0.00055 -0.00031 -0.00214
O11 0.00012 0.00002 -0.00119
O12 0.00105 -0.00173 -0.00075
O13 -0.00059 0.00133 -0.00109
O14 0.00004 -0.00112 -0.00017
O15 -0.00045 0.00199 -0.00046
O16 -0.00122 -0.00145 0.00251
O17 -0.03508 0.02377 -0.00622
O18 -0.01138 -0.00290 -0.00243
O19 -0.06442 -0.00109 0.01153
Co1 0.00524 0.00108 0.00852
Co2 0.00050 0.00168 -0.00013
Co3 -0.00325 0.00050 -0.00079
Co4 -0.00556 0.00373 0.00542
Co5 0.00139 -0.00043 0.00144
Co6 -0.00184 -0.00189 0.00005
Co7 -0.00048 0.00021 -0.00123
Co8 -0.00062 0.00061 0.00082
Co9 -0.00496 -0.00112 -0.00346
Co10 -0.01988 -0.01177 -0.00104
Co11 0.14369 -0.02981 -0.00358
Co12 0.00006 -0.00078 0.00016
Pb1 0.00107 0.02162 0.00989

Co11 moved by 0.00758 0.01294 0.00029
O1 0.00348 0.00036 -0.00123
O2 -0.00475 -0.00312 -0.00460
O3 0.00347 0.00021 0.00138
O4 -0.00116 -0.00613 -0.00083
O5 -0.00164 -0.00002 0.00250
O6 0.00739 0.01370 0.01717
O7 -0.00018 0.00007 0.00057
O8 -0.00028 -0.00120 0.00000
O9 0.00083 -0.00022 -0.00015
O10 0.00114 -0.00022 -0.00056
O11 -0.00072 -0.00003 -0.00056
O12 0.00012 -0.00104 -0.00048
O13 -0.00103 0.00102 -0.00065
O14 0.00055 0.00002 0.00075
O15 -0.00096 -0.00089 0.00072
O16 0.00273 0.00225 -0.00039
O17 0.00074 0.02292 -0.00493
O18 0.00499 0.02413 0.00366
O19 0.02853 0.00798 -0.00688
Co1 -0.00335 -0.00298 -0.00449
Co2 0.00080 0.00051 0.00093
Co3 -0.00134 0.00013 0.00014
Co4 -0.00567 0.01559 -0.00679
Co5 0.00047 -0.00041 -0.00060
Co6 -0.00130 0.00404 0.00360
Co7 -0.00061 0.00059 -0.00146
Co8 -0.00061 0.00014 -0.00019
Co9 0.00456 -0.00255 0.00239
Co10 0.00164 0.01250 0.00690
Co11 -0.04382 -0.09462 -0.00366
Co12 0.00029 -0.00030 -0.00046
Pb1 0.00568 0.00757 -0.00144

Co11 moved by -0.00758 -0.01294 -0.00029
O1 -0.00086 -0.00121 0.00339
O2 0.00048 0.00145 -0.00242
O3 -0.00245 0.00122 -0.00159
O4 0.00137 0.00195 0.00196
O5 0.00278 0.00260 -0.00315
O6 -0.00792 -0.01268 -0.01687
O7 0.00089 0.00070 -0.00067
O8 -0.00077 0.00021 0.00046
O9 0.00126 -0.00142 0.00157
O10 0.00033 -0.00138 -0.00242
O11 -0.00052 -0.00024 -0.00124
O12 0.00074 -0.00115 -0.00027
O13 -0.00076 0.00153 -0.00145
O14 -0.00012 -0.00137 -0.00061
O15 0.00031 0.00247 -0.00092
O16 -0.00126 -0.00297 0.00172
O17 0.00021 -0.02159 0.00678
O18 -0.01696 -0.02839 -0.00678
O19 -0.03246 -0.00501 0.00364
Co1 0.00502 0.00382 0.00725
Co2 0.00009 0.00102 -0.00074
Co3 -0.00224 0.00064 -0.00023
Co4 0.00904 -0.01821 0.00932
Co5 0.00129 0.00007 0.00178
Co6 -0.00193 -0.00362 -0.00280
Co7 -0.00037 0.00019 -0.00134
Co8 -0.00057 0.00050 0.00102
Co9 -0.00585 0.00174 -0.00018
Co10 -0.00688 -0.01633 -0.00792
Co11 0.04968 0.10133 0.00181
Co12 0.00006 -0.00048 0.00033
Pb1 0.00830 -0.00537 0.01092

Co11 moved by 0.00047 0.00032 0.01499
O1 0.00044 -0.00136 -0.00246
O2 0.00005 -0.00476 -0.01134
O3 -0.00064 0.00160 0.00008
O4 -0.00077 -0.00193 -0.00087
O5 0.00241 -0.00306 0.00231
O6 0.01119 0.01769 0.08831
O7 -0.00378 -0.00271 0.00146
O8 0.00161 -0.00051 -0.00094
O9 0.00087 0.00019 -0.00102
O10 0.00029 -0.00246 -0.00087
O11 0.00079 -0.00044 -0.00085
O12 -0.00073 -0.00160 -0.00205
O13 -0.00048 0.00156 -0.00166
O14 0.00065 0.00394 0.00360
O15 -0.00126 0.00182 -0.00047
O16 0.00611 0.00360 -0.01203
O17 0.00851 -0.00850 0.01365
O18 -0.00580 0.00035 0.01178
O19 -0.01526 0.00438 0.00445
Co1 -0.01419 -0.00576 0.01624
Co2 -0.00047 -0.00044 0.00294
Co3 -0.00243 0.00076 0.00150
Co4 0.00161 -0.00134 -0.01466
Co5 -0.00153 -0.00034 0.00329
Co6 -0.00101 0.01292 0.00943
Co7 -0.00187 0.00191 -0.00164
Co8 -0.00114 0.00000 0.00044
Co9 0.01355 -0.00597 0.01135
Co10 -0.00369 -0.00367 0.00953
Co11 0.00519 -0.00653 -0.14539
Co12 0.00150 -0.00075 -0.00102
Pb1 0.00022 0.00138 0.01727

Co11 moved by -0.00047 -0.00032 -0.01499
O1 0.00216 0.00050 0.00447
O2 -0.00439 0.00313 0.00429
O3 0.00172 -0.00001 -0.00020
O4 0.00097 -0.00219 0.00195
O5 -0.00123 0.00552 -0.00286
O6 -0.01029 -0.01465 -0.07870
O7 0.00459 0.00355 -0.00163
O8 -0.00260 -0.00053 0.00125
O9 0.00124 -0.00178 0.00235
O10 0.00124 0.00089 -0.00232
O11 -0.00203 0.00014 -0.00100
O12 0.00154 -0.00070 0.00118
O13 -0.00130 0.00107 -0.00048
O14 -0.00027 -0.00535 -0.00357
O15 0.00044 -0.00011 0.00045
O16 -0.00469 -0.00442 0.01383
O17 -0.00718 0.00976 -0.01162
O18 -0.00503 0.00035 -0.01401
O19 0.00994 -0.00116 -0.00713
Co1 0.01547 0.00637 -0.01300
Co2 0.00140 0.00189 -0.00269
Co3 -0.00120 0.00006 -0.00158
Co4 0.00155 -0.00084 0.01642
Co5 0.00335 0.00009 -0.00208
Co6 -0.00214 -0.01214 -0.00842
Co7 0.00090 -0.00117 -0.00108
Co8 -0.00004 0.00066 0.00045
Co9 -0.01453 0.00500 -0.00876
Co10 -0.00155 0.00002 -0.01025
Co11 -0.00091 0.00537 0.13158
Co12 -0.00118 -0.00006 0.00100
Pb1 0.01401 0.00074 -0.00749

Co12 moved by 0.01500 0.00010 0.00032
O1 0.00085 -0.00071 0.00336
O2 -0.00131 -0.00199 -0.00728
O3 -0.00138 0.00188 -0.00083
O4 0.00181 -0.00294 0.00054
O5 -0.00041 0.00207 -0.00111
O6 0.00130 0.00050 -0.00074
O7 -0.00394 -0.00088 0.00051
O8 -0.00081 -0.00239 -0.00017
O9 -0.00329 -0.00012 0.00094
O10 0.00740 -0.00170 0.00026
O11 0.00433 0.00479 -0.00425
O12 0.00117 0.00085 0.00166
O13 0.06819 0.03347 0.02819
O14 0.06857 -0.03508 -0.02142
O15 -0.00141 -0.00169 0.00035
O16 0.00058 0.00021 -0.00057
O17 0.00095 0.00083 0.00010
O18 -0.00601 0.00040 -0.00206
O19 -0.00236 0.00172 -0.00203
Co1 0.00077 0.00219 -0.00155
Co2 0.01802 -0.00194 0.00320
Co3 -0.00066 0.01171 0.00267
Co4 0.00321 -0.00179 0.00278
Co5 -0.00100 -0.01067 -0.00396
Co6 -0.00231 0.00065 -0.00038
Co7 0.02065 0.00398 -0.00183
Co8 0.00858 -0.00007 -0.00034
Co9 -0.00119 -0.00189 0.00241
Co10 -0.00198 -0.00122 0.00063
Co11 0.00293 0.00051 -0.00028
Co12 -0.18649 -0.00198 -0.00394
Pb1 0.00516 0.00129 0.00549

Co12 moved by -0.01500 -0.00010 -0.00032
O1 0.00184 -0.00021 -0.00126
O2 -0.00300 0.00036 0.00024
O3 0.00244 -0.00032 0.00066
O4 -0.00161 -0.00122 0.00056
O5 0.00156 0.00058 0.00040
O6 -0.00177 0.00056 0.00115
O7 0.00471 0.00170 -0.00076
O8 -0.00027 0.00133 0.00059
O9 0.00540 -0.00156 0.00070
O10 -0.00603 -0.00011 -0.00188
O11 -0.00542 -0.00419 0.00196
O12 -0.00026 -0.00310 -0.00247
O13 -0.06424 -0.02764 -0.02744
O14 -0.07313 0.03756 0.02393
O15 0.00069 0.00338 -0.00042
O16 0.00086 -0.00096 0.00197
O17 0.00044 0.00040 0.00178
O18 -0.00495 0.00028 -0.00019
O19 -0.00284 0.00153 -0.00090
Co1 0.00084 -0.00141 0.00424
Co2 -0.01713 0.00346 -0.00258
Co3 -0.00287 -0.01083 -0.00263
Co4 -0.00010 -0.00057 -0.00050
Co5 0.00273 0.01047 0.00533
Co6 -0.00088 -0.00008 0.00109
Co7 -0.02168 -0.00273 -0.00098
Co8 -0.00975 0.00050 0.00102
Co9 -0.00001 0.00103 -0.00028
Co10 -0.00331 -0.00231 -0.00151
Co11 0.00278 0.00042 -0.00293
Co12 0.18594 -0.00713 -0.00268
Pb1 0.00898 0.00080 0.00412

Co12 moved by 0.00758 0.01294 0.00029
O1 0.00010 0.00020 0.00261
O2 -0.00146 0.00034 -0.00297
O3 -0.00004 0.00054 -0.00008
O4 0.00027 -0.00251 -0.00256
O5 0.00051 0.00093 0.00053
O6 -0.00009 0.00139 0.00018
O7 -0.00112 -0.00249 -0.00065
O8 -0.00270 -0.00421 0.00033
O9 -0.00144 0.00044 -0.00009
O10 0.00531 0.00448 -0.00362
O11 0.00426 0.07783 -0.02816
O12 0.00284 -0.00237 0.00041
O13 0.06126 0.03571 0.02348
O14 0.00213 0.00247 0.00147
O15 -0.00146 -0.00075 0.00026
O16 0.00101 -0.00181 -0.00029
O17 0.00061 0.00047 0.00053
O18 -0.00536 0.00018 -0.00092
O19 -0.00256 0.00167 -0.00107
Co1 0.00156 0.00037 -0.00212
Co2 0.00917 -0.00632 0.00518
Co3 0.01003 0.01561 -0.00098
Co4 0.00232 0.00025 0.00078
Co5 -0.00707 0.00543 -0.00182
Co6 -0.00217 0.00015 0.00368
Co7 0.00885 0.02073 -0.00085
Co8 0.00393 0.00887 0.00010
Co9 -0.00172 -0.00153 -0.00024
Co10 -0.00352 -0.00194 -0.00026
Co11 0.00325 0.00038 -0.00126
Co12 -0.09394 -0.15607 0.00380
Pb1 0.00723 0.00156 0.00497

Co12 moved by -0.00758 -0.01294 -0.00029
O1 0.00258 -0.00112 -0.00049
O2 -0.00283 -0.00202 -0.00410
O3 0.00109 0.00090 -0.00011
O4 -0.00008 -0.00171 0.00368
O5 0.00073 0.00159 -0.00114
O6 -0.00042 -0.00030 0.00021
O7 0.00190 0.00325 0.00040
O8 0.00162 0.00327 0.00033
O9 0.00350 -0.00212 0.00150
O10 -0.00404 -0.00612 0.00199
O11 -0.00542 -0.08490 0.02923
O12 -0.00195 0.00023 -0.00117
O13 -0.05786 -0.03138 -0.02333
O14 -0.00091 -0.00433 -0.00182
O15 0.00078 0.00232 -0.00036
O16 0.00043 0.00108 0.00169
O17 0.00079 0.00078 0.00132
O18 -0.00563 0.00054 -0.00135
O19 -0.00261 0.00161 -0.00185
Co1 0.00001 0.00037 0.00475
Co2 -0.00820 0.00782 -0.00481
Co3 -0.01356 -0.01488 0.00127
Co4 0.00079 -0.00248 0.00148
Co5 0.00893 -0.00581 0.00317
Co6 -0.00098 0.00041 -0.00307
Co7 -0.00948 -0.02022 -0.00196
Co8 -0.00533 -0.00814 0.00058
Co9 0.00057 0.00068 0.00246
Co10 -0.00183 -0.00163 -0.00063
Co11 0.00247 0.00053 -0.00195
Co12 0.08797 0.16118 -0.01026
Pb1 0.00692 0.00060 0.00464

Co12 moved by 0.00047 0.00032 0.01499
O1 0.00437 0.00071 0.00041
O2 -0.00446 0.00504 -0.00152
O3 -0.00120 -0.00018 -0.00300
O4 -0.00071 -0.00549 -0.00126
O5 0.00118 0.00294 -0.00259
O6 -0.00049 -0.00079 -0.00049
O7 0.00468 0.00299 -0.00275
O8 0.00001 -0.00133 -0.00187
O9 -0.00037 0.00051 -0.00185
O10 -0.00116 -0.00380 0.11851
O11 -0.00300 -0.02678 0.01843
O12 -0.00004 -0.00219 -0.00203
O13 0.02497 0.01264 0.01995
O14 -0.02271 0.00777 0.01587
O15 0.00194 0.00028 -0.00175
O16 -0.00653 -0.00415 0.00277
O17 0.00059 0.00044 0.00092
O18 -0.00512 0.00019 -0.00086
O19 -0.00287 0.00188 -0.00124
Co1 -0.01248 -0.00634 0.01373
Co2 0.00268 0.00285 0.00628
Co3 -0.00050 0.00076 0.00697
Co4 0.00235 -0.00081 0.00214
Co5 0.00185 0.00024 0.00707
Co6 -0.00354 0.01394 0.01323
Co7 0.00285 0.00085 -0.01720
Co8 0.00049 0.00010 -0.00090
Co9 0.01145 -0.00799 0.01350
Co10 -0.00367 -0.00137 0.00009
Co11 0.00267 0.00018 -0.00258
Co12 -0.00222 0.00607 -0.20603
Pb1 0.00896 0.00082 0.00844

Co12 moved by -0.00047 -0.00032 -0.01499
O1 -0.00168 -0.00156 0.00165
O2 0.00012 -0.00668 -0.00555
O3 0.00224 0.00167 0.00294
O4 0.00089 0.00128 0.00233
O5 0.00004 -0.00059 0.00216
O6 -0.00006 0.00184 0.00101
O7 -0.00391 -0.00223 0.00266
O8 -0.00103 0.00042 0.00226
O9 0.00251 -0.00215 0.00315
O10 0.00311 0.00277 -0.13435
O11 0.00160 0.02625 -0.02051
O12 0.00089 0.00000 0.00123
O13 -0.02599 -0.00976 -0.02218
O14 0.02301 -0.00899 -0.01598
O15 -0.00274 0.00130 0.00179
O16 0.00794 0.00342 -0.00130
O17 0.00080 0.00081 0.00098
O18 -0.00577 0.00046 -0.00132
O19 -0.00234 0.00140 -0.00167
Co1 0.01431 0.00732 -0.01139
Co2 -0.00176 -0.00122 -0.00606
Co3 -0.00292 0.00003 -0.00704
Co4 0.00081 -0.00131 -0.00004
Co5 -0.00018 -0.00060 -0.00589
Co6 0.00039 -0.01379 -0.01295
Co7 -0.00386 -0.00004 0.01454
Co8 -0.00167 0.00050 0.00194
Co9 -0.01290 0.00732 -0.01173
Co10 -0.00163 -0.00232 -0.00096
Co11 0.00304 0.00078 -0.00068
Co12 0.00153 -0.00762 0.22017
Pb1 0.00520 0.00130 0.00123

Pb1 moved by 0.01500 0.00010 0.00032
O1 0.04770 0.01965 0.04199
O2 0.06168 -0.02523 -0.03125
O3 0.00119 0.00162 0.00177
O4 0.00573 -0.00060 -0.00375
O5 0.00076 0.00053 0.00118
O6 0.00038 0.00013 0.00242
O7 -0.00176 0.00060 -0.00164
O8 -0.00072 -0.00057 -0.00124
O9 0.00086 -0.00067 -0.00069
O10 0.00119 -0.00035 -0.00443
O11 0.00147 -0.00040 -0.00024
O12 0.00062 -0.00134 -0.00166
O13 -0.00165 0.00187 0.00080
O14 -0.00024 -0.00505 -0.00818
O15 -0.00143 0.00179 0.00016
O16 -0.00617 -0.00101 0.00192
O17 0.01339 0.01204 -0.00603
O18 -0.02711 0.00145 -0.00372
O19 0.02458 -0.02610 -0.02236
Co1 0.00084 0.00087 0.00252
Co2 0.02569 -0.00340 0.00235
Co3 -0.00109 0.01097 0.00628
Co4 0.00834 -0.00217 -0.00812
Co5 0.00106 -0.01577 -0.01012
Co6 -0.00202 -0.00036 0.00166
Co7 0.00213 -0.00123 0.00111
Co8 -0.00052 -0.00019 0.00168
Co9 -0.00101 -0.00049 0.00182
Co10 0.04188 0.01046 0.00390
Co11 0.00882 -0.00439 -0.00821
Co12 -0.00178 0.00092 0.00192
Pb1 -0.20286 0.02642 0.03847

Pb1 moved by -0.01500 -0.00010 -0.00032
O1 -0.04844 -0.02258 -0.04354
O2 -0.06184 0.02043 0.02085
O3 -0.00034 -0.00022 -0.00197
O4 -0.00556 -0.00363 0.00512
O5 0.00049 0.00192 -0.00171
O6 -0.00088 0.00095 -0.00218
O7 0.00253 0.00017 0.00151
O8 -0.00030 -0.00030 0.00175
O9 0.00120 -0.00095 0.00201
O10 0.00028 -0.00132 0.00146
O11 -0.00271 0.00014 -0.00150
O12 0.00027 -0.00079 0.00094
O13 -0.00024 0.00075 -0.00294
O14 0.00067 0.00367 0.00838
O15 0.00077 -0.00037 -0.00024
O16 0.00764 0.00028 -0.00029
O17 -0.01221 -0.01152 0.00819
O18 0.01608 -0.00047 0.00095
O19 -0.02905 0.02973 0.01950
Co1 0.00068 -0.00007 0.00020
Co2 -0.02489 0.00486 -0.00253
Co3 -0.00256 -0.01027 -0.00647
Co4 -0.00508 -0.00011 0.01066
Co5 0.00089 0.01535 0.01116
Co6 -0.00112 0.00086 -0.00094
Co7 -0.00312 0.00205 -0.00395
Co8 -0.00066 0.00078 -0.00086
Co9 -0.00016 -0.00035 0.00038
Co10 -0.04734 -0.01537 -0.00509
Co11 -0.00331 0.00569 0.00523
Co12 0.00212 -0.00166 -0.00206
Pb1 0.21617 -0.01766 -0.02166

Pb1 moved by 0.00758 0.01294 0.00029
O1 0.04048 0.02806 0.03588
O2 -0.00286 0.01087 0.00170
O3 0.00133 0.00321 0.00284
O4 0.00382 0.01363 -0.01953
O5 -0.00097 -0.00138 0.00211
O6 0.00195 -0.00056 0.00209
O7 0.00475 -0.00286 -0.00086
O8 -0.00028 -0.00083 -0.00025
O9 0.00091 -0.00090 0.00011
O10 0.00069 -0.00080 -0.00224
O11 -0.00335 -0.00127 -0.00173
O12 0.00060 -0.00074 -0.00025
O13 -0.00143 0.00201 -0.00003
O14 0.00132 -0.00069 -0.00216
O15 -0.00085 0.00200 -0.00067
O16 -0.00642 -0.00152 -0.00083
O17 0.00782 0.03514 -0.01461
O18 -0.01826 0.00665 -0.00270
O19 -0.01691 0.06008 0.04045
Co1 0.00050 0.00137 0.00108
Co2 0.01345 -0.00912 0.00625
Co3 0.01226 0.01312 0.00489
Co4 0.01641 -0.00528 -0.01304
Co5 -0.00592 0.00310 -0.00282
Co6 -0.00271 -0.00012 -0.00025
Co7 -0.00021 -0.00003 -0.00103
Co8 -0.00016 0.00000 0.00077
Co9 -0.00037 -0.00071 0.00129
Co10 0.03957 0.04865 0.00757
Co11 -0.01201 0.01474 -0.00431
Co12 -0.00058 0.00059 0.00076
Pb1 -0.07260 -0.21641 -0.04019

Pb1 moved by -0.00758 -0.01294 -0.00029
O1 -0.04074 -0.02969 -0.03647
O2 -0.00224 -0.01193 -0.00819
O3 -0.00032 -0.00177 -0.00307
O4 -0.00353 -0.01563 0.01921
O5 0.00216 0.00395 -0.00280
O6 -0.00244 0.00166 -0.00186
O7 -0.00404 0.00355 0.00072
O8 -0.00075 -0.00014 0.00068
O9 0.00117 -0.00074 0.00127
O10 0.00077 -0.00084 -0.00076
O11 0.00229 0.00104 -0.00025
O12 0.00026 -0.00147 -0.00054
O13 -0.00046 0.00063 -0.00214
O14 -0.00087 -0.00069 0.00233
O15 0.00020 -0.00044 0.00052
O16 0.00791 0.00094 0.00248
O17 -0.00859 -0.03812 0.01919
O18 0.00749 -0.00583 0.00043
O19 0.01021 -0.05457 -0.04180
Co1 0.00111 -0.00058 0.00175
Co2 -0.01267 0.01049 -0.00615
Co3 -0.01579 -0.01216 -0.00538
Co4 -0.01342 0.00297 0.01559
Co5 0.00757 -0.00329 0.00390
Co6 -0.00049 0.00064 0.00099
Co7 -0.00077 0.00087 -0.00174
Co8 -0.00103 0.00064 0.00004
Co9 -0.00085 -0.00016 0.00097
Co10 -0.04604 -0.05180 -0.00836
Co11 0.01786 -0.01401 0.00129
Co12 0.00095 -0.00142 -0.00087
Pb1 0.09505 0.21789 0.04934

Pb1 moved by 0.00047 0.00032 0.01499
O1 0.04016 0.02026 0.04839
O2 -0.03980 0.01374 0.03682
O3 -0.00128 -0.00041 -0.01343
O4 0.00203 -0.00806 0.02344
O5 0.00066 0.00713 -0.01057
O6 -0.00003 0.00107 -0.00948
O7 -0.00275 -0.00186 0.00090
O8 0.00034 -0.00019 -0.00047
O9 0.00161 -0.00085 0.00090
O10 -0.00032 -0.00114 -0.00221
O11 -0.00236 -0.00553 -0.00127
O12 0.00065 -0.00193 -0.00121
O13 0.00251 0.00370 -0.00063
O14 -0.00190 0.00539 0.00086
O15 -0.00035 -0.00170 -0.00378
O16 0.00452 0.00314 -0.00103
O17 0.00227 -0.01879 0.02493
O18 -0.01098 0.00838 -0.00014
O19 -0.02200 0.04773 0.04636
Co1 0.00365 -0.00043 0.00790
Co2 0.00578 -0.00578 0.01315
Co3 -0.00398 0.00632 0.01365
Co4 -0.00954 -0.00553 0.02714
Co5 -0.00110 -0.00108 0.01065
Co6 0.00186 -0.00152 0.00751
Co7 -0.00109 0.00113 -0.00190
Co8 -0.00102 0.00046 0.00167
Co9 -0.00383 0.00251 0.00982
Co10 0.00141 0.00965 -0.05907
Co11 -0.00294 -0.00345 0.01082
Co12 0.00074 -0.00061 0.00354
Pb1 0.03705 -0.07172 -0.18290

Pb1 moved by -0.00047 -0.00032 -0.01499
O1 -0.04069 -0.02251 -0.04816
O2 0.03733 -0.01645 -0.04440
O3 0.00219 0.00183 0.01294
O4 -0.00174 0.00493 -0.02283
O5 0.00060 -0.00486 0.01005
O6 -0.00047 0.00000 0.00965
O7 0.00337 0.00259 -0.00105
O8 -0.00136 -0.00066 0.00092
O9 0.00046 -0.00076 0.00037
O10 0.00177 -0.00052 -0.00085
O11 0.00122 0.00534 -0.00055
O12 0.00023 -0.00023 0.00046
O13 -0.00438 -0.00108 -0.00151
O14 0.00235 -0.00675 -0.00062
O15 -0.00030 0.00310 0.00357
O16 -0.00289 -0.00381 0.00266
O17 -0.00136 0.01908 -0.02263
O18 0.00004 -0.00741 -0.00190
O19 0.01592 -0.04189 -0.04896
Co1 -0.00215 0.00129 -0.00508
Co2 -0.00498 0.00720 -0.01303
Co3 0.00033 -0.00556 -0.01394
Co4 0.01261 0.00339 -0.02486
Co5 0.00284 0.00079 -0.00953
Co6 -0.00495 0.00196 -0.00661
Co7 0.00008 -0.00029 -0.00092
Co8 -0.00017 0.00012 -0.00077
Co9 0.00267 -0.00325 -0.00745
Co10 -0.00684 -0.01355 0.05828
Co11 0.00858 0.00446 -0.01403
Co12 -0.00037 -0.00018 -0.00376
Pb1 -0.01995 0.07368 0.19487
```

### The modes' shifts

Each relaxed mode's eigenvector was applied to the two cells' dynamical matrices, which gives its frequency in each to first order and keeps the modes paired. The bulk modulus from the two cells is 2.9420/0.02400 = 122.6 GPa. For the highest mode the slope is (720.66 − 697.34)/2.9420 = 7.93 cm⁻¹ per GPa, and its Grüneisen parameter, the modulus times the slope over the frequency, is 122.6 × 7.93/708.9 = 1.37. An error bar is half the difference between the slopes from squeezing and from stretching, so it holds both the noise and the curvature.

| cm⁻¹ | Symmetry | Squeezed | Stretched | Slope (cm⁻¹ per GPa) | Grüneisen parameter | Kinetic energy and motion |
| --- | --- | --- | --- | --- | --- | --- |
| 58.63 | A | 57.90 | 59.26 | -0.46 ± 0.02 | -0.97 | Co 46%, Pb 33%, O 21% |
| 64.89 | A | 64.92 | 65.03 | -0.04 ± 0.06 | -0.07 | Co 49%, Pb 27%, O 24% |
| 83.53 | A | 84.00 | 82.98 | 0.35 ± 0.04 | 0.51 | Co 58%, O 24%, Pb 18% |
| 91.06 | A | 91.64 | 90.51 | 0.38 ± 0.01 | 0.52 | Co 59%, O 22%, Pb 20% |
| 99.68 | A | 100.06 | 99.27 | 0.27 ± 0.02 | 0.33 | Pb 47%, Co 36%, O 17% |
| 121.54 | A | 122.19 | 121.04 | 0.39 ± 0.05 | 0.40 | Co 37%, Pb 37%, O 27% |
| 140.46 | A | 140.70 | 140.24 | 0.16 ± 0.01 | 0.14 | Co 80%, O 18% |
| 142.77 | A | 143.00 | 142.55 | 0.15 ± 0.01 | 0.13 | Co 65%, O 29% |
| 147.63 | A | 148.07 | 147.28 | 0.27 ± 0.03 | 0.22 | Co 81%, O 19% |
| 150.58 | A | 151.04 | 150.07 | 0.33 ± 0.03 | 0.27 | Co 80%, O 19% |
| 153.23 | A | 154.48 | 152.12 | 0.80 ± 0.03 | 0.64 | Co 73%, O 21% |
| 157.36 | A | 158.65 | 156.39 | 0.77 ± 0.09 | 0.60 | Co 78%, O 19% |
| 165.99 | A | 168.19 | 163.98 | 1.43 ± 0.03 | 1.06 | Co 81% |
| 167.84 | A | 169.26 | 166.43 | 0.96 ± 0.03 | 0.70 | Co 74%, O 25% |
| 172.03 | A | 173.60 | 170.44 | 1.07 ± 0.04 | 0.77 | Co 72%, O 24% |
| 173.59 | A | 174.91 | 172.66 | 0.76 ± 0.12 | 0.54 | Co 77%, O 21% |
| 178.19 | A | 179.03 | 177.30 | 0.59 ± 0.04 | 0.40 | Co 79%, O 19% |
| 181.49 | A | 182.57 | 180.45 | 0.72 ± 0.01 | 0.49 | Co 71%, O 29% |
| 184.23 | A | 185.84 | 182.64 | 1.09 ± 0.02 | 0.72 | Co 71%, O 27% |
| 185.41 | A | 186.85 | 184.05 | 0.95 ± 0.01 | 0.63 | Co 77%, O 21% |
| 192.86 | A | 194.89 | 190.86 | 1.37 ± 0.03 | 0.87 | Co 80%, O 19% |
| 201.02 | A | 203.16 | 198.96 | 1.43 ± 0.02 | 0.87 | Co 71%, O 27% |
| 205.11 | A | 207.79 | 202.56 | 1.78 ± 0.01 | 1.06 | Co 76%, O 23% |
| 212.51 | A | 214.01 | 210.99 | 1.03 ± 0.04 | 0.59 | Co 75%, O 25% |
| 216.33 | A | 218.48 | 214.42 | 1.38 ± 0.05 | 0.78 | Co 65%, O 33% |
| 224.56 | A | 228.41 | 220.84 | 2.58 ± 0.03 | 1.41 | Co 70%, O 28% |
| 228.43 | A | 231.66 | 225.44 | 2.11 ± 0.03 | 1.13 | Co 70%, O 29% |
| 237.51 | A | 239.48 | 235.75 | 1.27 ± 0.04 | 0.65 | O 57%, Co 43% |
| 238.42 | A | 241.70 | 235.47 | 2.12 ± 0.06 | 1.09 | O 58%, Co 42% |
| 245.07 | A | 247.91 | 242.48 | 1.85 ± 0.04 | 0.92 | O 50%, Co 47% |
| 255.38 | A | 258.81 | 252.65 | 2.10 ± 0.18 | 1.01 | Co 52%, O 47% |
| 259.05 | A | 262.63 | 255.77 | 2.33 ± 0.04 | 1.10 | Co 64%, O 36% |
| 265.82 | A | 268.73 | 263.00 | 1.95 ± 0.03 | 0.90 | O 54%, Co 46% |
| 272.12 | A | 277.34 | 267.23 | 3.44 ± 0.02 | 1.55 | O 52%, Co 46% |
| 279.62 | A | 283.51 | 275.97 | 2.56 ± 0.02 | 1.12 | O 63%, Co 36% |
| 288.29 | A | 293.14 | 283.64 | 3.23 ± 0.03 | 1.37 | O 74%, Co 26% |
| 293.93 | A | 298.54 | 289.59 | 3.04 ± 0.01 | 1.27 | O 66%, Co 33% |
| 297.54 | A | 302.92 | 292.32 | 3.60 ± 0.05 | 1.48 | O 62%, Co 37% |
| 300.30 | A | 305.13 | 295.53 | 3.26 ± 0.07 | 1.33 | Co 77%, O 22% |
| 304.59 | A | 309.27 | 300.08 | 3.12 ± 0.03 | 1.26 | O 50%, Co 50% |
| 310.29 | A | 315.59 | 304.92 | 3.63 ± 0.13 | 1.43 | O 70%, Co 29% |
| 314.10 | A | 318.23 | 309.92 | 2.83 ± 0.10 | 1.10 | Co 51%, O 49% |
| 327.92 | A | 334.09 | 321.77 | 4.19 ± 0.11 | 1.57 | Co 74%, O 26% |
| 337.07 | A | 343.21 | 331.15 | 4.10 ± 0.04 | 1.49 | O 75%, Co 25% |
| 339.59 | A | 344.81 | 334.43 | 3.53 ± 0.08 | 1.27 | Co 62%, O 38% |
| 342.96 | A | 348.31 | 337.77 | 3.58 ± 0.05 | 1.28 | O 73%, Co 27% |
| 351.95 | A | 357.77 | 346.57 | 3.81 ± 0.05 | 1.33 | O 87% |
| 352.96 | A | 358.53 | 347.49 | 3.75 ± 0.07 | 1.30 | O 86% |
| 356.04 | A | 362.31 | 349.98 | 4.19 ± 0.05 | 1.44 | O 54%, Co 46% |
| 358.28 | A | 363.82 | 352.86 | 3.73 ± 0.06 | 1.27 | O 76%, Co 24% |
| 368.33 | A | 374.41 | 362.45 | 4.07 ± 0.05 | 1.35 | O 88%; stretches Co–O |
| 373.62 | A | 377.77 | 369.38 | 2.85 ± 0.11 | 0.94 | Co 56%, O 44% |
| 382.04 | A | 387.56 | 376.60 | 3.72 ± 0.08 | 1.20 | O 57%, Co 43% |
| 384.05 | A | 389.87 | 378.42 | 3.89 ± 0.05 | 1.24 | O 84%, Co 16%; stretches Co–O |
| 392.01 | A | 397.58 | 386.56 | 3.74 ± 0.07 | 1.17 | O 75%, Co 24% |
| 394.99 | A | 399.78 | 390.20 | 3.26 ± 0.09 | 1.01 | O 92% |
| 403.22 | A | 409.18 | 397.50 | 3.97 ± 0.03 | 1.21 | O 79%, Co 21%; stretches Co–O |
| 410.66 | A | 417.37 | 404.06 | 4.52 ± 0.09 | 1.35 | O 88%; stretches Co–O |
| 416.91 | A | 422.98 | 410.94 | 4.09 ± 0.08 | 1.20 | O 87%; stretches Co–O |
| 422.17 | A | 429.25 | 415.48 | 4.68 ± 0.01 | 1.36 | O 81%, Co 19%; stretches Co–O |
| 431.00 | A | 437.09 | 425.14 | 4.06 ± 0.04 | 1.16 | O 83%, Co 16%; stretches Co–O |
| 434.62 | A | 440.33 | 429.14 | 3.80 ± 0.03 | 1.07 | O 88%; stretches Co–O |
| 441.17 | A | 447.72 | 434.87 | 4.37 ± 0.04 | 1.21 | O 85%, Co 15%; stretches Co–O |
| 444.38 | A | 450.55 | 438.72 | 4.02 ± 0.07 | 1.11 | O 86%; stretches Co–O |
| 452.53 | A | 458.79 | 446.48 | 4.18 ± 0.05 | 1.13 | O 86%; stretches Co–O |
| 454.55 | A | 461.41 | 448.03 | 4.55 ± 0.01 | 1.23 | O 86%; stretches Co–O |
| 458.54 | A | 464.73 | 452.41 | 4.19 ± 0.10 | 1.12 | O 86%; stretches Co–O |
| 462.90 | A | 469.50 | 456.34 | 4.47 ± 0.11 | 1.18 | O 85%, Co 15%; stretches Co–O |
| 472.81 | A | 478.74 | 466.77 | 4.07 ± 0.16 | 1.05 | O 90%; stretches Co–O |
| 477.46 | A | 484.97 | 469.74 | 5.18 ± 0.22 | 1.33 | O 88%; stretches Co–O |
| 490.20 | A | 495.69 | 484.56 | 3.78 ± 0.16 | 0.95 | O 86%; stretches Co–O |
| 501.79 | A | 508.34 | 495.21 | 4.46 ± 0.13 | 1.09 | O 77%, Co 23%; stretches Co–O |
| 504.67 | A | 511.25 | 498.09 | 4.47 ± 0.13 | 1.09 | O 87%; stretches Co–O |
| 509.72 | A | 516.51 | 502.96 | 4.61 ± 0.12 | 1.11 | O 78%, Co 22%; stretches Co–O |
| 521.89 | A | 530.51 | 513.31 | 5.84 ± 0.15 | 1.37 | O 91%; stretches Co–O |
| 529.46 | A | 535.42 | 523.48 | 4.06 ± 0.12 | 0.94 | O 83%, Co 17%; stretches Co–O |
| 535.84 | A | 545.44 | 526.12 | 6.57 ± 0.23 | 1.50 | O 92%; stretches Co–O |
| 537.21 | A | 543.87 | 530.44 | 4.56 ± 0.17 | 1.04 | O 90%; stretches Co–O |
| 540.64 | A | 547.27 | 534.10 | 4.48 ± 0.09 | 1.02 | O 92%; stretches Co–O |
| 550.75 | A | 560.80 | 540.88 | 6.77 ± 0.13 | 1.51 | O 90%; stretches Co–O |
| 554.49 | A | 563.66 | 545.19 | 6.28 ± 0.22 | 1.39 | O 93%; stretches Co–O |
| 565.74 | A | 574.57 | 557.03 | 5.96 ± 0.13 | 1.29 | O 84%, Co 16%; stretches Co–O |
| 575.82 | A | 585.24 | 566.51 | 6.37 ± 0.14 | 1.36 | O 87%; stretches Co–O |
| 578.46 | A | 587.16 | 569.85 | 5.89 ± 0.14 | 1.25 | O 92%; stretches Co–O |
| 586.42 | A | 595.95 | 576.98 | 6.45 ± 0.15 | 1.35 | O 86%; stretches Co–O |
| 600.52 | A | 609.70 | 591.46 | 6.20 ± 0.13 | 1.27 | O 92%; stretches Co–O |
| 602.52 | A | 612.84 | 592.70 | 6.85 ± 0.02 | 1.39 | O 96%; stretches Co–O |
| 616.59 | A | 625.73 | 607.52 | 6.19 ± 0.15 | 1.23 | O 87%; stretches Co–O |
| 624.74 | A | 634.21 | 615.26 | 6.44 ± 0.18 | 1.26 | O 90%; stretches Co–O |
| 635.29 | A | 646.07 | 624.65 | 7.28 ± 0.15 | 1.40 | O 91%; stretches Co–O |
| 637.80 | A | 647.77 | 627.99 | 6.73 ± 0.14 | 1.29 | O 91%; stretches Co–O |
| 644.24 | A | 654.06 | 634.53 | 6.64 ± 0.15 | 1.26 | O 91%; stretches Co–O |
| 708.90 | A | 720.66 | 697.34 | 7.93 ± 0.15 | 1.37 | O 95%; stretches Co–O |

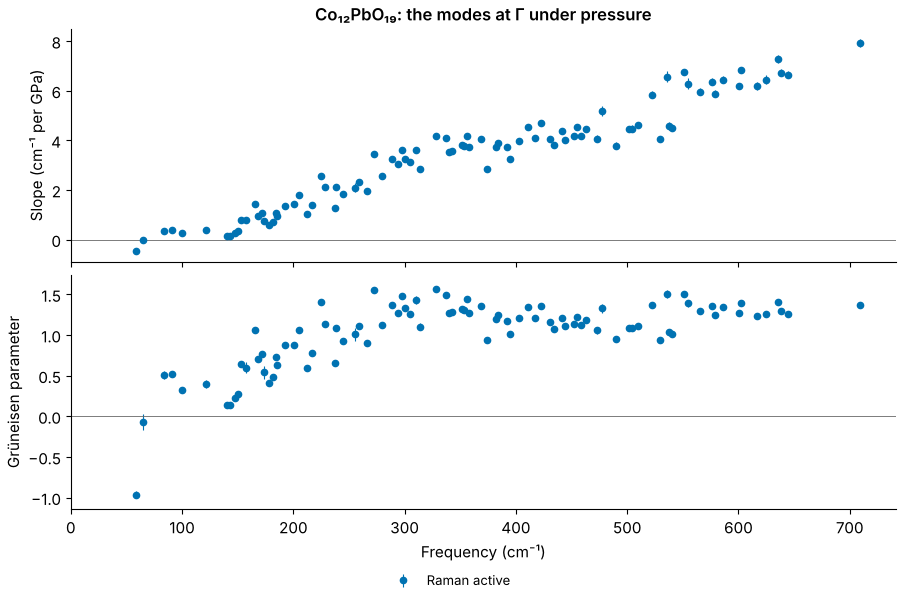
The slope with pressure (top) and the Grüneisen parameter (bottom) of each mode at Γ of polymorph S2 of Co12PbO19. An error bar is half the difference between the slopes from squeezing and from stretching.

The error bars are numerical, and rounded up. They leave out the functional's own error, which is usually the larger, and all effects of temperature.


```
Our DFT code, r²SCAN+rVV10+U with spin, the stress and forces of a strained cell: 32 atoms (P1 at rest), 8×8×4 k-points, 500 eV, 97 s (median of 12 runs) on one NVIDIA GB200 GPU
Our DFT code, r²SCAN+rVV10+U with spin, the forces in the squeezed cell: 32 atoms (P1 at rest), 7×7×3 k-points, 500 eV, 46 s (median of 193 runs) on one NVIDIA GB200 GPU
Our DFT code, r²SCAN+rVV10+U with spin, the forces in the stretched cell: 32 atoms (P1 at rest), 7×7×3 k-points, 500 eV, 48 s (median of 193 runs) on one NVIDIA GB200 GPU
```

## Molecular dynamics of Co12PbO19, polymorph S2

Classical molecular dynamics in a learned interatomic potential, by velocity Verlet with stochastic rescaling of the velocities and of the cell, which sample the constant-temperature, constant-pressure ensemble. It asks whether the structure survives heat, where it melts, and how its atoms move. The nuclei are classical, which overstates the heat capacity and the expansion of light or stiffly bound atoms near room temperature, and understates their motion. The potential has no explicit electrons or spins. The runs last tens of picoseconds in small boxes, so surviving them shows that nothing happens quickly, and says nothing of slow decomposition.

### The box

Relaxed again in the learned potential, the cell has 32 atoms, with a = 5.649, b = 5.649 and c = 11.092 Å, α = 90.0°, β = 90.0° and γ = 120.0°. Its volume is 9.577 Å³ per atom, 0.7% more than in r²SCAN+rVV10. This is the smallest cell with its shortest edges, and all directions below refer to it.

| Atom | Element | x | y | z |
| --- | --- | --- | --- | --- |
| 1 | O | 0.5153 | 0.4847 | 0.1876 |
| 2 | O | 0.9694 | 0.4847 | 0.1876 |
| 3 | O | 0.4949 | 0.5051 | 0.7865 |
| 4 | O | 0.5153 | 0.0306 | 0.1876 |
| 5 | O | 0.4949 | 0.9898 | 0.7865 |
| 6 | O | 0.0000 | 0.0000 | 0.7902 |
| 7 | O | 0.6667 | 0.3333 | 0.3721 |
| 8 | O | 0.2957 | 0.1479 | 0.6021 |
| 9 | O | 0.8521 | 0.7043 | 0.6021 |
| 10 | O | 0.3333 | 0.6667 | 0.6134 |
| 11 | O | 0.1480 | 0.2960 | 0.3827 |
| 12 | O | 0.8521 | 0.1479 | 0.6021 |
| 13 | O | 0.1480 | 0.8520 | 0.3827 |
| 14 | O | 0.7040 | 0.8520 | 0.3827 |
| 15 | O | 0.0102 | 0.5051 | 0.7865 |
| 16 | O | 0.0000 | 0.0000 | 0.1913 |
| 17 | O | 0.3740 | 0.1870 | 0.9780 |
| 18 | O | 0.8130 | 0.6260 | 0.9780 |
| 19 | O | 0.8130 | 0.1870 | 0.9780 |
| 20 | Co | 0.1669 | 0.8331 | 0.7036 |
| 21 | Co | 0.8348 | 0.6697 | 0.2822 |
| 22 | Co | 0.3303 | 0.1652 | 0.2822 |
| 23 | Co | 0.6667 | 0.3333 | 0.8628 |
| 24 | Co | 0.8348 | 0.1652 | 0.2822 |
| 25 | Co | 0.1669 | 0.3338 | 0.7036 |
| 26 | Co | 0.0000 | 0.0000 | 0.4921 |
| 27 | Co | 0.6667 | 0.3333 | 0.5459 |
| 28 | Co | 0.6662 | 0.8331 | 0.7036 |
| 29 | Co | 0.6667 | 0.3333 | 0.0861 |
| 30 | Co | 0.0000 | 0.0000 | 0.9714 |
| 31 | Co | 0.3333 | 0.6667 | 0.4372 |
| 32 | Pb | 0.3333 | 0.6667 | 0.0402 |

It was repeated 3×3×1 times, which gives 288 atoms and a box 11.1 Å wide at its narrowest. The time step was 2 fs, set by the lightest atom.

### Heating until it flows

Three independent runs began at 100 K and were heated at 20 K/ps at zero pressure, with the cell free to change size and shape. The first run's table has every element. Each row is a mean over 2 ps. An element's order is the projection of its 20 strongest Bragg amplitudes on those of the crystal at rest, Re Σ F(hkl) F₀(hkl)* / Σ |F₀(hkl)|². Vibration lowers it gently, and melting takes it to 0. Its move is the mean squared shift, in Å², of its atoms' mean positions since two rows before. The order counts as lost from where its mean over the atoms stays under 0.25, which sliding layers or turning groups can bring about too. The box flows from where every element's move stays over 1.5 Å².

| T (K) | Enthalpy (meV/atom) | V (Å³/atom) | O order | Co order | Pb order | Mean order | O move | Co move | Pb move |
| --- | --- | --- | --- | --- | --- | --- | --- | --- | --- |
| 120 | 0.0 | 9.590 | 0.99 | 0.99 | 0.99 | 0.99 | 0.00 | 0.00 | 0.00 |
| 160 | 10.2 | 9.602 | 0.99 | 0.99 | 0.99 | 0.99 | 0.00 | 0.00 | 0.00 |
| 200 | 22.5 | 9.610 | 0.99 | 0.99 | 0.99 | 0.99 | 0.00 | 0.00 | 0.00 |
| 240 | 32.1 | 9.619 | 0.98 | 0.99 | 0.99 | 0.99 | 0.00 | 0.00 | 0.00 |
| 280 | 43.4 | 9.615 | 0.98 | 0.99 | 0.98 | 0.98 | 0.00 | 0.00 | 0.00 |
| 320 | 53.9 | 9.630 | 0.98 | 0.99 | 0.98 | 0.98 | 0.00 | 0.00 | 0.01 |
| 360 | 64.1 | 9.644 | 0.98 | 0.98 | 0.97 | 0.98 | 0.00 | 0.00 | 0.01 |
| 400 | 71.4 | 9.646 | 0.97 | 0.98 | 0.95 | 0.98 | 0.00 | 0.00 | 0.03 |
| 440 | 82.2 | 9.665 | 0.97 | 0.98 | 0.95 | 0.98 | 0.00 | 0.00 | 0.01 |
| 480 | 95.4 | 9.668 | 0.97 | 0.98 | 0.94 | 0.97 | 0.00 | 0.00 | 0.01 |
| 520 | 105.8 | 9.698 | 0.97 | 0.98 | 0.92 | 0.97 | 0.00 | 0.00 | 0.02 |
| 560 | 115.4 | 9.676 | 0.96 | 0.98 | 0.94 | 0.97 | 0.00 | 0.00 | 0.03 |
| 600 | 128.8 | 9.697 | 0.96 | 0.97 | 0.93 | 0.96 | 0.00 | 0.00 | 0.01 |
| 640 | 137.4 | 9.722 | 0.96 | 0.97 | 0.91 | 0.96 | 0.00 | 0.00 | 0.03 |
| 680 | 152.2 | 9.750 | 0.95 | 0.97 | 0.89 | 0.96 | 0.00 | 0.00 | 0.02 |
| 720 | 158.3 | 9.734 | 0.95 | 0.97 | 0.91 | 0.96 | 0.00 | 0.00 | 0.03 |
| 760 | 175.6 | 9.762 | 0.95 | 0.96 | 0.92 | 0.95 | 0.00 | 0.00 | 0.01 |
| 800 | 183.2 | 9.799 | 0.94 | 0.96 | 0.91 | 0.95 | 0.00 | 0.00 | 0.01 |
| 840 | 198.7 | 9.785 | 0.94 | 0.96 | 0.94 | 0.95 | 0.00 | 0.00 | 0.03 |
| 880 | 207.8 | 9.808 | 0.94 | 0.95 | 0.92 | 0.94 | 0.00 | 0.00 | 0.03 |
| 920 | 218.6 | 9.797 | 0.94 | 0.96 | 0.87 | 0.94 | 0.00 | 0.00 | 0.04 |
| 960 | 231.7 | 9.804 | 0.93 | 0.95 | 0.88 | 0.94 | 0.00 | 0.00 | 0.02 |
| 1000 | 245.6 | 9.840 | 0.93 | 0.95 | 0.88 | 0.93 | 0.00 | 0.00 | 0.01 |
| 1040 | 255.4 | 9.874 | 0.91 | 0.94 | 0.88 | 0.92 | 0.00 | 0.00 | 0.01 |
| 1080 | 256.9 | 9.877 | 0.92 | 0.95 | 0.88 | 0.93 | 0.00 | 0.00 | 0.01 |
| 1120 | 283.7 | 9.910 | 0.92 | 0.94 | 0.88 | 0.93 | 0.00 | 0.00 | 0.02 |
| 1160 | 278.2 | 9.896 | 0.92 | 0.94 | 0.90 | 0.92 | 0.00 | 0.00 | 0.01 |
| 1200 | 298.3 | 9.953 | 0.91 | 0.93 | 0.88 | 0.92 | 0.00 | 0.00 | 0.04 |
| 1240 | 309.7 | 9.972 | 0.90 | 0.93 | 0.90 | 0.92 | 0.00 | 0.00 | 0.02 |
| 1280 | 323.8 | 9.968 | 0.90 | 0.93 | 0.87 | 0.91 | 0.00 | 0.00 | 0.03 |
| 1320 | 341.0 | 10.015 | 0.89 | 0.92 | 0.85 | 0.90 | 0.00 | 0.00 | 0.02 |
| 1360 | 350.2 | 10.066 | 0.90 | 0.92 | 0.86 | 0.91 | 0.00 | 0.00 | 0.02 |
| 1400 | 363.1 | 10.089 | 0.89 | 0.91 | 0.85 | 0.90 | 0.00 | 0.00 | 0.04 |
| 1440 | 365.5 | 10.121 | 0.89 | 0.92 | 0.85 | 0.90 | 0.00 | 0.00 | 0.02 |
| 1480 | 388.8 | 10.151 | 0.87 | 0.91 | 0.88 | 0.89 | 0.00 | 0.00 | 0.01 |
| 1520 | 394.2 | 10.138 | 0.88 | 0.90 | 0.84 | 0.88 | 0.00 | 0.00 | 0.02 |
| 1560 | 404.9 | 10.124 | 0.88 | 0.91 | 0.86 | 0.89 | 0.00 | 0.00 | 0.02 |
| 1600 | 408.3 | 10.133 | 0.87 | 0.90 | 0.86 | 0.88 | 0.00 | 0.00 | 0.02 |
| 1640 | 433.2 | 10.211 | 0.86 | 0.89 | 0.85 | 0.87 | 0.00 | 0.00 | 0.02 |
| 1680 | 434.9 | 10.186 | 0.86 | 0.89 | 0.87 | 0.87 | 0.00 | 0.00 | 0.02 |
| 1720 | 459.9 | 10.344 | 0.84 | 0.88 | 0.85 | 0.86 | 0.00 | 0.00 | 0.03 |
| 1760 | 488.1 | 10.351 | 0.84 | 0.88 | 0.85 | 0.85 | 0.00 | 0.00 | 0.02 |
| 1800 | 529.6 | 10.546 | 0.82 | 0.86 | 0.86 | 0.84 | 0.00 | 0.00 | 0.06 |
| 1840 | 530.5 | 10.453 | 0.83 | 0.86 | 0.84 | 0.84 | 0.00 | 0.00 | 0.02 |
| 1880 | 550.2 | 10.420 | 0.80 | 0.86 | 0.88 | 0.82 | 0.00 | 0.01 | 0.05 |
| 1920 | 548.0 | 10.482 | 0.81 | 0.85 | 0.83 | 0.83 | 0.00 | 0.01 | 0.03 |
| 1960 | 533.2 | 10.463 | 0.82 | 0.86 | 0.81 | 0.83 | 0.00 | 0.01 | 0.03 |
| 2000 | 590.2 | 10.659 | 0.78 | 0.83 | 0.83 | 0.80 | 0.01 | 0.01 | 0.02 |
| 2040 | 636.4 | 10.815 | 0.76 | 0.81 | 0.83 | 0.78 | 0.01 | 0.01 | 0.06 |
| 2080 | 620.6 | 10.683 | 0.77 | 0.82 | 0.83 | 0.79 | 0.01 | 0.01 | 0.03 |
| 2120 | 652.0 | 10.807 | 0.76 | 0.81 | 0.81 | 0.78 | 0.01 | 0.03 | 0.03 |
| 2160 | 696.3 | 10.981 | 0.73 | 0.78 | 0.77 | 0.75 | 0.01 | 0.03 | 0.08 |
| 2200 | 704.7 | 11.070 | 0.72 | 0.76 | 0.80 | 0.74 | 0.01 | 0.04 | 0.04 |
| 2240 | 729.5 | 11.074 | 0.69 | 0.71 | 0.78 | 0.70 | 0.02 | 0.07 | 0.11 |
| 2280 | 771.0 | 11.312 | 0.65 | 0.70 | 0.76 | 0.67 | 0.05 | 0.05 | 0.15 |
| 2320 | 905.5 | 12.447 | 0.31 | 0.31 | 0.48 | 0.31 | 0.92 | 1.22 | 0.88 |
| 2360 | 1020.8 | 13.466 | -0.02 | -0.01 | 0.12 | -0.01 | 8.40 | 6.86 | 8.11 |
| 2400 | 1025.4 | 13.879 | -0.01 | -0.01 | 0.13 | 0.00 | 15.94 | 13.35 | 11.35 |
| 2440 | 1069.7 | 14.468 | 0.00 | 0.01 | 0.03 | 0.00 | 21.38 | 18.18 | 14.79 |
| 2480 | 1131.9 | 14.396 | 0.00 | 0.00 | 0.05 | 0.00 | 21.21 | 14.28 | 17.54 |
| 2520 | 1120.8 | 14.981 | 0.00 | -0.03 | 0.02 | -0.01 | 25.48 | 14.78 | 10.72 |

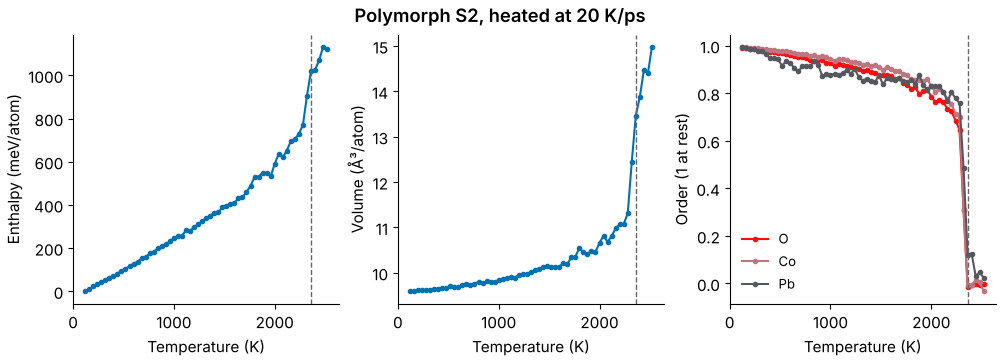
The enthalpy (from the first point), volume and each element's order as polymorph S2 is heated at 20 K/ps in the learned potential. The dashed line, at 2360 K, is where the order's mean over the atoms falls under 0.25 for good.

Heated at 20 K/ps, the crystal lost its order at about 2360 K and flowed from there. A perfect crystal with no surface superheats at this rate, so it would melt below where it flowed.

Another run, with the order's mean over the atoms, and the least move among the elements:

| T (K) | Enthalpy (meV/atom) | V (Å³/atom) | Mean order | Move |
| --- | --- | --- | --- | --- |
| 120 | 0.0 | 9.600 | 0.99 | 0.00 |
| 160 | 10.6 | 9.601 | 0.99 | 0.00 |
| 200 | 21.1 | 9.611 | 0.99 | 0.00 |
| 240 | 32.8 | 9.617 | 0.99 | 0.00 |
| 280 | 42.7 | 9.633 | 0.98 | 0.00 |
| 320 | 53.6 | 9.630 | 0.98 | 0.00 |
| 360 | 62.3 | 9.658 | 0.98 | 0.00 |
| 400 | 71.6 | 9.652 | 0.98 | 0.00 |
| 440 | 79.3 | 9.670 | 0.97 | 0.00 |
| 480 | 94.7 | 9.685 | 0.97 | 0.00 |
| 520 | 107.2 | 9.666 | 0.97 | 0.00 |
| 560 | 119.4 | 9.715 | 0.96 | 0.00 |
| 600 | 129.3 | 9.710 | 0.96 | 0.00 |
| 640 | 140.2 | 9.759 | 0.96 | 0.00 |
| 680 | 155.0 | 9.740 | 0.96 | 0.00 |
| 720 | 160.7 | 9.727 | 0.95 | 0.00 |
| 760 | 172.1 | 9.784 | 0.95 | 0.00 |
| 800 | 182.9 | 9.778 | 0.95 | 0.00 |
| 840 | 196.3 | 9.815 | 0.95 | 0.00 |
| 880 | 209.8 | 9.816 | 0.94 | 0.00 |
| 920 | 226.3 | 9.838 | 0.94 | 0.00 |
| 960 | 235.1 | 9.873 | 0.94 | 0.00 |
| 1000 | 229.5 | 9.839 | 0.94 | 0.00 |
| 1040 | 242.1 | 9.832 | 0.93 | 0.00 |
| 1080 | 260.2 | 9.878 | 0.93 | 0.00 |
| 1120 | 276.6 | 9.888 | 0.91 | 0.00 |
| 1160 | 289.0 | 9.912 | 0.91 | 0.00 |
| 1200 | 304.7 | 9.974 | 0.91 | 0.00 |
| 1240 | 305.4 | 9.951 | 0.91 | 0.00 |
| 1280 | 310.9 | 9.969 | 0.91 | 0.00 |
| 1320 | 334.3 | 10.054 | 0.91 | 0.00 |
| 1360 | 356.0 | 10.046 | 0.90 | 0.00 |
| 1400 | 358.9 | 10.077 | 0.89 | 0.00 |
| 1440 | 374.9 | 10.126 | 0.88 | 0.00 |
| 1480 | 389.9 | 10.142 | 0.88 | 0.00 |
| 1520 | 396.4 | 10.126 | 0.88 | 0.00 |
| 1560 | 411.3 | 10.104 | 0.88 | 0.00 |
| 1600 | 434.3 | 10.219 | 0.87 | 0.00 |
| 1640 | 429.7 | 10.189 | 0.87 | 0.00 |
| 1680 | 468.1 | 10.355 | 0.86 | 0.00 |
| 1720 | 491.0 | 10.352 | 0.84 | 0.00 |
| 1760 | 487.2 | 10.342 | 0.84 | 0.00 |
| 1800 | 495.7 | 10.331 | 0.85 | 0.00 |
| 1840 | 522.0 | 10.453 | 0.84 | 0.00 |
| 1880 | 517.5 | 10.434 | 0.84 | 0.00 |
| 1920 | 530.9 | 10.437 | 0.84 | 0.00 |
| 1960 | 588.8 | 10.643 | 0.80 | 0.01 |
| 2000 | 578.0 | 10.494 | 0.82 | 0.00 |
| 2040 | 585.5 | 10.593 | 0.81 | 0.00 |
| 2080 | 639.3 | 10.757 | 0.79 | 0.01 |
| 2120 | 671.2 | 10.981 | 0.75 | 0.01 |
| 2160 | 702.0 | 11.045 | 0.73 | 0.01 |
| 2200 | 709.9 | 11.046 | 0.72 | 0.03 |
| 2240 | 775.9 | 11.400 | 0.65 | 0.03 |
| 2280 | 864.3 | 11.979 | 0.46 | 0.30 |
| 2320 | 1015.5 | 13.734 | 0.00 | 6.39 |
| 2360 | 1075.3 | 14.136 | 0.00 | 14.80 |
| 2400 | 1066.9 | 14.047 | 0.00 | 16.56 |
| 2440 | 1086.3 | 13.859 | 0.01 | 13.80 |
| 2480 | 1080.1 | 14.012 | 0.01 | 14.81 |

Another run, with the order's mean over the atoms, and the least move among the elements:

| T (K) | Enthalpy (meV/atom) | V (Å³/atom) | Mean order | Move |
| --- | --- | --- | --- | --- |
| 120 | 0.0 | 9.595 | 0.99 | 0.00 |
| 160 | 9.2 | 9.600 | 0.99 | 0.00 |
| 200 | 18.9 | 9.607 | 0.99 | 0.00 |
| 240 | 31.4 | 9.613 | 0.99 | 0.00 |
| 280 | 40.5 | 9.638 | 0.98 | 0.00 |
| 320 | 52.0 | 9.651 | 0.98 | 0.00 |
| 360 | 64.0 | 9.652 | 0.98 | 0.00 |
| 400 | 71.1 | 9.638 | 0.98 | 0.00 |
| 440 | 81.9 | 9.672 | 0.97 | 0.00 |
| 480 | 99.4 | 9.685 | 0.97 | 0.00 |
| 520 | 107.5 | 9.705 | 0.97 | 0.00 |
| 560 | 118.6 | 9.705 | 0.96 | 0.00 |
| 600 | 132.6 | 9.736 | 0.96 | 0.00 |
| 640 | 141.9 | 9.719 | 0.95 | 0.00 |
| 680 | 149.1 | 9.716 | 0.96 | 0.00 |
| 720 | 157.5 | 9.722 | 0.95 | 0.00 |
| 760 | 173.6 | 9.748 | 0.95 | 0.00 |
| 800 | 180.1 | 9.780 | 0.95 | 0.00 |
| 840 | 194.0 | 9.795 | 0.95 | 0.00 |
| 880 | 201.1 | 9.815 | 0.95 | 0.00 |
| 920 | 208.6 | 9.778 | 0.94 | 0.00 |
| 960 | 229.1 | 9.824 | 0.93 | 0.00 |
| 1000 | 244.6 | 9.888 | 0.93 | 0.00 |
| 1040 | 259.1 | 9.865 | 0.93 | 0.00 |
| 1080 | 262.3 | 9.917 | 0.93 | 0.00 |
| 1120 | 267.1 | 9.913 | 0.93 | 0.00 |
| 1160 | 281.0 | 9.931 | 0.92 | 0.00 |
| 1200 | 298.2 | 9.943 | 0.92 | 0.00 |
| 1240 | 309.8 | 9.974 | 0.90 | 0.00 |
| 1280 | 328.1 | 9.989 | 0.91 | 0.00 |
| 1320 | 345.3 | 10.079 | 0.90 | 0.00 |
| 1360 | 349.4 | 10.015 | 0.90 | 0.00 |
| 1400 | 380.6 | 10.120 | 0.89 | 0.00 |
| 1440 | 380.9 | 10.147 | 0.89 | 0.00 |
| 1480 | 388.5 | 10.071 | 0.89 | 0.00 |
| 1520 | 392.6 | 10.143 | 0.89 | 0.00 |
| 1560 | 411.3 | 10.163 | 0.88 | 0.00 |
| 1600 | 431.6 | 10.251 | 0.87 | 0.00 |
| 1640 | 443.0 | 10.231 | 0.87 | 0.00 |
| 1680 | 433.1 | 10.273 | 0.87 | 0.00 |
| 1720 | 451.5 | 10.280 | 0.87 | 0.00 |
| 1760 | 502.7 | 10.332 | 0.85 | 0.00 |
| 1800 | 514.8 | 10.443 | 0.83 | 0.00 |
| 1840 | 533.6 | 10.491 | 0.83 | 0.00 |
| 1880 | 557.9 | 10.592 | 0.82 | 0.00 |
| 1920 | 560.6 | 10.558 | 0.82 | 0.00 |
| 1960 | 581.7 | 10.625 | 0.81 | 0.01 |
| 2000 | 599.3 | 10.647 | 0.81 | 0.00 |
| 2040 | 612.7 | 10.718 | 0.79 | 0.00 |
| 2080 | 640.6 | 10.826 | 0.77 | 0.01 |
| 2120 | 677.2 | 11.049 | 0.74 | 0.01 |
| 2160 | 716.7 | 11.118 | 0.73 | 0.01 |
| 2200 | 717.1 | 11.107 | 0.72 | 0.01 |
| 2240 | 746.0 | 11.184 | 0.69 | 0.02 |
| 2280 | 804.6 | 11.609 | 0.61 | 0.08 |
| 2320 | 912.5 | 12.290 | 0.32 | 0.86 |
| 2360 | 1014.0 | 13.559 | 0.01 | 5.86 |
| 2400 | 1040.7 | 14.577 | 0.00 | 14.17 |
| 2440 | 1085.0 | 14.365 | 0.00 | 13.46 |
| 2480 | 1107.1 | 14.224 | -0.01 | 12.27 |
| 2520 | 1135.2 | 14.419 | 0.00 | 17.83 |

Read in the same way, the runs give:

| Run | Order lost (K) | Flows (K) |
| --- | --- | --- |
| 1 | 2360 | 2360 |
| 2 | 2320 | 2320 |
| 3 | 2360 | 2360 |

Over 3 independent heating runs the order was lost at 2347 ± 20 K. That error is the runs' scatter, and leaves out the potential's own. It is the standard error of the mean, or half the step between rows if that is larger.

### The crystal beside its own melt

A second copy of the box was melted, and cooled to 1640 K. That melt and the crystal were each followed there for 8 ps at zero pressure. The enthalpy is from the crystal at rest. Errors are from five blocks, and are doubled, since blocks so short are correlated.

|  | Enthalpy (meV/atom) | V (Å³/atom) |
| --- | --- | --- |
| Crystal | 477.4 ± 10.8 | 10.279 ± 0.048 |
| Melt | 814.6 ± 13.5 | 13.236 ± 0.166 |

So the heat of melting at that temperature is 814.6 − 477.4 = 337 ± 17 meV per atom, and the volume changes by 13.236/10.279 − 1 = 29%. A melt that is thick at that temperature may not have had time to settle, which those errors leave out.

A surface takes away the barrier to melting, so such a melt was stacked on a slab of the crystal 29.8 Å thick, cut across the b axis where that leaves the least dipole. That gave 864 atoms, 50.5 Å long, with two interfaces of 197 Å². Copies settled for 4 ps at each temperature and then ran for 40 ps at zero pressure. Melting takes up heat and freezing gives it out, so the enthalpy shows which side grows. The table has it in meV per atom, from the mean of each run's first three values.

| Time (ps) | 1320 K | 1490 K | 1650 K | 1820 K | 1980 K | 2150 K |
| --- | --- | --- | --- | --- | --- | --- |
| 1 | 6.6 | 9.8 | -5.1 | -8.5 | -16.2 | -34.1 |
| 3 | 2.0 | -7.4 | -1.5 | 4.1 | -0.7 | 3.1 |
| 5 | -8.6 | -2.4 | 6.6 | 4.4 | 16.8 | 30.9 |
| 7 | -15.5 | -7.0 | 0.0 | 4.8 | 30.7 | 56.6 |
| 9 | -14.8 | -1.8 | 7.3 | 8.3 | 29.6 | 62.2 |
| 11 | -25.7 | -4.9 | 1.4 | 21.1 | 57.0 | 55.9 |
| 13 | -29.4 | -7.3 | -10.9 | 36.9 | 82.9 | 60.7 |
| 15 | -34.1 | -13.8 | -7.6 | 25.6 | 83.0 | 70.4 |
| 17 | -30.7 | -14.6 | -15.2 | 29.7 | 78.7 | 51.9 |
| 19 | -32.5 | -11.5 | -10.1 | 30.4 | 90.4 | 67.1 |
| 21 | -36.6 | -11.0 | -5.1 | 28.4 | 99.5 | 49.1 |
| 23 | -44.9 | -14.1 | -9.7 | 38.9 | 139.5 | 51.8 |
| 25 | -31.4 | -7.8 | -5.9 | 46.7 | 139.6 | 60.0 |
| 27 | -25.3 | -5.4 | -10.6 | 60.7 | 153.9 | 75.9 |
| 29 | -34.8 | -18.7 | 6.1 | 80.0 | 139.8 | 59.5 |
| 31 | -41.7 | -17.5 | 4.2 | 91.9 | 138.6 | 57.9 |
| 33 | -41.4 | -18.3 | 3.8 | 89.0 | 143.8 | 48.4 |
| 35 | -42.7 | -25.9 | -10.0 | 100.7 | 138.1 | 39.3 |
| 37 | -43.1 | -8.7 | -19.7 | 100.9 | 134.4 | 58.1 |
| 39 | -36.9 | -12.4 | -15.8 | 96.7 | 140.9 | 49.6 |

The mean of the last three values, over the heat of melting of 337 meV per atom, is the run's rise, which is about the share of the box that melted between those times. It misses what melted sooner, so it can be small in a hot run whose slab has gone. Its error is from the scatter between successive values, taken 1.6 times since they are correlated. The table also gives the share of each element's atoms in the slab that ended within 1.5 Å of where they began, and the share of the melt's atoms within 0.7 Å of the crystal's lattice, carried on beyond its faces, at the start and at the end. A run melts if its rise is over 6% and over twice its error. If instead no element kept 30% of its places, its slab counts as gone, by melting while it settled, provided that a colder run melted. Otherwise it has only left its places, as sliding would do too. It grows if half the melt ends on the lattice, or if the enthalpy fell by 6% and the share on the lattice rose by 10 points, since a cold melt also gives out heat by relaxing.

| T (K) | Rise (%) | O kept (%) | Co kept (%) | Pb kept (%) | Melt on the lattice (%) | Verdict |
| --- | --- | --- | --- | --- | --- | --- |
| 1320 | -12 ± 2 | 99 | 97 | 94 | 14 to 35 | grows |
| 1490 | -5 ± 2 | 99 | 97 | 94 | 17 to 30 | steady |
| 1650 | -5 ± 2 | 94 | 94 | 89 | 9 to 19 | steady |
| 1820 | 29 ± 2 | 42 | 43 | 39 | 11 to 11 | melts |
| 1980 | 41 ± 4 | 0 | 0 | 0 | 8 to 11 | melts |
| 2150 | 15 ± 4 | 0 | 1 | 0 | 7 to 9 | melts |

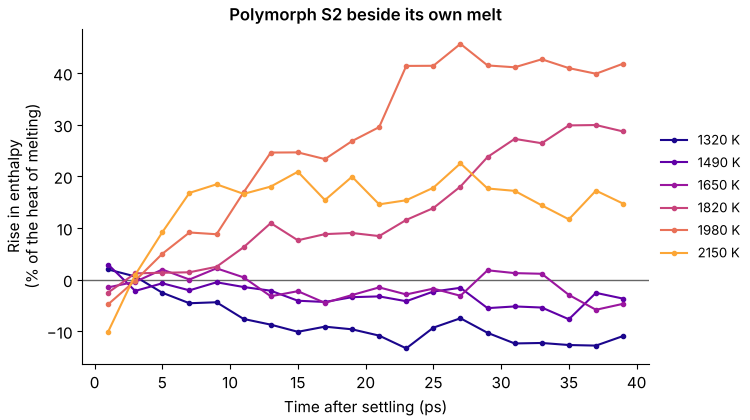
The enthalpy of a box of polymorph S2 and its melt against time, at 6 temperatures, from each run's start and as a share of the heat of melting. A rising line is melting, and a falling one is growth or a relaxing melt. A level line is a slab that neither melts nor grows, or one that has already gone.

Beside its own melt it grew at 1320 K and melted from 1820 K, so the potential's melting point lies between the two. A complex crystal grows far more slowly than it melts, and a slab this thin can melt a little below the bulk. This is melting to a liquid of the same composition, and a real sample may first split into other compounds, which takes longer than any of these runs.

### Runs at fixed temperatures

Independent runs began from the crystal at rest. Each settled for 10 ps and was measured for 20 ps at zero pressure, and then ran for 20 ps in its mean cell with a weak thermostat, so that the vibrations are undisturbed. The temperatures were chosen from the runs above. The enthalpy is measured from the crystal at rest, and errors are from five blocks.

| T set (K) | T found (K) | Enthalpy (meV/atom) | V (Å³/atom) | a (Å) | b (Å) | c (Å) | α (°) | β (°) | γ (°) |
| --- | --- | --- | --- | --- | --- | --- | --- | --- | --- |
| 300 | 302 | 79.0 ± 0.7 | 9.634 ± 0.003 | 5.662 ± 0.001 | 5.658 ± 0.002 | 11.114 ± 0.003 | 89.92 ± 0.04 | 90.02 ± 0.04 | 120.02 ± 0.02 |
| 650 | 657 | 174.9 ± 1.1 | 9.733 ± 0.003 | 5.680 ± 0.002 | 5.667 ± 0.004 | 11.167 ± 0.004 | 89.92 ± 0.12 | 90.04 ± 0.08 | 119.94 ± 0.06 |
| 1000 | 993 | 269.5 ± 4.2 | 9.864 ± 0.008 | 5.692 ± 0.003 | 5.694 ± 0.004 | 11.236 ± 0.007 | 90.03 ± 0.07 | 89.95 ± 0.02 | 119.91 ± 0.06 |
| 1325 | 1323 | 367.9 ± 2.6 | 10.006 ± 0.012 | 5.716 ± 0.006 | 5.731 ± 0.005 | 11.302 ± 0.014 | 90.09 ± 0.12 | 90.05 ± 0.06 | 120.12 ± 0.04 |
| 1675 | 1675 | 491.4 ± 8.3 | 10.300 ± 0.022 | 5.757 ± 0.006 | 5.760 ± 0.003 | 11.475 ± 0.014 | 90.03 ± 0.10 | 90.13 ± 0.07 | 119.96 ± 0.13 |

A run that is still changing shows a drift. These are successive tenths of each measured stretch, as the enthalpy in meV per atom and V in Å³ per atom.

| Tenth | 300 K | 650 K | 1000 K | 1325 K | 1675 K |
| --- | --- | --- | --- | --- | --- |
| 1 | 79.0, 9.639 | 178.5, 9.743 | 266.2, 9.841 | 370.3, 10.028 | 450.8, 10.211 |
| 2 | 78.6, 9.636 | 174.0, 9.739 | 273.2, 9.863 | 370.4, 10.019 | 469.0, 10.219 |
| 3 | 76.6, 9.641 | 170.5, 9.735 | 278.4, 9.856 | 361.9, 9.987 | 481.3, 10.302 |
| 4 | 76.4, 9.641 | 183.2, 9.728 | 279.3, 9.880 | 361.7, 9.962 | 501.9, 10.307 |
| 5 | 80.8, 9.635 | 179.2, 9.722 | 253.6, 9.855 | 359.6, 9.972 | 510.1, 10.406 |
| 6 | 79.1, 9.635 | 171.7, 9.735 | 260.4, 9.831 | 363.6, 9.992 | 488.2, 10.256 |
| 7 | 79.2, 9.619 | 172.5, 9.727 | 264.4, 9.886 | 364.0, 9.995 | 493.6, 10.364 |
| 8 | 79.3, 9.629 | 168.4, 9.727 | 263.6, 9.847 | 378.3, 10.034 | 502.1, 10.289 |
| 9 | 77.7, 9.629 | 172.8, 9.730 | 279.7, 9.900 | 371.2, 10.024 | 498.0, 10.305 |
| 10 | 83.4, 9.631 | 177.7, 9.740 | 276.5, 9.883 | 378.2, 10.047 | 519.1, 10.346 |

Straight lines were put through the runs at 300, 650, 1000, 1325 and 1675 K. They take the two coldest runs, and further ones for as long as the framework stands, no element diffuses and the relaxed frame stays within 3 meV per atom of the coldest's (below). A line's slope is Σ (T − T̄) y / Σ (T − T̄)², where T is the temperature found and Σ (T − T̄)² = 1164356 K². With y = ln V, the volume's expansion is 55.150/1164356 = 47 ± 6 × 10⁻⁶/K. The same for a, b and c gives 12 ± 2, 14 ± 2 and 22 ± 3 × 10⁻⁶/K. With y the enthalpy in meV, the heat capacity is 347346/1164356 = 0.2983 meV/K per atom, or 3.46 ± 0.11 k. The errors are from the blocks' errors, or from the points' scatter about the line where that is larger. These are means over that range with classical nuclei, and a classical harmonic crystal has exactly 3 k.

### Whether it survives

The last frame of each run was relaxed at 0 K, cell and all. A crystal that only vibrated returns to its starting energy, one that gathered defects ends above it, and an end below it is a lower structure or distortion that this box can hold. The framework counts as standing if the order's mean over the atoms is over 0.2 and some element's is over 0.3.

| T (K) | O order | Co order | Pb order | Mean order | Relaxed energy (meV/atom) | Relaxed V (Å³/atom) | Atoms off their sites |
| --- | --- | --- | --- | --- | --- | --- | --- |
| 300 | 0.98 | 0.99 | 0.97 | 0.98 | 0.0 | 9.579 | 0 |
| 650 | 0.95 | 0.97 | 0.91 | 0.96 | -0.1 | 9.578 | 0 |
| 1000 | 0.93 | 0.95 | 0.87 | 0.93 | -0.1 | 9.577 | 0 |
| 1325 | 0.90 | 0.93 | 0.86 | 0.91 | -0.1 | 9.578 | 0 |
| 1675 | 0.84 | 0.88 | 0.85 | 0.86 | -0.1 | 9.578 | 0 |

The framework stood for 50 ps at 300, 650, 1000, 1325 and 1675 K. Relaxed at 0 K, the last frame from 300, 650, 1000, 1325 and 1675 K returned to the starting structure. No element's own diffusion was resolved while the framework stood.

### Thermal motion

The atoms' paths were followed over the last 40 ps of each run.

The mean squared displacement of O, in Å²:

| Time (ps) | 300 K | 650 K | 1000 K | 1325 K | 1675 K |
| --- | --- | --- | --- | --- | --- |
| 0.05 | 0.019 | 0.045 | 0.074 | 0.110 | 0.168 |
| 0.10 | 0.027 | 0.062 | 0.100 | 0.141 | 0.201 |
| 0.15 | 0.023 | 0.053 | 0.085 | 0.123 | 0.186 |
| 0.25 | 0.022 | 0.051 | 0.080 | 0.119 | 0.181 |
| 0.45 | 0.020 | 0.046 | 0.073 | 0.102 | 0.163 |
| 0.75 | 0.018 | 0.041 | 0.069 | 0.108 | 0.179 |
| 1.35 | 0.022 | 0.052 | 0.080 | 0.111 | 0.167 |
| 2.30 | 0.019 | 0.044 | 0.080 | 0.115 | 0.174 |
| 4.00 | 0.022 | 0.047 | 0.076 | 0.114 | 0.174 |
| 6.00 | 0.021 | 0.048 | 0.077 | 0.113 | 0.176 |
| 8.00 | 0.022 | 0.049 | 0.075 | 0.111 | 0.175 |
| 10.00 | 0.022 | 0.048 | 0.077 | 0.115 | 0.174 |
| 12.00 | 0.021 | 0.048 | 0.077 | 0.113 | 0.175 |
| 14.00 | 0.021 | 0.048 | 0.076 | 0.113 | 0.174 |
| 16.00 | 0.022 | 0.049 | 0.077 | 0.113 | 0.179 |

The mean squared displacement of Co, in Å²:

| Time (ps) | 300 K | 650 K | 1000 K | 1325 K | 1675 K |
| --- | --- | --- | --- | --- | --- |
| 0.05 | 0.016 | 0.035 | 0.055 | 0.077 | 0.104 |
| 0.10 | 0.020 | 0.046 | 0.077 | 0.110 | 0.168 |
| 0.15 | 0.018 | 0.044 | 0.072 | 0.104 | 0.164 |
| 0.25 | 0.016 | 0.038 | 0.065 | 0.100 | 0.160 |
| 0.45 | 0.014 | 0.033 | 0.054 | 0.078 | 0.139 |
| 0.75 | 0.013 | 0.031 | 0.054 | 0.088 | 0.159 |
| 1.35 | 0.016 | 0.042 | 0.063 | 0.088 | 0.147 |
| 2.30 | 0.014 | 0.033 | 0.063 | 0.093 | 0.151 |
| 4.00 | 0.016 | 0.036 | 0.060 | 0.091 | 0.151 |
| 6.00 | 0.016 | 0.037 | 0.061 | 0.093 | 0.153 |
| 8.00 | 0.016 | 0.036 | 0.060 | 0.090 | 0.154 |
| 10.00 | 0.016 | 0.036 | 0.061 | 0.093 | 0.153 |
| 12.00 | 0.016 | 0.036 | 0.062 | 0.091 | 0.149 |
| 14.00 | 0.016 | 0.036 | 0.060 | 0.090 | 0.155 |
| 16.00 | 0.016 | 0.037 | 0.060 | 0.095 | 0.157 |

The mean squared displacement of Pb, in Å²:

| Time (ps) | 300 K | 650 K | 1000 K | 1325 K | 1675 K |
| --- | --- | --- | --- | --- | --- |
| 0.05 | 0.010 | 0.018 | 0.032 | 0.040 | 0.055 |
| 0.10 | 0.037 | 0.066 | 0.115 | 0.144 | 0.201 |
| 0.15 | 0.073 | 0.130 | 0.228 | 0.285 | 0.398 |
| 0.25 | 0.133 | 0.247 | 0.434 | 0.540 | 0.765 |
| 0.45 | 0.120 | 0.272 | 0.456 | 0.547 | 0.785 |
| 0.75 | 0.111 | 0.288 | 0.405 | 0.454 | 0.579 |
| 1.35 | 0.119 | 0.218 | 0.412 | 0.498 | 0.630 |
| 2.30 | 0.104 | 0.220 | 0.365 | 0.466 | 0.625 |
| 4.00 | 0.096 | 0.224 | 0.345 | 0.417 | 0.589 |
| 6.00 | 0.113 | 0.216 | 0.373 | 0.441 | 0.583 |
| 8.00 | 0.111 | 0.231 | 0.344 | 0.412 | 0.603 |
| 10.00 | 0.116 | 0.232 | 0.357 | 0.407 | 0.582 |
| 12.00 | 0.109 | 0.215 | 0.377 | 0.414 | 0.550 |
| 14.00 | 0.109 | 0.248 | 0.360 | 0.423 | 0.638 |
| 16.00 | 0.106 | 0.242 | 0.336 | 0.448 | 0.638 |

U is the variance of an atom's position along one direction, for the atoms that kept to one site, with their mean position over each picosecond within 1 Å of it, and B = 8π²U is the thermal factor that diffraction would measure. Their errors are from the scatter among copies of one site, and from how far the run was off its temperature, and are doubled, since the copies don't move independently. The counts and the furthest move compare an atom's mean position in the last picosecond with that in the first, so they leave out vibration and fast turning. D is a sixth of the slope of the mean squared displacement, between a tenth and four tenths of the run. It is resolved if it's over three times its error, from resampling the atoms, and ten atoms went beyond 2 Å, or if it's over twice its error and five went beyond 6 Å. The element then diffuses if two went beyond 6 Å, and otherwise D is an upper limit. Short of that, it changes place if any atom went beyond 2 Å, and strays if over a quarter of its atoms didn't keep to one site. Otherwise it vibrates, off its site if half its atoms ended over 0.5 Å from any.

| T (K) | Element | Atoms | Kept one site | Median from a site (Å) | U (Å²) | B (Å²) | Over 2 Å | Over 6 Å | Furthest (Å) | D (cm²/s) | Verdict |
| --- | --- | --- | --- | --- | --- | --- | --- | --- | --- | --- | --- |
| 300 | O | 171 | 171 | 0.01 | 0.0035 ± 0.0001 | 0.28 ± 0.01 | 0 | 0 | 0.1 | not resolved | vibrates |
| 300 | Co | 108 | 108 | 0.01 | 0.0026 ± 0.0001 | 0.20 ± 0.01 | 0 | 0 | 0.0 | not resolved | vibrates |
| 300 | Pb | 9 | 9 | 0.11 | 0.0179 ± 0.0022 | 1.41 ± 0.17 | 0 | 0 | 0.1 | not resolved | vibrates |
| 650 | O | 171 | 171 | 0.02 | 0.0080 ± 0.0002 | 0.63 ± 0.01 | 0 | 0 | 0.1 | not resolved | vibrates |
| 650 | Co | 108 | 108 | 0.02 | 0.0061 ± 0.0001 | 0.48 ± 0.01 | 0 | 0 | 0.1 | not resolved | vibrates |
| 650 | Pb | 9 | 9 | 0.36 | 0.0382 ± 0.0023 | 3.01 ± 0.18 | 0 | 0 | 0.3 | not resolved | vibrates |
| 1000 | O | 171 | 171 | 0.03 | 0.0128 ± 0.0002 | 1.01 ± 0.02 | 0 | 0 | 0.1 | not resolved | vibrates |
| 1000 | Co | 108 | 108 | 0.02 | 0.0101 ± 0.0002 | 0.80 ± 0.02 | 0 | 0 | 0.2 | not resolved | vibrates |
| 1000 | Pb | 9 | 9 | 0.36 | 0.0592 ± 0.0045 | 4.68 ± 0.36 | 0 | 0 | 0.4 | not resolved | vibrates |
| 1325 | O | 171 | 171 | 0.04 | 0.0188 ± 0.0001 | 1.48 ± 0.01 | 0 | 0 | 0.1 | not resolved | vibrates |
| 1325 | Co | 108 | 108 | 0.03 | 0.0152 ± 0.0004 | 1.20 ± 0.03 | 0 | 0 | 0.2 | not resolved | vibrates |
| 1325 | Pb | 9 | 9 | 0.23 | 0.0712 ± 0.0038 | 5.62 ± 0.30 | 0 | 0 | 0.4 | not resolved | vibrates |
| 1675 | O | 171 | 171 | 0.06 | 0.0288 ± 0.0002 | 2.27 ± 0.02 | 0 | 0 | 0.2 | not resolved | vibrates |
| 1675 | Co | 108 | 106 | 0.04 | 0.0245 ± 0.0006 | 1.94 ± 0.05 | 0 | 0 | 0.2 | not resolved | vibrates |
| 1675 | Pb | 9 | 9 | 0.28 | 0.1003 ± 0.0035 | 7.92 ± 0.27 | 0 | 0 | 0.3 | not resolved | vibrates |

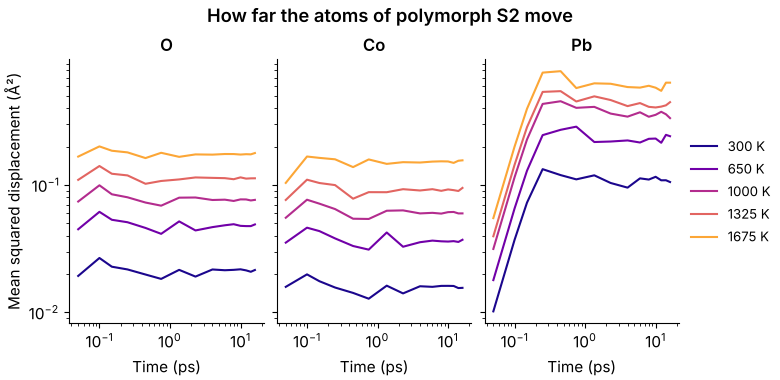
Each element's mean squared displacement against time in polymorph S2, with no defects put in. A level line is bounded motion, such as vibration or a group's turning, and one that keeps rising is hopping, diffusion or the sliding of layers or chains.

### Radial distributions

g(r) is the density of one element's atoms at a distance r from another's, over their mean density. It was gathered in the mean cell in steps of 0.05 Å, and is printed in steps of 0.1 Å from the first that isn't empty.

At 300 K:

| r (Å) | O–O | O–Co | O–Pb | Co–Co | Co–Pb | Pb–Pb |
| --- | --- | --- | --- | --- | --- | --- |
| 1.75 | 0 | 0.67 | 0 | 0 | 0 | 0 |
| 1.85 | 0 | 9.82 | 0 | 0 | 0 | 0 |
| 1.95 | 0 | 8.46 | 0 | 0 | 0 | 0 |
| 2.05 | 0 | 0.69 | 0 | 0 | 0 | 0 |
| 2.15 | 0 | 0.06 | 0.01 | 0 | 0 | 0 |
| 2.25 | 0 | 0.03 | 0.39 | 0 | 0 | 0 |
| 2.35 | 0.12 | 0.06 | 1.44 | 0.02 | 0 | 0 |
| 2.45 | 1.58 | 0.05 | 1.83 | 0.35 | 0 | 0 |
| 2.55 | 3.13 | 0.03 | 1.62 | 0.20 | 0 | 0 |
| 2.65 | 2.34 | 0 | 1.80 | 0.47 | 0 | 0 |
| 2.75 | 3.70 | 0 | 1.93 | 2.61 | 0 | 0 |
| 2.85 | 4.01 | 0 | 2.76 | 5.07 | 0 | 0 |
| 2.95 | 1.47 | 0.02 | 2.70 | 0.83 | 0 | 0 |
| 3.05 | 0.98 | 0.08 | 2.05 | 0.01 | 0.13 | 0 |
| 3.15 | 1.26 | 0.32 | 1.36 | 0.18 | 1.16 | 0 |
| 3.25 | 0.43 | 1.32 | 0.93 | 2.68 | 3.26 | 0 |
| 3.35 | 0.04 | 2.28 | 0.49 | 5.43 | 3.73 | 0 |
| 3.45 | 0 | 2.40 | 0.28 | 3.02 | 2.40 | 0 |
| 3.55 | 0 | 2.15 | 0.41 | 1.33 | 1.08 | 0 |
| 3.65 | 0.22 | 0.83 | 0.80 | 0.34 | 1.17 | 0 |
| 3.75 | 1.31 | 0.36 | 0.80 | 0.27 | 2.24 | 0 |
| 3.85 | 1.07 | 0.17 | 0.53 | 0.24 | 3.45 | 0 |
| 3.95 | 0.38 | 0.10 | 0.31 | 0.06 | 3.49 | 0 |
| 4.05 | 0.39 | 0.12 | 0.52 | 0 | 2.70 | 0 |
| 4.15 | 0.69 | 0.63 | 0.95 | 0 | 1.47 | 0 |
| 4.25 | 0.68 | 1.43 | 1.12 | 0 | 0.67 | 0 |
| 4.35 | 0.25 | 2.39 | 1.26 | 0 | 0.36 | 0 |
| 4.45 | 0.18 | 2.83 | 1.41 | 0 | 0.29 | 0 |
| 4.55 | 0.42 | 2.02 | 1.60 | 0 | 0.20 | 0 |
| 4.65 | 1.27 | 2.01 | 1.51 | 0.02 | 0.14 | 0 |
| 4.75 | 2.24 | 0.67 | 1.22 | 0.39 | 0.07 | 0 |
| 4.85 | 2.78 | 0.17 | 1.02 | 2.09 | 0.04 | 0 |
| 4.95 | 2.74 | 0.31 | 1.07 | 2.59 | 0.02 | 0 |
| 5.05 | 1.90 | 0.74 | 1.52 | 1.25 | 0.01 | 0 |
| 5.15 | 1.00 | 0.64 | 1.59 | 2.21 | 0.02 | 0 |
| 5.25 | 0.60 | 0.35 | 1.12 | 2.38 | 0.07 | 0.20 |
| 5.35 | 0.38 | 0.42 | 0.67 | 0.83 | 0.25 | 1.10 |
| 5.45 | 0.34 | 0.36 | 0.65 | 0.40 | 0.85 | 4.55 |

At 650 K:

| r (Å) | O–O | O–Co | O–Pb | Co–Co | Co–Pb | Pb–Pb |
| --- | --- | --- | --- | --- | --- | --- |
| 1.65 | 0 | 0.03 | 0 | 0 | 0 | 0 |
| 1.75 | 0 | 1.53 | 0 | 0 | 0 | 0 |
| 1.85 | 0 | 8.35 | 0 | 0 | 0 | 0 |
| 1.95 | 0 | 7.66 | 0 | 0 | 0 | 0 |
| 2.05 | 0 | 1.88 | 0.01 | 0 | 0 | 0 |
| 2.15 | 0 | 0.27 | 0.06 | 0 | 0 | 0 |
| 2.25 | 0.02 | 0.08 | 0.38 | 0 | 0 | 0 |
| 2.35 | 0.31 | 0.05 | 0.98 | 0.03 | 0 | 0 |
| 2.45 | 1.55 | 0.03 | 1.54 | 0.24 | 0 | 0 |
| 2.55 | 2.67 | 0.02 | 1.92 | 0.32 | 0 | 0 |
| 2.65 | 2.76 | 0.02 | 2.25 | 0.67 | 0 | 0 |
| 2.75 | 3.34 | 0.01 | 2.67 | 2.64 | 0 | 0 |
| 2.85 | 3.37 | 0.01 | 2.75 | 3.95 | 0 | 0 |
| 2.95 | 2.10 | 0.04 | 2.26 | 1.60 | 0.08 | 0 |
| 3.05 | 1.23 | 0.14 | 2.02 | 0.22 | 0.40 | 0 |
| 3.15 | 1.01 | 0.46 | 1.32 | 0.59 | 1.50 | 0 |
| 3.25 | 0.56 | 1.27 | 0.78 | 2.60 | 2.61 | 0 |
| 3.35 | 0.16 | 1.95 | 0.47 | 4.18 | 3.38 | 0 |
| 3.45 | 0.02 | 2.24 | 0.35 | 3.14 | 2.74 | 0 |
| 3.55 | 0.04 | 1.94 | 0.33 | 1.66 | 2.31 | 0 |
| 3.65 | 0.34 | 1.13 | 0.51 | 0.74 | 1.87 | 0 |
| 3.75 | 1.02 | 0.48 | 0.69 | 0.32 | 2.04 | 0 |
| 3.85 | 1.02 | 0.24 | 0.69 | 0.17 | 2.14 | 0 |
| 3.95 | 0.57 | 0.16 | 0.72 | 0.10 | 2.11 | 0 |
| 4.05 | 0.45 | 0.23 | 0.76 | 0.05 | 1.84 | 0 |
| 4.15 | 0.55 | 0.65 | 0.83 | 0.01 | 1.55 | 0 |
| 4.25 | 0.57 | 1.33 | 0.80 | 0 | 1.14 | 0 |
| 4.35 | 0.39 | 2.19 | 0.90 | 0 | 0.84 | 0 |
| 4.45 | 0.29 | 2.57 | 1.16 | 0 | 0.59 | 0 |
| 4.55 | 0.56 | 2.21 | 1.28 | 0.01 | 0.36 | 0 |
| 4.65 | 1.22 | 1.75 | 1.48 | 0.08 | 0.19 | 0 |
| 4.75 | 2.03 | 0.99 | 1.57 | 0.56 | 0.14 | 0 |
| 4.85 | 2.52 | 0.40 | 1.51 | 1.70 | 0.09 | 0 |
| 4.95 | 2.47 | 0.36 | 1.52 | 2.23 | 0.08 | 0 |
| 5.05 | 1.94 | 0.57 | 1.53 | 1.74 | 0.13 | 0.04 |
| 5.15 | 1.24 | 0.60 | 1.47 | 1.92 | 0.22 | 0.12 |
| 5.25 | 0.75 | 0.47 | 1.22 | 2.01 | 0.37 | 0.92 |
| 5.35 | 0.50 | 0.39 | 0.82 | 1.26 | 0.59 | 2.19 |
| 5.45 | 0.52 | 0.36 | 0.65 | 0.79 | 0.85 | 4.84 |

At 1000 K:

| r (Å) | O–O | O–Co | O–Pb | Co–Co | Co–Pb | Pb–Pb |
| --- | --- | --- | --- | --- | --- | --- |
| 1.65 | 0 | 0.10 | 0 | 0 | 0 | 0 |
| 1.75 | 0 | 2.10 | 0 | 0 | 0 | 0 |
| 1.85 | 0 | 7.44 | 0 | 0 | 0 | 0 |
| 1.95 | 0 | 6.88 | 0 | 0 | 0 | 0 |
| 2.05 | 0 | 2.61 | 0.01 | 0 | 0 | 0 |
| 2.15 | 0 | 0.57 | 0.19 | 0 | 0 | 0 |
| 2.25 | 0.05 | 0.15 | 0.52 | 0 | 0 | 0 |
| 2.35 | 0.45 | 0.06 | 1.07 | 0.03 | 0 | 0 |
| 2.45 | 1.46 | 0.04 | 1.49 | 0.18 | 0 | 0 |
| 2.55 | 2.44 | 0.03 | 2.07 | 0.33 | 0 | 0 |
| 2.65 | 2.83 | 0.03 | 2.36 | 0.82 | 0 | 0 |
| 2.75 | 3.13 | 0.02 | 2.34 | 2.45 | 0.01 | 0 |
| 2.85 | 3.10 | 0.03 | 2.30 | 3.48 | 0.03 | 0 |
| 2.95 | 2.27 | 0.07 | 2.04 | 1.88 | 0.26 | 0 |
| 3.05 | 1.50 | 0.20 | 1.82 | 0.63 | 0.65 | 0 |
| 3.15 | 1.01 | 0.54 | 1.46 | 0.92 | 1.52 | 0 |
| 3.25 | 0.63 | 1.15 | 0.95 | 2.40 | 2.41 | 0 |
| 3.35 | 0.25 | 1.77 | 0.62 | 3.49 | 2.90 | 0 |
| 3.45 | 0.08 | 2.02 | 0.47 | 3.03 | 2.84 | 0 |
| 3.55 | 0.08 | 1.83 | 0.45 | 1.81 | 2.53 | 0 |
| 3.65 | 0.38 | 1.23 | 0.44 | 0.92 | 2.17 | 0 |
| 3.75 | 0.86 | 0.64 | 0.57 | 0.43 | 1.89 | 0 |
| 3.85 | 0.92 | 0.34 | 0.76 | 0.24 | 1.72 | 0 |
| 3.95 | 0.65 | 0.24 | 0.77 | 0.15 | 1.79 | 0 |
| 4.05 | 0.50 | 0.33 | 0.77 | 0.09 | 1.57 | 0 |
| 4.15 | 0.51 | 0.66 | 0.79 | 0.04 | 1.23 | 0 |
| 4.25 | 0.52 | 1.26 | 0.82 | 0.01 | 1.20 | 0 |
| 4.35 | 0.44 | 2.00 | 0.90 | 0 | 0.91 | 0 |
| 4.45 | 0.41 | 2.38 | 1.01 | 0 | 0.81 | 0 |
| 4.55 | 0.65 | 2.20 | 1.14 | 0.02 | 0.64 | 0 |
| 4.65 | 1.21 | 1.75 | 1.44 | 0.15 | 0.34 | 0 |
| 4.75 | 1.83 | 1.13 | 1.49 | 0.60 | 0.25 | 0 |
| 4.85 | 2.27 | 0.61 | 1.60 | 1.45 | 0.16 | 0.05 |
| 4.95 | 2.28 | 0.43 | 1.68 | 1.96 | 0.14 | 0.09 |
| 5.05 | 1.92 | 0.51 | 1.61 | 1.90 | 0.22 | 0.13 |
| 5.15 | 1.38 | 0.55 | 1.42 | 1.86 | 0.36 | 0.88 |
| 5.25 | 0.91 | 0.48 | 1.19 | 1.84 | 0.49 | 1.13 |
| 5.35 | 0.67 | 0.40 | 0.90 | 1.43 | 0.67 | 2.77 |
| 5.45 | 0.64 | 0.36 | 0.71 | 1.04 | 0.86 | 4.65 |
| 5.55 | 0.85 | 0.38 | 0.67 | 1.27 | 0.92 | 6.41 |

At 1325 K:

| r (Å) | O–O | O–Co | O–Pb | Co–Co | Co–Pb | Pb–Pb |
| --- | --- | --- | --- | --- | --- | --- |
| 1.65 | 0 | 0.23 | 0 | 0 | 0 | 0 |
| 1.75 | 0 | 2.55 | 0 | 0 | 0 | 0 |
| 1.85 | 0 | 6.54 | 0 | 0 | 0 | 0 |
| 1.95 | 0 | 6.22 | 0 | 0 | 0 | 0 |
| 2.05 | 0 | 2.93 | 0.06 | 0 | 0 | 0 |
| 2.15 | 0.01 | 1.03 | 0.17 | 0 | 0 | 0 |
| 2.25 | 0.10 | 0.34 | 0.68 | 0.01 | 0 | 0 |
| 2.35 | 0.51 | 0.11 | 1.23 | 0.06 | 0 | 0 |
| 2.45 | 1.38 | 0.06 | 1.78 | 0.13 | 0 | 0 |
| 2.55 | 2.23 | 0.04 | 2.02 | 0.31 | 0 | 0 |
| 2.65 | 2.80 | 0.03 | 2.20 | 0.90 | 0.01 | 0 |
| 2.75 | 3.04 | 0.03 | 2.16 | 2.24 | 0.01 | 0 |
| 2.85 | 2.91 | 0.04 | 1.99 | 3.06 | 0.12 | 0 |
| 2.95 | 2.35 | 0.10 | 1.95 | 2.17 | 0.33 | 0 |
| 3.05 | 1.65 | 0.24 | 1.55 | 1.02 | 0.80 | 0 |
| 3.15 | 1.12 | 0.57 | 1.37 | 1.15 | 1.36 | 0 |
| 3.25 | 0.68 | 1.09 | 1.11 | 2.11 | 2.18 | 0 |
| 3.35 | 0.34 | 1.63 | 0.82 | 3.02 | 2.65 | 0 |
| 3.45 | 0.15 | 1.84 | 0.65 | 2.86 | 2.80 | 0 |
| 3.55 | 0.14 | 1.68 | 0.52 | 2.01 | 2.45 | 0 |
| 3.65 | 0.39 | 1.29 | 0.55 | 1.08 | 2.09 | 0 |
| 3.75 | 0.73 | 0.80 | 0.62 | 0.62 | 2.01 | 0 |
| 3.85 | 0.83 | 0.47 | 0.67 | 0.33 | 1.80 | 0 |
| 3.95 | 0.70 | 0.32 | 0.66 | 0.17 | 1.82 | 0 |
| 4.05 | 0.55 | 0.38 | 0.74 | 0.11 | 1.64 | 0 |
| 4.15 | 0.49 | 0.68 | 0.80 | 0.06 | 1.39 | 0 |
| 4.25 | 0.48 | 1.21 | 0.86 | 0.03 | 1.08 | 0 |
| 4.35 | 0.47 | 1.83 | 0.89 | 0.01 | 0.97 | 0 |
| 4.45 | 0.50 | 2.20 | 1.03 | 0.01 | 0.78 | 0 |
| 4.55 | 0.72 | 2.14 | 1.15 | 0.04 | 0.65 | 0 |
| 4.65 | 1.16 | 1.76 | 1.37 | 0.18 | 0.50 | 0 |
| 4.75 | 1.69 | 1.24 | 1.44 | 0.59 | 0.29 | 0 |
| 4.85 | 2.05 | 0.79 | 1.55 | 1.25 | 0.21 | 0.05 |
| 4.95 | 2.10 | 0.55 | 1.62 | 1.73 | 0.20 | 0.18 |
| 5.05 | 1.89 | 0.50 | 1.56 | 1.93 | 0.22 | 0.31 |
| 5.15 | 1.45 | 0.52 | 1.35 | 1.81 | 0.32 | 0.94 |
| 5.25 | 1.08 | 0.49 | 1.23 | 1.77 | 0.46 | 1.76 |
| 5.35 | 0.84 | 0.43 | 1.01 | 1.50 | 0.58 | 2.33 |
| 5.45 | 0.75 | 0.38 | 0.76 | 1.23 | 0.79 | 4.23 |
| 5.55 | 0.83 | 0.44 | 0.76 | 1.32 | 0.92 | 5.36 |

At 1675 K:

| r (Å) | O–O | O–Co | O–Pb | Co–Co | Co–Pb | Pb–Pb |
| --- | --- | --- | --- | --- | --- | --- |
| 1.55 | 0 | 0.01 | 0 | 0 | 0 | 0 |
| 1.65 | 0 | 0.45 | 0 | 0 | 0 | 0 |
| 1.75 | 0 | 2.84 | 0 | 0 | 0 | 0 |
| 1.85 | 0 | 5.71 | 0 | 0 | 0 | 0 |
| 1.95 | 0 | 5.50 | 0 | 0 | 0 | 0 |
| 2.05 | 0 | 3.20 | 0.06 | 0 | 0 | 0 |
| 2.15 | 0.03 | 1.45 | 0.29 | 0 | 0 | 0 |
| 2.25 | 0.16 | 0.60 | 0.83 | 0.01 | 0 | 0 |
| 2.35 | 0.58 | 0.25 | 1.33 | 0.04 | 0 | 0 |
| 2.45 | 1.29 | 0.13 | 1.66 | 0.11 | 0 | 0 |
| 2.55 | 2.06 | 0.08 | 1.90 | 0.34 | 0 | 0 |
| 2.65 | 2.63 | 0.06 | 1.96 | 0.89 | 0.01 | 0 |
| 2.75 | 2.77 | 0.07 | 2.00 | 2.02 | 0.07 | 0 |
| 2.85 | 2.75 | 0.08 | 1.86 | 2.64 | 0.10 | 0 |
| 2.95 | 2.34 | 0.16 | 1.59 | 2.31 | 0.37 | 0 |
| 3.05 | 1.83 | 0.29 | 1.58 | 1.48 | 0.75 | 0 |
| 3.15 | 1.33 | 0.60 | 1.30 | 1.40 | 1.40 | 0 |
| 3.25 | 0.84 | 0.99 | 1.23 | 1.99 | 2.13 | 0 |
| 3.35 | 0.51 | 1.37 | 1.00 | 2.59 | 2.30 | 0 |
| 3.45 | 0.30 | 1.59 | 0.80 | 2.54 | 2.38 | 0 |
| 3.55 | 0.26 | 1.56 | 0.67 | 2.01 | 2.29 | 0 |
| 3.65 | 0.38 | 1.29 | 0.63 | 1.36 | 2.17 | 0 |
| 3.75 | 0.63 | 0.93 | 0.62 | 0.76 | 2.01 | 0 |
| 3.85 | 0.71 | 0.62 | 0.63 | 0.47 | 1.91 | 0 |
| 3.95 | 0.65 | 0.48 | 0.67 | 0.29 | 1.74 | 0 |
| 4.05 | 0.56 | 0.51 | 0.68 | 0.17 | 1.59 | 0 |
| 4.15 | 0.50 | 0.74 | 0.80 | 0.13 | 1.56 | 0 |
| 4.25 | 0.50 | 1.16 | 0.86 | 0.09 | 1.29 | 0 |
| 4.35 | 0.52 | 1.63 | 0.92 | 0.05 | 1.05 | 0 |
| 4.45 | 0.57 | 1.94 | 0.98 | 0.04 | 0.83 | 0 |
| 4.55 | 0.77 | 1.96 | 1.18 | 0.07 | 0.68 | 0.06 |
| 4.65 | 1.09 | 1.77 | 1.28 | 0.23 | 0.54 | 0 |
| 4.75 | 1.48 | 1.38 | 1.40 | 0.54 | 0.44 | 0.10 |
| 4.85 | 1.80 | 1.01 | 1.39 | 1.02 | 0.31 | 0.10 |
| 4.95 | 1.88 | 0.73 | 1.54 | 1.48 | 0.31 | 0.24 |
| 5.05 | 1.77 | 0.58 | 1.49 | 1.71 | 0.26 | 0.37 |
| 5.15 | 1.50 | 0.51 | 1.41 | 1.80 | 0.30 | 0.96 |
| 5.25 | 1.25 | 0.48 | 1.19 | 1.71 | 0.40 | 1.98 |
| 5.35 | 1.02 | 0.45 | 1.08 | 1.59 | 0.53 | 2.85 |
| 5.45 | 0.92 | 0.43 | 0.92 | 1.43 | 0.65 | 3.72 |
| 5.55 | 0.88 | 0.46 | 0.78 | 1.37 | 0.80 | 4.92 |
| 5.65 | 0.90 | 0.58 | 0.71 | 1.44 | 0.96 | 4.96 |

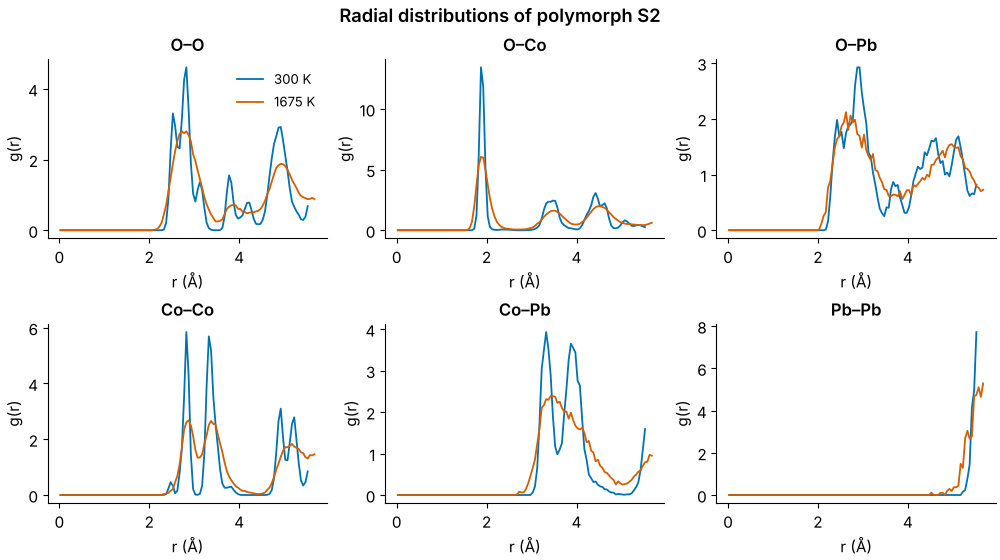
The radial distribution of each pair of elements in polymorph S2, at 300 and 1675 K.

The number of neighbours is the integral of 4πr²ρ g(r) out to the minimum after the first peak, on the finer steps. A peak under 0.8 doesn't count, and a pair is left out unless g(r), smoothed, then falls to under 1 and under 0.6 of the peak within the range gathered.

| T (K) | Pair | Peak (Å) | Height | Minimum (Å) | Of the second round the first | Of the first round the second |
| --- | --- | --- | --- | --- | --- | --- |
| 300 | O–O | 2.83 | 4.6 | 3.50 | 11.37 | 11.37 |
| 650 | O–O | 2.83 | 3.6 | 3.50 | 11.37 | 11.37 |
| 1000 | O–O | 2.83 | 3.3 | 3.50 | 11.36 | 11.36 |
| 1325 | O–O | 2.78 | 3.1 | 3.55 | 11.40 | 11.40 |
| 1675 | O–O | 2.73 | 2.8 | 3.55 | 11.39 | 11.39 |
| 300 | O–Co | 1.88 | 13.4 | 2.80 | 3.53 | 5.58 |
| 650 | O–Co | 1.88 | 10.1 | 2.80 | 3.53 | 5.58 |
| 1000 | O–Co | 1.88 | 8.4 | 2.80 | 3.53 | 5.59 |
| 1325 | O–Co | 1.88 | 7.2 | 2.75 | 3.52 | 5.58 |
| 1675 | O–Co | 1.88 | 6.0 | 2.70 | 3.51 | 5.55 |
| 300 | O–Pb | 2.93 | 2.9 | 3.50 | 0.64 | 12.07 |
| 650 | O–Pb | 2.88 | 2.8 | 3.55 | 0.64 | 12.19 |
| 1000 | O–Pb | 2.68 | 2.4 | 3.60 | 0.65 | 12.27 |
| 1325 | O–Pb | 2.68 | 2.3 | 3.60 | 0.64 | 12.17 |
| 1675 | O–Pb | 2.62 | 2.1 | 3.70 | 0.65 | 12.40 |
| 300 | Co–Co | 2.83 | 5.8 | 3.10 | 3.67 | 3.67 |
| 650 | Co–Co | 2.83 | 4.1 | 3.10 | 3.70 | 3.70 |
| 1000 | Co–Co | 2.83 | 3.6 | 3.10 | 3.74 | 3.74 |
| 650 | Co–Pb | 3.38 | 3.4 | 4.95 | 1.56 | 18.77 |
| 1000 | Co–Pb | 3.38 | 3.0 | 4.95 | 1.55 | 18.64 |
| 1325 | Co–Pb | 3.43 | 2.9 | 4.95 | 1.55 | 18.62 |
| 1675 | Co–Pb | 3.43 | 2.4 | 5.10 | 1.58 | 18.92 |

### Vibrational spectra

Each element's spectrum is the power of the Fourier transform of its velocities, in overlapping windows of 4 ps, with the frequencies corrected for the time step. For comparison the 864 harmonic modes of the same box were found at 0 K by finite displacements, up to 24.8 THz, and 18 of them are imaginary, down to 5.52i THz. Those are counted as real here. The difference between the two is from expansion and anharmonic motion.

The spectrum of O in 1/THz, smoothed by a Gaussian of σ = 0.30 THz, up to 28.2 THz and without the empty rows:

| THz | Harmonic | 300 K | 650 K | 1000 K | 1325 K | 1675 K |
| --- | --- | --- | --- | --- | --- | --- |
| 0.25 | 0.002 | 0.000 | 0.000 | 0.000 | 0.000 | 0.000 |
| 1.25 | 0.000 | 0.001 | 0.000 | 0.001 | 0.001 | 0.002 |
| 1.75 | 0.002 | 0.002 | 0.001 | 0.002 | 0.003 | 0.005 |
| 2.25 | 0.006 | 0.005 | 0.007 | 0.007 | 0.009 | 0.010 |
| 2.75 | 0.011 | 0.009 | 0.011 | 0.008 | 0.008 | 0.009 |
| 3.25 | 0.007 | 0.005 | 0.006 | 0.006 | 0.008 | 0.015 |
| 3.75 | 0.006 | 0.009 | 0.011 | 0.016 | 0.017 | 0.022 |
| 4.25 | 0.015 | 0.018 | 0.020 | 0.021 | 0.020 | 0.024 |
| 4.75 | 0.020 | 0.017 | 0.020 | 0.022 | 0.023 | 0.027 |
| 5.25 | 0.026 | 0.027 | 0.027 | 0.028 | 0.027 | 0.030 |
| 5.75 | 0.034 | 0.035 | 0.029 | 0.027 | 0.028 | 0.031 |
| 6.25 | 0.029 | 0.031 | 0.027 | 0.026 | 0.028 | 0.031 |
| 6.75 | 0.029 | 0.028 | 0.025 | 0.025 | 0.028 | 0.034 |
| 7.25 | 0.025 | 0.023 | 0.024 | 0.028 | 0.030 | 0.035 |
| 7.75 | 0.031 | 0.029 | 0.027 | 0.029 | 0.030 | 0.036 |
| 8.25 | 0.025 | 0.032 | 0.026 | 0.026 | 0.029 | 0.038 |
| 8.75 | 0.024 | 0.024 | 0.023 | 0.024 | 0.031 | 0.042 |
| 9.25 | 0.018 | 0.019 | 0.022 | 0.028 | 0.034 | 0.044 |
| 9.75 | 0.023 | 0.023 | 0.027 | 0.031 | 0.035 | 0.045 |
| 10.25 | 0.027 | 0.026 | 0.028 | 0.031 | 0.033 | 0.045 |
| 10.75 | 0.029 | 0.024 | 0.027 | 0.027 | 0.032 | 0.049 |
| 11.25 | 0.034 | 0.024 | 0.023 | 0.027 | 0.036 | 0.056 |
| 11.75 | 0.026 | 0.017 | 0.019 | 0.032 | 0.041 | 0.066 |
| 12.25 | 0.020 | 0.014 | 0.025 | 0.038 | 0.050 | 0.078 |
| 12.75 | 0.014 | 0.024 | 0.037 | 0.047 | 0.065 | 0.091 |
| 13.25 | 0.011 | 0.033 | 0.045 | 0.066 | 0.088 | 0.104 |
| 13.75 | 0.019 | 0.043 | 0.065 | 0.093 | 0.109 | 0.113 |
| 14.25 | 0.049 | 0.063 | 0.104 | 0.117 | 0.122 | 0.115 |
| 14.75 | 0.093 | 0.106 | 0.133 | 0.122 | 0.127 | 0.112 |
| 15.25 | 0.141 | 0.141 | 0.128 | 0.123 | 0.130 | 0.103 |
| 15.75 | 0.140 | 0.135 | 0.118 | 0.130 | 0.124 | 0.092 |
| 16.25 | 0.116 | 0.117 | 0.131 | 0.134 | 0.109 | 0.083 |
| 16.75 | 0.116 | 0.126 | 0.145 | 0.117 | 0.095 | 0.074 |
| 17.25 | 0.139 | 0.149 | 0.117 | 0.097 | 0.084 | 0.063 |
| 17.75 | 0.156 | 0.127 | 0.089 | 0.086 | 0.077 | 0.051 |
| 18.25 | 0.105 | 0.086 | 0.085 | 0.085 | 0.065 | 0.040 |
| 18.75 | 0.057 | 0.077 | 0.095 | 0.076 | 0.050 | 0.029 |
| 19.25 | 0.086 | 0.094 | 0.080 | 0.053 | 0.035 | 0.021 |
| 19.75 | 0.092 | 0.077 | 0.056 | 0.035 | 0.023 | 0.016 |
| 20.25 | 0.061 | 0.059 | 0.036 | 0.020 | 0.015 | 0.013 |
| 20.75 | 0.064 | 0.042 | 0.019 | 0.012 | 0.011 | 0.011 |
| 21.25 | 0.034 | 0.023 | 0.009 | 0.008 | 0.009 | 0.009 |
| 21.75 | 0.022 | 0.009 | 0.006 | 0.006 | 0.007 | 0.008 |
| 22.25 | 0.011 | 0.004 | 0.004 | 0.005 | 0.007 | 0.007 |
| 22.75 | 0.001 | 0.003 | 0.004 | 0.005 | 0.006 | 0.007 |
| 23.25 | 0.000 | 0.003 | 0.003 | 0.005 | 0.006 | 0.006 |
| 23.75 | 0.000 | 0.002 | 0.003 | 0.004 | 0.005 | 0.006 |
| 24.25 | 0.000 | 0.002 | 0.003 | 0.004 | 0.005 | 0.005 |
| 24.75 | 0.002 | 0.001 | 0.003 | 0.003 | 0.004 | 0.004 |
| 25.25 | 0.001 | 0.001 | 0.002 | 0.003 | 0.004 | 0.004 |
| 25.75 | 0.000 | 0.001 | 0.002 | 0.003 | 0.004 | 0.004 |
| 26.25 | 0.000 | 0.001 | 0.002 | 0.003 | 0.003 | 0.003 |
| 26.75 | 0.000 | 0.001 | 0.002 | 0.002 | 0.003 | 0.003 |
| 27.25 | 0.000 | 0.001 | 0.001 | 0.002 | 0.003 | 0.003 |
| 27.75 | 0.000 | 0.001 | 0.001 | 0.002 | 0.003 | 0.003 |
| 28.25 | 0.000 | 0.001 | 0.001 | 0.002 | 0.002 | 0.002 |

The spectrum of Co in 1/THz, smoothed by a Gaussian of σ = 0.30 THz, up to 28.2 THz and without the empty rows:

| THz | Harmonic | 300 K | 650 K | 1000 K | 1325 K | 1675 K |
| --- | --- | --- | --- | --- | --- | --- |
| 0.25 | 0.006 | 0.000 | 0.000 | 0.000 | 0.000 | 0.001 |
| 0.75 | 0.000 | 0.000 | 0.001 | 0.001 | 0.001 | 0.003 |
| 1.25 | 0.001 | 0.002 | 0.002 | 0.003 | 0.005 | 0.010 |
| 1.75 | 0.007 | 0.007 | 0.006 | 0.011 | 0.016 | 0.027 |
| 2.25 | 0.028 | 0.019 | 0.029 | 0.034 | 0.042 | 0.044 |
| 2.75 | 0.046 | 0.031 | 0.045 | 0.042 | 0.039 | 0.040 |
| 3.25 | 0.030 | 0.023 | 0.038 | 0.034 | 0.038 | 0.064 |
| 3.75 | 0.034 | 0.047 | 0.057 | 0.065 | 0.071 | 0.096 |
| 4.25 | 0.065 | 0.075 | 0.086 | 0.085 | 0.083 | 0.104 |
| 4.75 | 0.074 | 0.065 | 0.083 | 0.087 | 0.089 | 0.111 |
| 5.25 | 0.092 | 0.079 | 0.092 | 0.098 | 0.101 | 0.121 |
| 5.75 | 0.115 | 0.098 | 0.088 | 0.101 | 0.116 | 0.131 |
| 6.25 | 0.098 | 0.121 | 0.105 | 0.115 | 0.123 | 0.124 |
| 6.75 | 0.108 | 0.125 | 0.108 | 0.110 | 0.120 | 0.114 |
| 7.25 | 0.095 | 0.097 | 0.105 | 0.115 | 0.114 | 0.099 |
| 7.75 | 0.106 | 0.110 | 0.106 | 0.106 | 0.096 | 0.088 |
| 8.25 | 0.091 | 0.114 | 0.093 | 0.082 | 0.083 | 0.087 |
| 8.75 | 0.078 | 0.077 | 0.076 | 0.074 | 0.091 | 0.088 |
| 9.25 | 0.056 | 0.062 | 0.078 | 0.091 | 0.100 | 0.082 |
| 9.75 | 0.074 | 0.089 | 0.104 | 0.103 | 0.095 | 0.068 |
| 10.25 | 0.103 | 0.104 | 0.099 | 0.091 | 0.071 | 0.049 |
| 10.75 | 0.092 | 0.097 | 0.077 | 0.062 | 0.046 | 0.040 |
| 11.25 | 0.089 | 0.077 | 0.055 | 0.045 | 0.036 | 0.036 |
| 11.75 | 0.061 | 0.050 | 0.038 | 0.038 | 0.033 | 0.032 |
| 12.25 | 0.033 | 0.029 | 0.030 | 0.034 | 0.031 | 0.029 |
| 12.75 | 0.026 | 0.027 | 0.027 | 0.027 | 0.027 | 0.028 |
| 13.25 | 0.026 | 0.022 | 0.022 | 0.023 | 0.025 | 0.029 |
| 13.75 | 0.017 | 0.018 | 0.020 | 0.022 | 0.026 | 0.031 |
| 14.25 | 0.015 | 0.018 | 0.023 | 0.025 | 0.029 | 0.032 |
| 14.75 | 0.021 | 0.022 | 0.027 | 0.027 | 0.034 | 0.031 |
| 15.25 | 0.026 | 0.026 | 0.029 | 0.032 | 0.038 | 0.028 |
| 15.75 | 0.026 | 0.029 | 0.032 | 0.038 | 0.037 | 0.023 |
| 16.25 | 0.028 | 0.031 | 0.041 | 0.041 | 0.031 | 0.019 |
| 16.75 | 0.031 | 0.039 | 0.046 | 0.034 | 0.023 | 0.015 |
| 17.25 | 0.042 | 0.047 | 0.035 | 0.024 | 0.017 | 0.012 |
| 17.75 | 0.052 | 0.038 | 0.024 | 0.016 | 0.014 | 0.010 |
| 18.25 | 0.034 | 0.024 | 0.016 | 0.014 | 0.011 | 0.007 |
| 18.75 | 0.017 | 0.014 | 0.015 | 0.012 | 0.008 | 0.005 |
| 19.25 | 0.014 | 0.013 | 0.013 | 0.008 | 0.005 | 0.004 |
| 19.75 | 0.013 | 0.012 | 0.008 | 0.005 | 0.004 | 0.004 |
| 20.25 | 0.011 | 0.009 | 0.004 | 0.003 | 0.003 | 0.003 |
| 20.75 | 0.010 | 0.004 | 0.002 | 0.002 | 0.002 | 0.003 |
| 21.25 | 0.003 | 0.002 | 0.001 | 0.002 | 0.002 | 0.002 |
| 21.75 | 0.002 | 0.001 | 0.001 | 0.001 | 0.002 | 0.002 |
| 22.25 | 0.001 | 0.001 | 0.001 | 0.001 | 0.002 | 0.002 |
| 22.75 | 0.000 | 0.000 | 0.001 | 0.001 | 0.001 | 0.002 |
| 23.25 | 0.000 | 0.000 | 0.001 | 0.001 | 0.001 | 0.002 |
| 23.75 | 0.000 | 0.000 | 0.001 | 0.001 | 0.001 | 0.001 |
| 24.25 | 0.000 | 0.000 | 0.001 | 0.001 | 0.001 | 0.001 |
| 24.75 | 0.000 | 0.000 | 0.001 | 0.001 | 0.001 | 0.001 |
| 25.25 | 0.000 | 0.000 | 0.001 | 0.001 | 0.001 | 0.001 |
| 25.75 | 0.000 | 0.000 | 0.000 | 0.001 | 0.001 | 0.001 |
| 26.25 | 0.000 | 0.000 | 0.000 | 0.001 | 0.001 | 0.001 |
| 26.75 | 0.000 | 0.000 | 0.000 | 0.001 | 0.001 | 0.001 |
| 27.25 | 0.000 | 0.000 | 0.000 | 0.001 | 0.001 | 0.001 |
| 27.75 | 0.000 | 0.000 | 0.000 | 0.001 | 0.001 | 0.001 |
| 28.25 | 0.000 | 0.000 | 0.000 | 0.001 | 0.001 | 0.001 |

The spectrum of Pb in 1/THz, smoothed by a Gaussian of σ = 0.30 THz, up to 28.2 THz and without the empty rows:

| THz | Harmonic | 300 K | 650 K | 1000 K | 1325 K | 1675 K |
| --- | --- | --- | --- | --- | --- | --- |
| 0.25 | 0.020 | 0.022 | 0.059 | 0.035 | 0.029 | 0.033 |
| 0.75 | 0.003 | 0.158 | 0.284 | 0.244 | 0.206 | 0.218 |
| 1.25 | 0.087 | 0.422 | 0.410 | 0.490 | 0.500 | 0.549 |
| 1.75 | 0.666 | 0.734 | 0.635 | 0.668 | 0.683 | 0.675 |
| 2.25 | 0.683 | 0.487 | 0.420 | 0.387 | 0.379 | 0.311 |
| 2.75 | 0.338 | 0.092 | 0.089 | 0.080 | 0.090 | 0.079 |
| 3.25 | 0.103 | 0.023 | 0.026 | 0.025 | 0.029 | 0.033 |
| 3.75 | 0.028 | 0.014 | 0.016 | 0.016 | 0.018 | 0.022 |
| 4.25 | 0.020 | 0.010 | 0.012 | 0.012 | 0.012 | 0.014 |
| 4.75 | 0.009 | 0.005 | 0.007 | 0.006 | 0.008 | 0.010 |
| 5.25 | 0.004 | 0.005 | 0.006 | 0.005 | 0.007 | 0.009 |
| 5.75 | 0.005 | 0.005 | 0.005 | 0.004 | 0.006 | 0.007 |
| 6.25 | 0.002 | 0.003 | 0.004 | 0.004 | 0.005 | 0.006 |
| 6.75 | 0.001 | 0.003 | 0.004 | 0.003 | 0.005 | 0.006 |
| 7.25 | 0.001 | 0.002 | 0.003 | 0.003 | 0.004 | 0.004 |
| 7.75 | 0.001 | 0.003 | 0.003 | 0.003 | 0.003 | 0.004 |
| 8.25 | 0.001 | 0.002 | 0.002 | 0.002 | 0.003 | 0.003 |
| 8.75 | 0.001 | 0.001 | 0.002 | 0.002 | 0.002 | 0.002 |
| 9.25 | 0.001 | 0.001 | 0.001 | 0.001 | 0.002 | 0.002 |
| 9.75 | 0.001 | 0.001 | 0.001 | 0.001 | 0.001 | 0.001 |
| 10.25 | 0.001 | 0.001 | 0.001 | 0.001 | 0.001 | 0.001 |
| 10.75 | 0.001 | 0.001 | 0.001 | 0.001 | 0.001 | 0.001 |
| 11.25 | 0.001 | 0.001 | 0.001 | 0.001 | 0.001 | 0.001 |
| 11.75 | 0.001 | 0.001 | 0.001 | 0.000 | 0.001 | 0.001 |
| 12.25 | 0.001 | 0.000 | 0.000 | 0.000 | 0.001 | 0.001 |

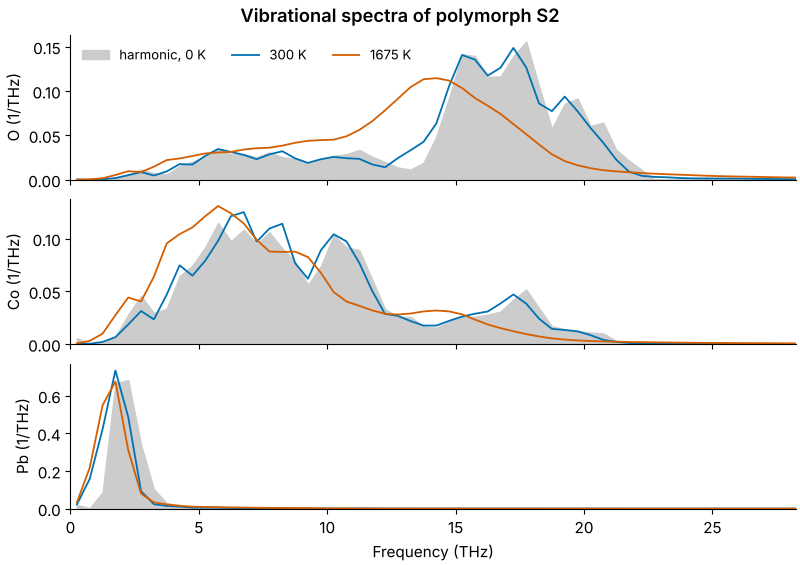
Each element's vibrational spectrum in polymorph S2, from its velocities at 300 and 1675 K, over the harmonic spectrum of the same box at 0 K (grey). Each curve has an area of 1.

Each element's mean frequency is the first moment of its spectrum before smoothing, from 0.2 THz to a quarter above the highest harmonic mode. Broad tails count in it, so it can rise while the peaks fall. The table has it in THz, with the error from the scatter between parts of the run, and its change from the harmonic one.

| Element | Harmonic | 300 K | 650 K | 1000 K | 1325 K | 1675 K |
| --- | --- | --- | --- | --- | --- | --- |
| O | 15.14 | 15.03 ± 0.03 (−0.7%) | 14.71 ± 0.02 (−2.8%) | 14.36 ± 0.03 (−5.2%) | 13.95 ± 0.06 (−7.9%) | 13.13 ± 0.04 (−13.2%) |
| Co | 9.39 | 9.37 ± 0.04 (−0.2%) | 9.09 ± 0.05 (−3.1%) | 8.85 ± 0.04 (−5.8%) | 8.60 ± 0.06 (−8.4%) | 8.02 ± 0.04 (−14.5%) |
| Pb | 2.27 | 1.86 ± 0.02 (−17.8%) | 1.79 ± 0.01 (−21.1%) | 1.78 ± 0.01 (−21.3%) | 1.84 ± 0.01 (−18.6%) | 1.84 ± 0.02 (−18.9%) |

## The melt of Co12PbO19

Classical molecular dynamics of the melt in a learned interatomic potential, with diffusion from mean squared displacements and viscosity from the Green–Kubo relation. A melt has no memory of a polymorph, so this holds for the composition. The box holds 288 atoms for 82 ps, so the melt cannot part into two liquids or lose a gas as a real one might, and diffusion in so small a box is somewhat too slow. The nuclei are classical, and the potential has no explicit electrons.

A box of 288 atoms was melted at 2440 K and drawn out into a cube. Copies were run at 1.05, 1.2 and 1.35 times 1820 K, from which a slab of polymorph S2 showed signs of melting beside its melt in the runs on the crystal. The melting point may lie well below that. Each settled for 12 ps and was measured for 20 ps at zero pressure, and then ran for 50 ps at its mean volume with a weak thermostat. The time step was 2 fs.

A run is left out if it swelled to over 2.5 times the volume of the crystal at rest, as when something boils off, or if its volume drifted steadily by over 6% from the first three tenths of the measured stretch to the last three. So is any run hotter than one that swelled.

| T (K) | Volume over the crystal's | Drift (%) | Kept |
| --- | --- | --- | --- |
| 1910 | 1.44 ± 0.02 | -3.7 | yes |
| 2180 | 1.50 ± 0.03 | 3.3 | yes |
| 2460 | 1.54 ± 0.01 | -1.6 | yes |

At 1910 and 2180 K the volume still changed by over 3%, so the values there are rough.

### Density and heat capacity

The enthalpy is measured from the crystal at rest, whose volume is 9.58 Å³ per atom. Errors are from five blocks, and are doubled, since a melt's blocks are correlated. The density is 1.66054 × 38.074/V, where 38.074 is the mean atomic mass.

| T set (K) | T found (K) | Enthalpy (meV/atom) | V (Å³/atom) | Density (g/cm³) |
| --- | --- | --- | --- | --- |
| 1910 | 1896 | 920.4 ± 21.1 | 13.80 ± 0.23 | 4.581 ± 0.077 |
| 2180 | 2175 | 1031.2 ± 16.3 | 14.38 ± 0.25 | 4.398 ± 0.078 |
| 2460 | 2490 | 1143.1 ± 7.2 | 14.77 ± 0.10 | 4.280 ± 0.030 |

A melt that is still settling, or boiling, shows a drift. These are successive tenths of each measured stretch, as the enthalpy and V.

| Tenth | 1910 K | 2180 K | 2460 K |
| --- | --- | --- | --- |
| 1 | 937.2, 14.41 | 1036.3, 14.11 | 1142.3, 14.56 |
| 2 | 922.6, 13.88 | 1002.0, 14.42 | 1138.1, 14.98 |
| 3 | 914.5, 13.85 | 1006.1, 14.13 | 1130.9, 14.99 |
| 4 | 931.3, 13.92 | 1011.4, 13.99 | 1139.2, 14.90 |
| 5 | 930.2, 13.71 | 1033.3, 14.00 | 1137.9, 14.66 |
| 6 | 957.2, 13.96 | 1024.5, 14.42 | 1136.4, 14.96 |
| 7 | 937.7, 13.70 | 1041.9, 14.65 | 1149.2, 14.84 |
| 8 | 911.2, 13.72 | 1060.4, 14.74 | 1152.5, 14.45 |
| 9 | 886.6, 13.45 | 1065.8, 14.71 | 1152.6, 14.63 |
| 10 | 875.0, 13.42 | 1030.2, 14.61 | 1152.4, 14.75 |

A straight line's slope is Σ (T − T̄) y / Σ (T − T̄)², with the temperatures found, and its error is from the points' errors or their scatter, whichever is larger. With y = ln V the expansion is 20.10/176634 = 114 ± 30 × 10⁻⁶/K, and with y the enthalpy the heat capacity is 66173/176634 = 0.3746 meV/K per atom, or 4.35 ± 0.43 k.

### Structure

g(r) is the density of one element's atoms at a distance r from another's, over their mean density. It was gathered in steps of 0.05 Å, and is printed in steps of 0.1 Å from the first that isn't empty.

At 1910 K:

| r (Å) | O–O | O–Co | O–Pb | Co–Co | Co–Pb | Pb–Pb |
| --- | --- | --- | --- | --- | --- | --- |
| 1.15 | 0.28 | 0 | 0 | 0 | 0 | 0 |
| 1.25 | 0.48 | 0 | 0 | 0 | 0 | 0 |
| 1.35 | 0.11 | 0 | 0 | 0 | 0 | 0 |
| 1.45 | 0.04 | 0 | 0 | 0 | 0 | 0 |
| 1.55 | 0.02 | 0.13 | 0 | 0 | 0 | 0 |
| 1.65 | 0.01 | 1.31 | 0 | 0 | 0 | 0 |
| 1.75 | 0 | 3.67 | 0 | 0 | 0 | 0 |
| 1.85 | 0.01 | 4.77 | 0.01 | 0 | 0 | 0 |
| 1.95 | 0 | 4.02 | 0.24 | 0 | 0 | 0 |
| 2.05 | 0.03 | 2.78 | 0.82 | 0 | 0 | 0 |
| 2.15 | 0.07 | 1.69 | 1.62 | 0.01 | 0 | 0 |
| 2.25 | 0.22 | 1.06 | 1.93 | 0.06 | 0 | 0 |
| 2.35 | 0.49 | 0.68 | 2.04 | 0.15 | 0 | 0 |
| 2.45 | 0.83 | 0.51 | 1.80 | 0.34 | 0 | 0 |
| 2.55 | 1.23 | 0.39 | 1.40 | 0.64 | 0.04 | 0 |
| 2.65 | 1.54 | 0.38 | 1.28 | 0.91 | 0.09 | 0 |
| 2.75 | 1.73 | 0.37 | 1.15 | 1.33 | 0.20 | 0 |
| 2.85 | 1.82 | 0.40 | 0.96 | 1.63 | 0.41 | 0 |
| 2.95 | 1.85 | 0.44 | 0.89 | 1.81 | 0.60 | 0.07 |
| 3.05 | 1.73 | 0.47 | 0.87 | 1.94 | 0.92 | 0.27 |
| 3.15 | 1.63 | 0.55 | 0.80 | 2.04 | 1.29 | 0.81 |
| 3.25 | 1.47 | 0.62 | 0.82 | 2.02 | 1.50 | 0.47 |
| 3.35 | 1.32 | 0.69 | 0.80 | 1.89 | 1.75 | 0.61 |
| 3.45 | 1.20 | 0.78 | 0.78 | 1.78 | 1.78 | 0.68 |
| 3.55 | 1.08 | 0.86 | 0.79 | 1.59 | 1.92 | 1.09 |
| 3.65 | 0.98 | 0.94 | 0.85 | 1.33 | 1.86 | 0.84 |
| 3.75 | 0.90 | 1.01 | 0.81 | 1.16 | 1.66 | 1.29 |
| 3.85 | 0.78 | 1.09 | 0.83 | 0.96 | 1.60 | 0.76 |
| 3.95 | 0.73 | 1.16 | 0.87 | 0.82 | 1.46 | 1.44 |
| 4.05 | 0.70 | 1.24 | 0.92 | 0.74 | 1.30 | 0.91 |
| 4.15 | 0.68 | 1.30 | 0.94 | 0.66 | 1.09 | 1.38 |
| 4.25 | 0.68 | 1.33 | 0.96 | 0.65 | 1.06 | 1.31 |
| 4.35 | 0.70 | 1.36 | 1.05 | 0.65 | 0.91 | 0.89 |
| 4.45 | 0.75 | 1.34 | 1.08 | 0.67 | 0.89 | 0.94 |
| 4.55 | 0.77 | 1.32 | 1.09 | 0.70 | 0.83 | 1.00 |
| 4.65 | 0.83 | 1.25 | 1.15 | 0.72 | 0.79 | 0.98 |
| 4.75 | 0.89 | 1.18 | 1.20 | 0.78 | 0.70 | 0.67 |
| 4.85 | 0.95 | 1.11 | 1.21 | 0.82 | 0.72 | 0.82 |
| 4.95 | 1.02 | 1.03 | 1.22 | 0.89 | 0.74 | 0.59 |
| 5.05 | 1.07 | 0.96 | 1.23 | 0.95 | 0.72 | 1.01 |
| 5.15 | 1.13 | 0.91 | 1.19 | 0.99 | 0.78 | 0.57 |
| 5.25 | 1.15 | 0.87 | 1.10 | 1.07 | 0.82 | 0.54 |
| 5.35 | 1.19 | 0.83 | 1.09 | 1.11 | 0.80 | 0.81 |
| 5.45 | 1.19 | 0.82 | 1.03 | 1.15 | 0.88 | 0.59 |
| 5.55 | 1.18 | 0.81 | 1.00 | 1.19 | 0.90 | 0.41 |
| 5.65 | 1.16 | 0.81 | 0.94 | 1.19 | 0.99 | 0.68 |
| 5.75 | 1.16 | 0.82 | 0.92 | 1.21 | 0.99 | 0.57 |
| 5.85 | 1.11 | 0.85 | 0.89 | 1.21 | 1.03 | 0.57 |
| 5.95 | 1.08 | 0.88 | 0.89 | 1.18 | 1.05 | 0.78 |

At 2180 K:

| r (Å) | O–O | O–Co | O–Pb | Co–Co | Co–Pb | Pb–Pb |
| --- | --- | --- | --- | --- | --- | --- |
| 1.15 | 0.24 | 0 | 0 | 0 | 0 | 0 |
| 1.25 | 0.41 | 0 | 0 | 0 | 0 | 0 |
| 1.35 | 0.17 | 0 | 0 | 0 | 0 | 0 |
| 1.45 | 0.11 | 0 | 0 | 0 | 0 | 0 |
| 1.55 | 0.05 | 0.22 | 0 | 0 | 0 | 0 |
| 1.65 | 0.03 | 1.56 | 0 | 0 | 0 | 0 |
| 1.75 | 0.01 | 3.85 | 0 | 0 | 0 | 0 |
| 1.85 | 0.01 | 4.61 | 0.02 | 0 | 0 | 0 |
| 1.95 | 0.01 | 3.86 | 0.31 | 0 | 0 | 0 |
| 2.05 | 0.04 | 2.64 | 0.91 | 0 | 0 | 0 |
| 2.15 | 0.09 | 1.69 | 1.73 | 0.02 | 0 | 0 |
| 2.25 | 0.25 | 1.09 | 2.01 | 0.08 | 0 | 0 |
| 2.35 | 0.52 | 0.72 | 1.93 | 0.21 | 0 | 0 |
| 2.45 | 0.83 | 0.56 | 1.67 | 0.38 | 0 | 0 |
| 2.55 | 1.16 | 0.44 | 1.52 | 0.67 | 0.07 | 0 |
| 2.65 | 1.49 | 0.40 | 1.35 | 0.96 | 0.15 | 0 |
| 2.75 | 1.66 | 0.40 | 1.04 | 1.28 | 0.27 | 0.08 |
| 2.85 | 1.74 | 0.42 | 0.96 | 1.52 | 0.46 | 0 |
| 2.95 | 1.75 | 0.48 | 0.93 | 1.74 | 0.63 | 0 |
| 3.05 | 1.69 | 0.51 | 0.85 | 1.83 | 0.95 | 0.14 |
| 3.15 | 1.58 | 0.56 | 0.85 | 1.87 | 1.27 | 0.32 |
| 3.25 | 1.46 | 0.64 | 0.83 | 1.95 | 1.46 | 0.49 |
| 3.35 | 1.33 | 0.68 | 0.77 | 1.81 | 1.54 | 0.87 |
| 3.45 | 1.25 | 0.77 | 0.80 | 1.71 | 1.72 | 0.93 |
| 3.55 | 1.10 | 0.83 | 0.74 | 1.55 | 1.64 | 1.24 |
| 3.65 | 1.03 | 0.92 | 0.73 | 1.34 | 1.67 | 0.83 |
| 3.75 | 0.91 | 0.99 | 0.79 | 1.10 | 1.53 | 1.38 |
| 3.85 | 0.85 | 1.06 | 0.81 | 0.97 | 1.54 | 1.32 |
| 3.95 | 0.77 | 1.14 | 0.89 | 0.80 | 1.44 | 1.04 |
| 4.05 | 0.72 | 1.17 | 0.88 | 0.75 | 1.29 | 1.19 |
| 4.15 | 0.72 | 1.25 | 0.95 | 0.68 | 1.16 | 1.47 |
| 4.25 | 0.73 | 1.31 | 0.95 | 0.68 | 1.04 | 1.44 |
| 4.35 | 0.72 | 1.32 | 0.99 | 0.68 | 0.96 | 1.27 |
| 4.45 | 0.76 | 1.33 | 1.09 | 0.68 | 0.84 | 0.95 |
| 4.55 | 0.79 | 1.29 | 1.10 | 0.73 | 0.78 | 0.98 |
| 4.65 | 0.85 | 1.24 | 1.14 | 0.73 | 0.79 | 1.26 |
| 4.75 | 0.88 | 1.18 | 1.14 | 0.79 | 0.80 | 1.15 |
| 4.85 | 0.93 | 1.13 | 1.23 | 0.82 | 0.76 | 0.41 |
| 4.95 | 0.99 | 1.05 | 1.17 | 0.88 | 0.76 | 1.09 |
| 5.05 | 1.03 | 1.00 | 1.16 | 0.97 | 0.77 | 0.74 |
| 5.15 | 1.08 | 0.94 | 1.11 | 1.00 | 0.75 | 0.91 |
| 5.25 | 1.12 | 0.90 | 1.13 | 1.03 | 0.80 | 0.85 |
| 5.35 | 1.14 | 0.86 | 1.08 | 1.07 | 0.87 | 0.70 |
| 5.45 | 1.15 | 0.84 | 1.02 | 1.13 | 0.90 | 0.81 |
| 5.55 | 1.16 | 0.83 | 0.98 | 1.15 | 0.91 | 0.74 |
| 5.65 | 1.15 | 0.84 | 0.97 | 1.16 | 1.04 | 0.94 |
| 5.75 | 1.13 | 0.85 | 0.91 | 1.16 | 1.05 | 0.75 |
| 5.85 | 1.11 | 0.86 | 0.91 | 1.16 | 1.04 | 0.80 |
| 5.95 | 1.09 | 0.88 | 0.90 | 1.15 | 1.09 | 0.83 |

At 2460 K:

| r (Å) | O–O | O–Co | O–Pb | Co–Co | Co–Pb | Pb–Pb |
| --- | --- | --- | --- | --- | --- | --- |
| 1.05 | 0.01 | 0 | 0 | 0 | 0 | 0 |
| 1.15 | 0.33 | 0 | 0 | 0 | 0 | 0 |
| 1.25 | 0.50 | 0 | 0 | 0 | 0 | 0 |
| 1.35 | 0.24 | 0 | 0 | 0 | 0 | 0 |
| 1.45 | 0.11 | 0.01 | 0 | 0 | 0 | 0 |
| 1.55 | 0.08 | 0.28 | 0 | 0 | 0 | 0 |
| 1.65 | 0.03 | 1.73 | 0 | 0 | 0 | 0 |
| 1.75 | 0.02 | 3.74 | 0 | 0 | 0 | 0 |
| 1.85 | 0.01 | 4.35 | 0.06 | 0 | 0 | 0 |
| 1.95 | 0.02 | 3.72 | 0.38 | 0 | 0 | 0 |
| 2.05 | 0.05 | 2.62 | 1.21 | 0 | 0 | 0 |
| 2.15 | 0.13 | 1.72 | 1.66 | 0.04 | 0 | 0 |
| 2.25 | 0.29 | 1.15 | 1.87 | 0.12 | 0 | 0 |
| 2.35 | 0.51 | 0.82 | 1.85 | 0.25 | 0.01 | 0 |
| 2.45 | 0.84 | 0.58 | 1.66 | 0.52 | 0.01 | 0 |
| 2.55 | 1.12 | 0.50 | 1.42 | 0.81 | 0.07 | 0 |
| 2.65 | 1.41 | 0.47 | 1.16 | 1.11 | 0.15 | 0 |
| 2.75 | 1.58 | 0.45 | 1.02 | 1.33 | 0.24 | 0.09 |
| 2.85 | 1.70 | 0.48 | 0.99 | 1.52 | 0.50 | 0.08 |
| 2.95 | 1.67 | 0.49 | 0.94 | 1.75 | 0.77 | 0.08 |
| 3.05 | 1.61 | 0.54 | 0.86 | 1.85 | 1.00 | 0.43 |
| 3.15 | 1.53 | 0.58 | 0.83 | 1.86 | 1.23 | 0.34 |
| 3.25 | 1.46 | 0.64 | 0.79 | 1.85 | 1.42 | 0.76 |
| 3.35 | 1.34 | 0.71 | 0.85 | 1.79 | 1.59 | 1.37 |
| 3.45 | 1.25 | 0.75 | 0.79 | 1.65 | 1.53 | 1.52 |
| 3.55 | 1.14 | 0.83 | 0.80 | 1.49 | 1.58 | 1.27 |
| 3.65 | 1.05 | 0.91 | 0.78 | 1.32 | 1.56 | 1.20 |
| 3.75 | 0.94 | 0.99 | 0.83 | 1.17 | 1.53 | 1.47 |
| 3.85 | 0.87 | 1.05 | 0.79 | 0.99 | 1.36 | 1.26 |
| 3.95 | 0.82 | 1.11 | 0.82 | 0.88 | 1.27 | 1.54 |
| 4.05 | 0.77 | 1.18 | 0.85 | 0.81 | 1.22 | 1.60 |
| 4.15 | 0.75 | 1.23 | 0.89 | 0.76 | 1.12 | 1.55 |
| 4.25 | 0.75 | 1.28 | 0.97 | 0.74 | 1.09 | 1.52 |
| 4.35 | 0.77 | 1.28 | 1.05 | 0.72 | 0.90 | 1.10 |
| 4.45 | 0.79 | 1.29 | 1.06 | 0.74 | 0.90 | 0.98 |
| 4.55 | 0.80 | 1.27 | 1.07 | 0.75 | 0.86 | 1.29 |
| 4.65 | 0.84 | 1.23 | 1.13 | 0.77 | 0.82 | 0.80 |
| 4.75 | 0.88 | 1.19 | 1.17 | 0.81 | 0.77 | 1.18 |
| 4.85 | 0.92 | 1.12 | 1.17 | 0.86 | 0.79 | 0.97 |
| 4.95 | 0.97 | 1.05 | 1.16 | 0.88 | 0.77 | 1.07 |
| 5.05 | 1.02 | 1.02 | 1.17 | 0.96 | 0.78 | 0.97 |
| 5.15 | 1.05 | 0.98 | 1.14 | 0.99 | 0.84 | 0.81 |
| 5.25 | 1.10 | 0.93 | 1.11 | 1.04 | 0.78 | 0.82 |
| 5.35 | 1.12 | 0.90 | 1.08 | 1.09 | 0.80 | 0.70 |
| 5.45 | 1.14 | 0.86 | 1.00 | 1.12 | 0.91 | 0.65 |
| 5.55 | 1.12 | 0.85 | 1.00 | 1.14 | 0.89 | 0.76 |
| 5.65 | 1.11 | 0.86 | 0.96 | 1.17 | 1.00 | 0.59 |
| 5.75 | 1.12 | 0.86 | 0.92 | 1.14 | 1.05 | 0.89 |
| 5.85 | 1.12 | 0.87 | 0.94 | 1.16 | 1.04 | 0.84 |
| 5.95 | 1.08 | 0.89 | 0.92 | 1.14 | 1.06 | 0.91 |

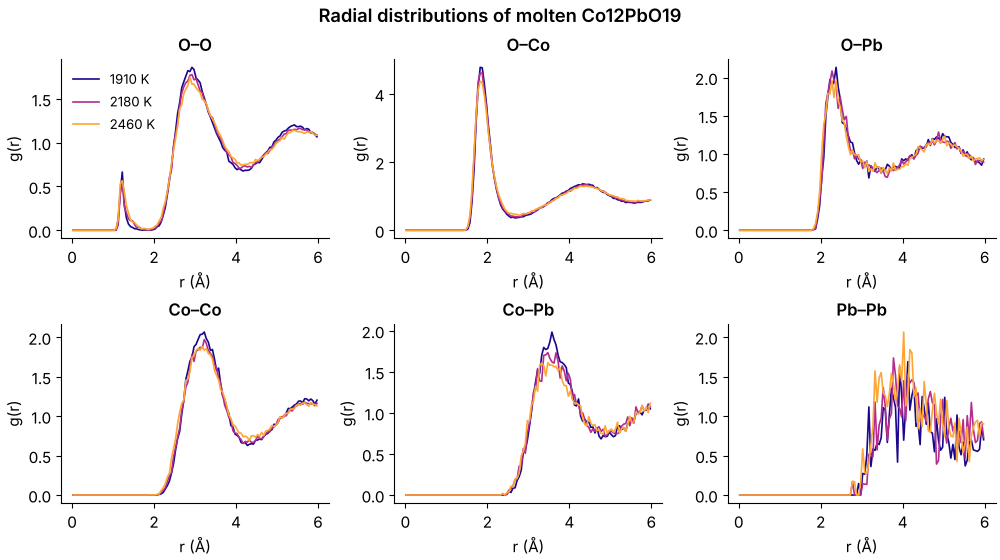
The radial distribution of each pair of elements in molten Co12PbO19, at 1910, 2180 and 2460 K.

The number of neighbours is the integral of 4πr²ρ g(r) out to the minimum after the first peak, on the finer steps. A peak under 0.8 doesn't count, and a pair is left out unless g(r), smoothed, then falls to under 1 and under 0.6 of the peak within the range gathered.

| T (K) | Pair | Peak (Å) | Height | Minimum (Å) | Of the second round the first | Of the first round the second |
| --- | --- | --- | --- | --- | --- | --- |
| 1910 | O–O | 2.93 | 1.9 | 4.25 | 13.08 | 13.08 |
| 2180 | O–O | 2.93 | 1.8 | 4.15 | 11.98 | 11.98 |
| 2460 | O–O | 2.88 | 1.7 | 4.20 | 12.03 | 12.03 |
| 1910 | O–Co | 1.83 | 4.8 | 2.70 | 2.85 | 4.52 |
| 2180 | O–Co | 1.83 | 4.6 | 2.75 | 2.82 | 4.46 |
| 2460 | O–Co | 1.83 | 4.4 | 2.80 | 2.83 | 4.48 |
| 1910 | O–Pb | 2.38 | 2.1 | 3.50 | 0.37 | 6.98 |
| 2180 | O–Pb | 2.27 | 2.1 | 3.65 | 0.39 | 7.48 |
| 2460 | O–Pb | 2.38 | 2.0 | 3.65 | 0.38 | 7.27 |
| 1910 | Co–Co | 3.23 | 2.1 | 4.35 | 9.47 | 9.47 |
| 2180 | Co–Co | 3.23 | 2.0 | 4.25 | 8.48 | 8.48 |
| 2460 | Co–Co | 3.18 | 1.9 | 4.35 | 8.88 | 8.88 |
| 1910 | Co–Pb | 3.58 | 2.0 | 4.85 | 1.03 | 12.30 |
| 2180 | Co–Pb | 3.48 | 1.7 | 4.90 | 0.99 | 11.84 |
| 2460 | Co–Pb | 3.48 | 1.6 | 4.80 | 0.89 | 10.71 |
| 1910 | Pb–Pb | 3.73 | 1.4 | 5.55 | 1.13 | 1.13 |

The same integral, out to about a covalent bond's length, shows bonds between elements that were given negative nominal charges, which those charges don't allow for. The crystal's are counted for as many atoms. All runs began from one melt, so any beyond the crystal's may have formed while that was made.

| T (K) | Pair | Within (Å) | Bonds in the box |
| --- | --- | --- | --- |
| crystal at rest | O–O | 1.70 | 0.0 |
| 1910 | O–O | 1.70 | 6.7 |
| 2180 | O–O | 1.70 | 7.5 |
| 2460 | O–O | 1.70 | 9.3 |

### Diffusion

The mean squared displacement of O, in Å²:

| Time (ps) | 1910 K | 2180 K | 2460 K |
| --- | --- | --- | --- |
| 0.1 | 0.69 | 0.84 | 1.03 |
| 0.2 | 1.23 | 1.53 | 1.96 |
| 0.3 | 1.67 | 2.14 | 2.83 |
| 0.4 | 2.07 | 2.71 | 3.66 |
| 0.7 | 3.17 | 4.35 | 6.08 |
| 1.2 | 4.89 | 6.97 | 9.94 |
| 1.9 | 7.26 | 10.69 | 15.08 |
| 3.1 | 11.28 | 17.07 | 23.75 |
| 5.0 | 17.57 | 27.26 | 37.27 |
| 7.5 | 25.67 | 40.80 | 54.82 |
| 10.0 | 33.83 | 54.75 | 71.99 |
| 12.5 | 42.25 | 69.29 | 88.72 |
| 15.0 | 49.68 | 84.44 | 105.53 |
| 17.5 | 57.65 | 99.37 | 123.23 |
| 20.0 | 66.38 | 116.96 | 141.61 |

The mean squared displacement of Co, in Å²:

| Time (ps) | 1910 K | 2180 K | 2460 K |
| --- | --- | --- | --- |
| 0.1 | 0.41 | 0.48 | 0.57 |
| 0.2 | 0.80 | 1.01 | 1.27 |
| 0.3 | 1.11 | 1.47 | 1.91 |
| 0.4 | 1.39 | 1.91 | 2.52 |
| 0.7 | 2.16 | 3.17 | 4.32 |
| 1.2 | 3.39 | 5.22 | 7.28 |
| 1.9 | 5.16 | 8.22 | 11.38 |
| 3.1 | 8.14 | 13.47 | 18.48 |
| 5.0 | 12.92 | 21.81 | 29.35 |
| 7.5 | 19.52 | 32.97 | 42.93 |
| 10.0 | 26.37 | 44.25 | 55.88 |
| 12.5 | 32.90 | 56.21 | 67.68 |
| 15.0 | 39.78 | 67.47 | 79.25 |
| 17.5 | 46.88 | 78.59 | 92.58 |
| 20.0 | 55.11 | 88.55 | 105.34 |

The mean squared displacement of Pb, in Å²:

| Time (ps) | 1910 K | 2180 K | 2460 K |
| --- | --- | --- | --- |
| 0.1 | 0.19 | 0.23 | 0.26 |
| 0.2 | 0.60 | 0.73 | 0.84 |
| 0.3 | 1.04 | 1.30 | 1.53 |
| 0.4 | 1.43 | 1.84 | 2.22 |
| 0.7 | 2.33 | 3.24 | 4.20 |
| 1.2 | 3.59 | 5.32 | 7.43 |
| 1.9 | 5.29 | 8.16 | 11.76 |
| 3.1 | 8.15 | 12.77 | 19.40 |
| 5.0 | 12.57 | 19.76 | 29.87 |
| 7.5 | 17.92 | 29.23 | 42.08 |
| 10.0 | 22.99 | 40.87 | 50.66 |
| 12.5 | 26.76 | 54.24 | 57.61 |
| 15.0 | 31.72 | 71.20 | 65.29 |
| 17.5 | 38.00 | 86.46 | 72.42 |
| 20.0 | 46.26 | 102.49 | 74.92 |

D is a sixth of the slope between a tenth and four tenths of the run, with an error from resampling the atoms. The table has it in 10⁻⁵ cm²/s, which is a tenth of an Å²/ps.

| Element | 1910 K | 2180 K | 2460 K |
| --- | --- | --- | --- |
| O | 5.39 ± 0.27 | 9.90 ± 0.52 | 11.51 ± 0.48 |
| Co | 4.64 ± 0.28 | 7.49 ± 0.46 | 8.35 ± 0.48 |
| Pb | 3.57 ± 0.50 | 9.36 ± 2.20 | 5.01 ± 1.29 |

No ionic conductivity is given for a run that isn't fluid, or in which 3% of the anions or more are bonded to one another.

### Viscosity

The viscosity is V/kT times the integral of a shear stress's correlation with itself. Five independent shear stresses were followed, each in two halves of the run, and the error is the standard error of those ten. The table has the integral in mPa s against its upper limit.

| Limit (ps) | 1910 K | 2180 K | 2460 K |
| --- | --- | --- | --- |
| 0.2 | 2.23 ± 0.11 | 1.84 ± 0.10 | 1.41 ± 0.09 |
| 0.4 | 2.56 ± 0.13 | 2.19 ± 0.17 | 1.52 ± 0.18 |
| 0.6 | 2.82 ± 0.16 | 2.38 ± 0.23 | 1.57 ± 0.20 |
| 0.8 | 2.95 ± 0.24 | 2.45 ± 0.26 | 1.59 ± 0.20 |
| 1.0 | 2.92 ± 0.26 | 2.29 ± 0.32 | 1.70 ± 0.24 |
| 1.2 | 2.95 ± 0.29 | 2.07 ± 0.40 | 1.74 ± 0.25 |
| 1.4 | 2.99 ± 0.28 | 2.02 ± 0.43 | 1.72 ± 0.26 |
| 1.6 | 3.01 ± 0.28 | 1.99 ± 0.43 | 1.69 ± 0.27 |
| 1.8 | 2.97 ± 0.31 | 1.87 ± 0.43 | 1.74 ± 0.28 |
| 2.0 | 2.85 ± 0.31 | 1.84 ± 0.44 | 1.93 ± 0.30 |
| 2.2 | 2.65 ± 0.31 | 1.82 ± 0.44 | 2.00 ± 0.38 |
| 2.4 | 2.58 ± 0.37 | 1.78 ± 0.45 | 2.02 ± 0.45 |
| 2.6 | 2.56 ± 0.45 | 1.72 ± 0.45 | 2.00 ± 0.50 |
| 2.8 | 2.59 ± 0.45 | 1.71 ± 0.46 | 1.94 ± 0.52 |
| 3.0 | 2.70 ± 0.47 | 1.67 ± 0.43 | 1.98 ± 0.54 |
| 3.2 | 2.74 ± 0.50 | 1.60 ± 0.45 | 1.92 ± 0.54 |
| 3.4 | 2.88 ± 0.55 | 1.69 ± 0.47 | 1.90 ± 0.58 |
| 3.6 | 2.93 ± 0.60 | 1.77 ± 0.51 | 1.96 ± 0.59 |
| 3.8 | 3.08 ± 0.63 | 1.83 ± 0.51 | 1.97 ± 0.60 |
| 4.0 | 3.11 ± 0.67 | 1.96 ± 0.53 | 2.05 ± 0.62 |

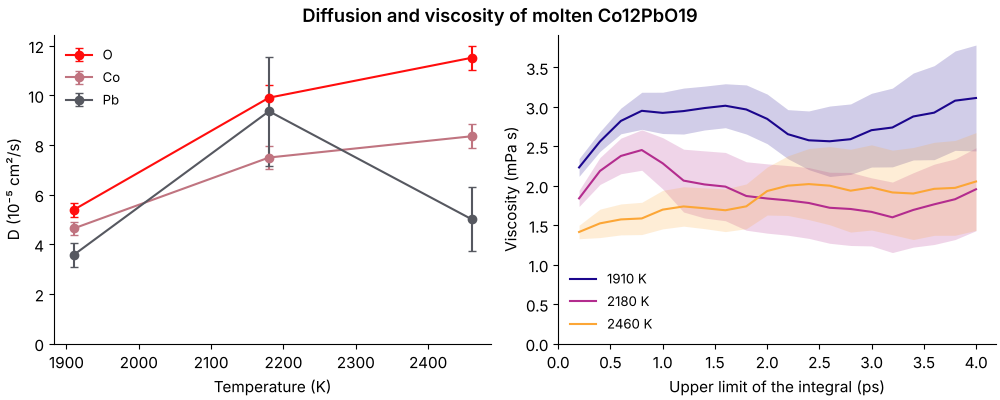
Each element's diffusion coefficient in molten Co12PbO19 against temperature (left), and the Green–Kubo integral of its shear stress with its standard error (right). Its noise grows with the limit, so a viscosity is read from the first stretch that rises by under 15%, if there is one, and leaves out any later drift.

Noise grows with the limit, so the value taken is the mean over the first stretch, from 0.6, 1, 1.4 or 2 ps to twice that, in which the integral rises by under 15%. Half that stretch's change is added to its error in quadrature. Failing such a stretch the last is used, and gives only a lower limit if the rise is larger than the error. At 1910 K it is 2.91 ± 0.25 mPa s, from 0.6 to 1.2 ps. At 2180 K it is 2.30 ± 0.34 mPa s, from 0.6 to 1.2 ps. At 2460 K it is 1.65 ± 0.24 mPa s, from 0.6 to 1.2 ps.

## Ion migration in Co12PbO19, polymorph S2

Barriers to a vacancy's hops by the climbing-image nudged elastic band, in a learned interatomic potential that is given the cell's charge. It asks whether any ion moves easily enough to conduct. Only single vacancies are followed. Interstitials, the cost of making a vacancy, its trapping by dopants, grain boundaries and electronic conduction are left out, and the nuclei are classical. In the r²SCAN+rVV10 relaxation this structure had no gap, though another spin order or a hybrid functional may open one. In a true metal the charges are only nominal, and a real vacancy would be screened. No run with vacancies was made. No barrier was checked in DFT.

### The cell

The hops below are between the numbered atoms of the cell as the potential relaxed it.

Relaxed again in the learned potential, the cell has 32 atoms, with a = 5.649, b = 5.649 and c = 11.092 Å, α = 90.0°, β = 90.0° and γ = 120.0°. Its volume is 9.577 Å³ per atom, 0.7% more than in r²SCAN+rVV10. This is the smallest cell with its shortest edges, and all directions below refer to it.

(This table is printed above, under “Molecular dynamics of Co12PbO19, polymorph S2”.)

For Pb, 1 distinct hop of 5.65 Å was tried. No band converged in three tries of up to 400 steps, so there is no barrier to give.

With no vacancies put in, no diffusion of Pb through the framework was resolved in 40 ps at up to 1675 K.

### Hops of an O vacancy

Taking out one O ion leaves a cell of charge +2, by the nominal charges, and that was given to the potential. The box was 3×3×1 cells, with 288 sites and a width of 11.1 Å. All energies are differences at one charge. In P3m1 the cell's 19 O sites are of 9 kinds, with 143 distinct hops of up to 6.5 Å. The shortest, and any others needed to join the sites, were calculated, 27 in all. A longer hop, or a way through another element's sites, can be easier, so the barriers below are upper bounds in that respect.

For each hop both ends were relaxed, and a band of seven images between them was relaxed with its highest image climbing to the saddle, until no nudged force was over 0.03 eV/Å. Each band follows, with the moving ion's fractional coordinates. Energies are measured from the lowest point of all the bands, which is the vacancy's lowest form and can lie between two sites. A band can settle on a ridge or fail to converge, so those that failed, and those within 0.25 eV of the highest crossing, were tried twice more from other starts. The lowest is kept.

Hop 1 takes the ion from the site of atom 18 in cell [0 0 0] to that of atom 17. At the highest image its neighbours are Co at 1.74, Co at 1.85, O at 2.36, Pb at 2.39, O at 2.44, O at 2.49 Å. The tries that converged had saddles at 1.472, 1.467 and 1.470 eV.

| Path (Å) | x | y | z | Energy (eV) |
| --- | --- | --- | --- | --- |
| 0.00 | 0.804 | 0.619 | 0.975 | 0.000 |
| 0.46 | 0.766 | 0.610 | 0.977 | 0.089 |
| 0.93 | 0.693 | 0.569 | 0.978 | 0.592 |
| 1.40 | 0.610 | 0.501 | 0.978 | 1.235 |
| 1.88 | 0.529 | 0.418 | 0.979 | 1.467 |
| 2.27 | 0.477 | 0.364 | 0.979 | 1.209 |
| 2.67 | 0.427 | 0.299 | 0.979 | 0.568 |
| 3.07 | 0.390 | 0.236 | 0.978 | 0.095 |
| 3.48 | 0.381 | 0.196 | 0.976 | 0.010 |

Hop 2 takes the ion from the site of atom 10 in cell [0 0 0] to that of atom 3. At the highest image its neighbours are Co at 1.71, Co at 1.71, O at 2.36, O at 2.36, Co at 2.52, O at 2.60 Å. The tries that converged had saddles at 2.890, 2.890 and 2.890 eV.

| Path (Å) | x | y | z | Energy (eV) |
| --- | --- | --- | --- | --- |
| 0.00 | 0.332 | 0.667 | 0.616 | 0.240 |
| 0.71 | 0.336 | 0.665 | 0.614 | 0.747 |
| 1.43 | 0.339 | 0.661 | 0.623 | 1.183 |
| 2.13 | 0.384 | 0.616 | 0.648 | 2.048 |
| 2.83 | 0.441 | 0.560 | 0.681 | 2.890 |
| 3.60 | 0.482 | 0.518 | 0.735 | 1.688 |
| 4.38 | 0.492 | 0.508 | 0.781 | 0.650 |
| 5.17 | 0.494 | 0.506 | 0.781 | 0.830 |
| 5.95 | 0.497 | 0.504 | 0.781 | 0.850 |

Hop 3 takes the ion from the site of atom 9 in cell [−1 −1 0] to that of atom 8. At the highest image its neighbours are Co at 1.71, Co at 1.75, O at 2.34, O at 2.39, Co at 2.56, O at 2.57 Å.

| Path (Å) | x | y | z | Energy (eV) |
| --- | --- | --- | --- | --- |
| 0.00 | -0.141 | -0.293 | 0.602 | 0.947 |
| 0.43 | -0.129 | -0.285 | 0.601 | 1.004 |
| 0.85 | -0.098 | -0.268 | 0.599 | 1.315 |
| 1.27 | -0.032 | -0.238 | 0.590 | 2.222 |
| 1.69 | 0.042 | -0.182 | 0.587 | 3.397 |
| 2.10 | 0.114 | -0.115 | 0.587 | 3.866 |
| 2.77 | 0.217 | 0.004 | 0.589 | 2.662 |
| 3.44 | 0.272 | 0.106 | 0.600 | 1.176 |
| 4.12 | 0.291 | 0.140 | 0.602 | 0.950 |

Hop 4 takes the ion from the site of atom 13 in cell [0 −1 0] to that of atom 11. At the highest image its neighbours are Co at 1.72, Co at 1.73, O at 2.38, O at 2.43, O at 2.51, O at 2.58 Å.

| Path (Å) | x | y | z | Energy (eV) |
| --- | --- | --- | --- | --- |
| 0.00 | 0.152 | -0.138 | 0.383 | 1.262 |
| 0.60 | 0.155 | -0.131 | 0.382 | 1.309 |
| 1.20 | 0.172 | -0.093 | 0.384 | 1.694 |
| 1.80 | 0.203 | 0.004 | 0.392 | 3.403 |
| 2.38 | 0.213 | 0.106 | 0.393 | 4.473 |
| 2.98 | 0.203 | 0.200 | 0.392 | 3.359 |
| 3.57 | 0.172 | 0.266 | 0.384 | 1.685 |
| 4.17 | 0.155 | 0.286 | 0.382 | 1.307 |
| 4.76 | 0.152 | 0.290 | 0.383 | 1.264 |

Hop 5 takes the ion from the site of atom 7 in cell [0 0 0] to that of atom 4. At the highest image its neighbours are Co at 1.74, Co at 1.74, Co at 2.14, Co at 2.34, O at 2.35, O at 2.35 Å. The tries that converged had saddles at 2.829, 2.826 and 2.829 eV.

| Path (Å) | x | y | z | Energy (eV) |
| --- | --- | --- | --- | --- |
| 0.00 | 0.664 | 0.328 | 0.369 | 0.144 |
| 0.48 | 0.663 | 0.326 | 0.370 | 0.466 |
| 0.97 | 0.660 | 0.320 | 0.363 | 0.968 |
| 1.45 | 0.647 | 0.295 | 0.345 | 1.356 |
| 1.93 | 0.625 | 0.251 | 0.315 | 2.291 |
| 2.42 | 0.600 | 0.200 | 0.281 | 2.826 |
| 3.44 | 0.537 | 0.075 | 0.219 | 1.442 |
| 4.46 | 0.514 | 0.027 | 0.191 | 1.125 |
| 5.47 | 0.516 | 0.032 | 0.192 | 1.230 |

Hop 6 takes the ion from the site of atom 8 in cell [0 0 0] to that of atom 6. At the highest image its neighbours are Co at 1.72, Co at 1.72, Co at 2.27, O at 2.28, O at 2.28, Co at 2.33 Å.

| Path (Å) | x | y | z | Energy (eV) |
| --- | --- | --- | --- | --- |
| 0.00 | 0.294 | 0.147 | 0.603 | 0.871 |
| 0.39 | 0.289 | 0.144 | 0.609 | 0.906 |
| 0.80 | 0.275 | 0.137 | 0.619 | 1.008 |
| 1.22 | 0.234 | 0.117 | 0.642 | 2.200 |
| 1.63 | 0.186 | 0.093 | 0.667 | 3.564 |
| 2.04 | 0.136 | 0.068 | 0.696 | 4.187 |
| 2.65 | 0.070 | 0.035 | 0.736 | 2.997 |
| 3.27 | 0.024 | 0.012 | 0.774 | 1.339 |
| 3.87 | 0.005 | 0.001 | 0.787 | 0.946 |

Hop 7 takes the ion from the site of atom 4 in cell [0 0 0] to that of atom 1. At the highest image its neighbours are Co at 1.67, Co at 1.69, O at 2.29, O at 2.34, O at 2.50, O at 2.65 Å. The tries that converged had saddles at 2.960, 2.960 and 2.960 eV.

| Path (Å) | x | y | z | Energy (eV) |
| --- | --- | --- | --- | --- |
| 0.00 | 0.517 | 0.029 | 0.188 | 0.148 |
| 0.58 | 0.514 | 0.041 | 0.187 | 0.203 |
| 1.15 | 0.493 | 0.076 | 0.184 | 0.769 |
| 1.71 | 0.457 | 0.136 | 0.175 | 2.147 |
| 2.27 | 0.446 | 0.223 | 0.171 | 2.960 |
| 2.85 | 0.458 | 0.326 | 0.175 | 2.090 |
| 3.43 | 0.496 | 0.424 | 0.184 | 0.695 |
| 4.01 | 0.515 | 0.477 | 0.187 | 0.186 |
| 4.60 | 0.517 | 0.489 | 0.188 | 0.154 |

Hop 8 takes the ion from the site of atom 16 in cell [0 0 0] to that of atom 11. At the highest image its neighbours are Co at 1.72, Co at 1.72, O at 2.37, O at 2.37, Co at 2.40, Co at 2.40 Å.

| Path (Å) | x | y | z | Energy (eV) |
| --- | --- | --- | --- | --- |
| 0.00 | 0.003 | 0.007 | 0.196 | 1.257 |
| 0.52 | 0.008 | 0.016 | 0.202 | 1.331 |
| 1.03 | 0.022 | 0.044 | 0.224 | 1.948 |
| 1.54 | 0.049 | 0.098 | 0.252 | 3.266 |
| 2.03 | 0.079 | 0.158 | 0.284 | 4.042 |
| 2.59 | 0.110 | 0.219 | 0.324 | 2.981 |
| 3.16 | 0.137 | 0.273 | 0.360 | 1.248 |
| 3.73 | 0.146 | 0.291 | 0.379 | 0.702 |
| 4.32 | 0.148 | 0.295 | 0.383 | 0.667 |

Hop 9 takes the ion from the site of atom 17 in cell [0 0 0] to that of atom 3. At the highest image its neighbours are Co at 1.86, Co at 2.01, Co at 2.22, O at 2.38, O at 2.56, Pb at 2.60 Å. The tries that converged had saddles at 1.226, 1.226 and 1.227 eV.

| Path (Å) | x | y | z | Energy (eV) |
| --- | --- | --- | --- | --- |
| 0.00 | 0.377 | 0.193 | 0.971 | 0.244 |
| 0.36 | 0.379 | 0.213 | 0.969 | 0.257 |
| 0.72 | 0.379 | 0.248 | 0.959 | 0.370 |
| 1.09 | 0.370 | 0.285 | 0.938 | 0.728 |
| 1.46 | 0.359 | 0.312 | 0.912 | 1.110 |
| 1.82 | 0.355 | 0.338 | 0.886 | 1.226 |
| 2.42 | 0.396 | 0.408 | 0.846 | 0.985 |
| 3.00 | 0.455 | 0.474 | 0.809 | 0.292 |
| 3.58 | 0.492 | 0.496 | 0.787 | 0.000 |

Hop 10 takes the ion from the site of atom 8 in cell [0 0 0] to that of atom 3. At the highest image its neighbours are Co at 1.84, Co at 1.98, Co at 2.01, Co at 2.38, O at 2.44, O at 2.55 Å. The tries that converged had saddles at 1.822, 1.820 and 1.820 eV.

| Path (Å) | x | y | z | Energy (eV) |
| --- | --- | --- | --- | --- |
| 0.00 | 0.297 | 0.153 | 0.605 | 0.241 |
| 0.47 | 0.316 | 0.166 | 0.620 | 0.390 |
| 0.97 | 0.368 | 0.201 | 0.652 | 1.110 |
| 1.47 | 0.421 | 0.245 | 0.685 | 1.550 |
| 1.96 | 0.473 | 0.318 | 0.711 | 1.820 |
| 2.36 | 0.502 | 0.383 | 0.726 | 1.584 |
| 2.77 | 0.512 | 0.436 | 0.743 | 1.208 |
| 3.17 | 0.507 | 0.469 | 0.760 | 0.986 |
| 3.57 | 0.503 | 0.489 | 0.771 | 0.946 |

Hop 11 takes the ion from the site of atom 15 in cell [0 0 0] to that of atom 3. At the highest image its neighbours are Co at 1.74, Co at 2.30, Co at 2.31, O at 2.36, O at 2.38, Pb at 2.59 Å. The tries that converged had saddles at 2.456, 2.483 and 2.456 eV.

| Path (Å) | x | y | z | Energy (eV) |
| --- | --- | --- | --- | --- |
| 0.00 | 0.012 | 0.507 | 0.789 | 0.246 |
| 0.60 | 0.066 | 0.524 | 0.801 | 0.574 |
| 1.21 | 0.173 | 0.551 | 0.809 | 1.839 |
| 1.83 | 0.281 | 0.561 | 0.816 | 2.456 |
| 2.19 | 0.341 | 0.559 | 0.813 | 2.218 |
| 2.56 | 0.395 | 0.549 | 0.808 | 1.621 |
| 2.94 | 0.444 | 0.532 | 0.803 | 0.849 |
| 3.32 | 0.483 | 0.513 | 0.794 | 0.299 |
| 3.69 | 0.496 | 0.506 | 0.788 | 0.243 |

Hop 12 takes the ion from the site of atom 17 in cell [0 0 −1] to that of atom 1. At the highest image its neighbours are Co at 1.81, Co at 2.12, Co at 2.13, O at 2.37, Pb at 2.41, O at 2.54 Å. The tries that converged had saddles at 1.094, 1.117 and 1.094 eV.

| Path (Å) | x | y | z | Energy (eV) |
| --- | --- | --- | --- | --- |
| 0.00 | 0.373 | 0.200 | -0.016 | 0.139 |
| 0.55 | 0.373 | 0.236 | -0.010 | 0.206 |
| 1.09 | 0.353 | 0.281 | 0.020 | 0.669 |
| 1.63 | 0.338 | 0.312 | 0.058 | 0.937 |
| 2.18 | 0.352 | 0.344 | 0.100 | 1.094 |
| 2.68 | 0.399 | 0.387 | 0.132 | 0.966 |
| 3.17 | 0.460 | 0.437 | 0.160 | 0.565 |
| 3.67 | 0.502 | 0.473 | 0.177 | 0.075 |
| 4.17 | 0.511 | 0.482 | 0.182 | 0.000 |

Hop 13 takes the ion from the site of atom 18 in cell [−1 −1 0] to that of atom 6. At the highest image its neighbours are Co at 1.78, Co at 2.08, O at 2.34, O at 2.35, Co at 2.46, Co at 2.48 Å. The tries that converged had saddles at 2.163, 2.162 and 2.162 eV.

| Path (Å) | x | y | z | Energy (eV) |
| --- | --- | --- | --- | --- |
| 0.00 | -0.189 | -0.370 | 0.977 | 0.868 |
| 0.64 | -0.177 | -0.361 | 0.973 | 0.772 |
| 1.29 | -0.148 | -0.302 | 0.931 | 1.615 |
| 1.93 | -0.114 | -0.233 | 0.886 | 2.162 |
| 2.33 | -0.093 | -0.188 | 0.858 | 1.901 |
| 2.74 | -0.066 | -0.132 | 0.835 | 1.305 |
| 3.13 | -0.036 | -0.072 | 0.817 | 0.608 |
| 3.53 | -0.011 | -0.021 | 0.802 | 0.091 |
| 3.92 | -0.001 | -0.001 | 0.794 | 0.002 |

Hop 14 takes the ion from the site of atom 11 in cell [0 0 0] to that of atom 1. At the highest image its neighbours are Co at 1.79, Co at 1.95, Co at 2.27, O at 2.44, O at 2.48, Co at 2.53 Å. The tries that converged had saddles at 2.764, 2.764 and 2.764 eV.

| Path (Å) | x | y | z | Energy (eV) |
| --- | --- | --- | --- | --- |
| 0.00 | 0.153 | 0.296 | 0.380 | 0.139 |
| 0.55 | 0.166 | 0.311 | 0.369 | 0.241 |
| 1.10 | 0.216 | 0.375 | 0.334 | 1.183 |
| 1.63 | 0.281 | 0.438 | 0.303 | 2.224 |
| 2.15 | 0.361 | 0.487 | 0.277 | 2.764 |
| 2.70 | 0.437 | 0.505 | 0.246 | 2.403 |
| 3.25 | 0.488 | 0.494 | 0.210 | 1.582 |
| 3.80 | 0.509 | 0.489 | 0.192 | 1.308 |
| 4.36 | 0.512 | 0.488 | 0.189 | 1.265 |

Hop 15 takes the ion from the site of atom 6 in cell [0 0 0] to that of atom 3. At the highest image its neighbours are Co at 1.77, Co at 2.06, Co at 2.15, O at 2.27, Co at 2.48, O at 2.53 Å. The tries that converged had saddles at 2.698, 2.698 and 2.699 eV.

| Path (Å) | x | y | z | Energy (eV) |
| --- | --- | --- | --- | --- |
| 0.00 | -0.005 | 0.000 | 0.793 | 0.240 |
| 0.55 | 0.015 | 0.017 | 0.795 | 0.332 |
| 1.09 | 0.095 | 0.073 | 0.805 | 1.209 |
| 1.63 | 0.187 | 0.148 | 0.815 | 2.231 |
| 2.18 | 0.270 | 0.241 | 0.827 | 2.698 |
| 2.70 | 0.341 | 0.327 | 0.822 | 2.414 |
| 3.22 | 0.412 | 0.412 | 0.809 | 1.634 |
| 3.74 | 0.471 | 0.481 | 0.791 | 0.814 |
| 4.25 | 0.492 | 0.500 | 0.786 | 0.852 |

Hop 16 takes the ion from the site of atom 16 in cell [0 0 0] to that of atom 1. At the highest image its neighbours are Co at 1.78, Co at 2.14, Co at 2.31, O at 2.37, O at 2.54, Co at 2.58 Å. The tries that converged had saddles at 2.448, 2.449 and 2.448 eV.

| Path (Å) | x | y | z | Energy (eV) |
| --- | --- | --- | --- | --- |
| 0.00 | 0.005 | 0.002 | 0.187 | 0.150 |
| 0.53 | 0.013 | 0.016 | 0.185 | 0.181 |
| 1.05 | 0.068 | 0.092 | 0.173 | 0.800 |
| 1.57 | 0.145 | 0.178 | 0.157 | 1.847 |
| 2.10 | 0.237 | 0.249 | 0.144 | 2.448 |
| 2.66 | 0.332 | 0.331 | 0.153 | 2.069 |
| 3.22 | 0.425 | 0.407 | 0.171 | 1.360 |
| 3.80 | 0.497 | 0.469 | 0.186 | 0.747 |
| 4.38 | 0.508 | 0.480 | 0.188 | 0.681 |

Hop 17 takes the ion from the site of atom 12 in cell [−1 0 0] to that of atom 11. At the highest image its neighbours are Co at 1.81, Co at 1.95, Co at 1.97, Co at 2.46, O at 2.47, O at 2.51 Å. The tries that converged had saddles at 2.817, 2.817 and 2.848 eV.

| Path (Å) | x | y | z | Energy (eV) |
| --- | --- | --- | --- | --- |
| 0.00 | -0.147 | 0.151 | 0.600 | 1.258 |
| 0.55 | -0.140 | 0.158 | 0.596 | 1.280 |
| 1.10 | -0.083 | 0.225 | 0.570 | 1.918 |
| 1.64 | -0.026 | 0.291 | 0.538 | 2.427 |
| 2.17 | -0.002 | 0.318 | 0.497 | 2.817 |
| 2.74 | 0.023 | 0.318 | 0.452 | 2.321 |
| 3.31 | 0.083 | 0.308 | 0.416 | 1.629 |
| 3.90 | 0.140 | 0.297 | 0.387 | 0.961 |
| 4.48 | 0.147 | 0.297 | 0.385 | 0.953 |

Hop 18 takes the ion from the site of atom 14 in cell [0 −1 0] to that of atom 7. At the highest image its neighbours are Co at 1.82, Co at 1.96, Co at 1.99, Co at 2.42, O at 2.48, Co at 2.51 Å. The tries that converged had saddles at 2.936, 2.938 and 2.934 eV.

| Path (Å) | x | y | z | Energy (eV) |
| --- | --- | --- | --- | --- |
| 0.00 | 0.702 | -0.147 | 0.383 | 1.233 |
| 0.48 | 0.697 | -0.116 | 0.392 | 1.403 |
| 0.95 | 0.680 | -0.054 | 0.409 | 2.071 |
| 1.42 | 0.659 | 0.009 | 0.421 | 2.604 |
| 1.88 | 0.629 | 0.063 | 0.417 | 2.934 |
| 2.38 | 0.606 | 0.126 | 0.403 | 2.512 |
| 2.88 | 0.624 | 0.212 | 0.389 | 1.992 |
| 3.36 | 0.655 | 0.297 | 0.377 | 1.380 |
| 3.85 | 0.665 | 0.331 | 0.372 | 1.252 |

Hop 19 takes the ion from the site of atom 10 in cell [0 0 0] to that of atom 8. At the highest image its neighbours are Co at 1.85, Co at 1.95, Co at 1.99, Co at 2.45, O at 2.50, O at 2.50 Å. The tries that converged had saddles at 2.586, 2.585 and 2.585 eV.

| Path (Å) | x | y | z | Energy (eV) |
| --- | --- | --- | --- | --- |
| 0.00 | 0.334 | 0.669 | 0.612 | 0.945 |
| 0.46 | 0.345 | 0.648 | 0.608 | 1.089 |
| 0.93 | 0.374 | 0.597 | 0.594 | 1.830 |
| 1.40 | 0.393 | 0.534 | 0.581 | 2.318 |
| 1.87 | 0.376 | 0.456 | 0.568 | 2.585 |
| 2.37 | 0.341 | 0.366 | 0.560 | 2.216 |
| 2.86 | 0.321 | 0.281 | 0.571 | 1.794 |
| 3.35 | 0.305 | 0.202 | 0.590 | 1.177 |
| 3.86 | 0.295 | 0.149 | 0.602 | 0.839 |

Hop 20 takes the ion from the site of atom 5 in cell [0 −1 0] to that of atom 3. At the highest image its neighbours are Co at 1.72, Co at 2.12, O at 2.15, Co at 2.32, Co at 2.34, O at 2.67 Å. The tries that converged had saddles at 2.330, 2.330 and 2.330 eV.

| Path (Å) | x | y | z | Energy (eV) |
| --- | --- | --- | --- | --- |
| 0.00 | 0.500 | -0.011 | 0.785 | 0.240 |
| 0.49 | 0.513 | 0.028 | 0.772 | 0.357 |
| 1.00 | 0.524 | 0.099 | 0.753 | 0.997 |
| 1.50 | 0.521 | 0.177 | 0.745 | 1.896 |
| 2.00 | 0.524 | 0.261 | 0.741 | 2.330 |
| 2.50 | 0.521 | 0.343 | 0.745 | 1.900 |
| 3.00 | 0.524 | 0.424 | 0.753 | 1.013 |
| 3.50 | 0.513 | 0.484 | 0.772 | 0.364 |
| 4.01 | 0.500 | 0.511 | 0.785 | 0.241 |

Hop 21 takes the ion from the site of atom 18 in cell [−1 −1 −1] to that of atom 16. At the highest image its neighbours are Co at 1.78, Co at 2.14, Co at 2.21, O at 2.39, O at 2.39, O at 2.82 Å. The tries that converged had saddles at 1.953, 1.953 and 1.953 eV.

| Path (Å) | x | y | z | Energy (eV) |
| --- | --- | --- | --- | --- |
| 0.00 | -0.183 | -0.371 | -0.022 | 0.671 |
| 0.47 | -0.171 | -0.346 | -0.004 | 0.870 |
| 0.94 | -0.148 | -0.304 | 0.029 | 1.461 |
| 1.40 | -0.121 | -0.257 | 0.064 | 1.783 |
| 1.87 | -0.100 | -0.199 | 0.094 | 1.953 |
| 2.32 | -0.070 | -0.137 | 0.119 | 1.723 |
| 2.77 | -0.040 | -0.077 | 0.146 | 1.008 |
| 3.22 | -0.010 | -0.019 | 0.174 | 0.144 |
| 3.69 | 0.001 | 0.003 | 0.187 | 0.001 |

Hop 22 takes the ion from the site of atom 2 in cell [−1 0 0] to that of atom 1. At the highest image its neighbours are Co at 2.08, Co at 2.11, O at 2.35, O at 2.35, Pb at 2.54, O at 2.86 Å. The tries that converged had saddles at 3.054, 3.053 and 3.059 eV.

| Path (Å) | x | y | z | Energy (eV) |
| --- | --- | --- | --- | --- |
| 0.00 | -0.027 | 0.485 | 0.188 | 0.138 |
| 0.47 | 0.001 | 0.481 | 0.187 | 0.286 |
| 0.96 | 0.076 | 0.474 | 0.186 | 1.502 |
| 1.45 | 0.156 | 0.467 | 0.187 | 2.792 |
| 1.95 | 0.231 | 0.453 | 0.191 | 3.053 |
| 2.42 | 0.315 | 0.467 | 0.187 | 2.759 |
| 2.90 | 0.400 | 0.474 | 0.186 | 1.466 |
| 3.39 | 0.482 | 0.481 | 0.187 | 0.273 |
| 3.88 | 0.512 | 0.485 | 0.188 | 0.138 |

Hop 23 takes the ion from the site of atom 8 in cell [0 0 0] to that of atom 7. At the highest image its neighbours are Co at 1.76, Co at 2.20, Co at 2.26, O at 2.40, O at 2.40, O at 2.86 Å. The tries that converged had saddles at 3.027, 3.027 and 3.027 eV.

| Path (Å) | x | y | z | Energy (eV) |
| --- | --- | --- | --- | --- |
| 0.00 | 0.293 | 0.147 | 0.601 | 1.227 |
| 0.71 | 0.285 | 0.143 | 0.601 | 1.183 |
| 1.43 | 0.299 | 0.150 | 0.602 | 0.781 |
| 2.14 | 0.318 | 0.159 | 0.575 | 1.370 |
| 2.85 | 0.389 | 0.194 | 0.524 | 2.572 |
| 3.56 | 0.472 | 0.236 | 0.477 | 3.027 |
| 4.24 | 0.561 | 0.280 | 0.438 | 2.410 |
| 4.93 | 0.635 | 0.317 | 0.396 | 1.210 |
| 5.61 | 0.664 | 0.331 | 0.376 | 0.948 |

Hop 25 takes the ion from the site of atom 14 in cell [0 0 0] to that of atom 11. At the highest image its neighbours are Co at 1.72, Co at 2.10, Co at 2.11, O at 2.25, O at 2.34, Co at 2.70 Å.

| Path (Å) | x | y | z | Energy (eV) |
| --- | --- | --- | --- | --- |
| 0.00 | 0.698 | 0.845 | 0.382 | 1.258 |
| 0.54 | 0.681 | 0.820 | 0.384 | 1.364 |
| 1.07 | 0.623 | 0.731 | 0.390 | 2.487 |
| 1.60 | 0.545 | 0.636 | 0.386 | 3.845 |
| 2.12 | 0.460 | 0.542 | 0.382 | 4.374 |
| 2.67 | 0.363 | 0.455 | 0.387 | 3.830 |
| 3.22 | 0.264 | 0.374 | 0.390 | 2.400 |
| 3.77 | 0.175 | 0.316 | 0.384 | 1.334 |
| 4.31 | 0.155 | 0.302 | 0.383 | 1.263 |

Hop 26 takes the ion from the site of atom 9 in cell [0 0 0] to that of atom 8. At the highest image its neighbours are Co at 1.70, Co at 2.18, Co at 2.19, O at 2.22, O at 2.44, Co at 2.55 Å.

| Path (Å) | x | y | z | Energy (eV) |
| --- | --- | --- | --- | --- |
| 0.00 | 0.852 | 0.705 | 0.601 | 0.946 |
| 0.56 | 0.813 | 0.681 | 0.598 | 1.155 |
| 1.11 | 0.721 | 0.629 | 0.587 | 2.309 |
| 1.65 | 0.626 | 0.550 | 0.589 | 3.604 |
| 2.18 | 0.534 | 0.464 | 0.592 | 4.124 |
| 2.74 | 0.442 | 0.367 | 0.588 | 3.539 |
| 3.29 | 0.363 | 0.269 | 0.588 | 2.185 |
| 3.83 | 0.314 | 0.181 | 0.599 | 1.112 |
| 4.36 | 0.295 | 0.147 | 0.601 | 0.946 |

Hop 27 takes the ion from the site of atom 19 in cell [0 1 0] to that of atom 18. At the highest image its neighbours are Co at 1.69, Pb at 2.11, O at 2.58, O at 2.71, O at 2.73, O at 2.86 Å. The tries that converged had saddles at 1.922, 1.922 and 1.879 eV.

| Path (Å) | x | y | z | Energy (eV) |
| --- | --- | --- | --- | --- |
| 0.00 | 0.782 | 1.167 | 0.979 | 0.000 |
| 0.51 | 0.756 | 1.118 | 0.979 | 0.154 |
| 1.02 | 0.722 | 1.028 | 0.983 | 0.917 |
| 1.54 | 0.698 | 0.933 | 0.981 | 1.697 |
| 2.07 | 0.683 | 0.843 | 0.973 | 1.879 |
| 2.59 | 0.697 | 0.768 | 0.980 | 1.729 |
| 3.10 | 0.720 | 0.697 | 0.982 | 0.981 |
| 3.62 | 0.753 | 0.639 | 0.979 | 0.180 |
| 4.13 | 0.782 | 0.615 | 0.979 | 0.001 |

A hop's forward barrier is its saddle less its start, and its backward one the saddle less its end. The last column is the furthest that any other atom ends from where it began, which is large when the hop rearranges its surroundings.

| Hop | Length (Å) | Start (eV) | Saddle (eV) | End (eV) | Forward (eV) | Back (eV) | Steps | Others move (Å) |
| --- | --- | --- | --- | --- | --- | --- | --- | --- |
| 1 | 2.48 | 0.000 | 1.467 | 0.010 | 1.466 | 1.457 | 101 | 0.48 |
| 2 | 2.49 | 0.240 | 2.890 | 0.850 | 2.651 | 2.040 | 194 | 0.21 |
| 3 | 2.51 | 0.947 | 3.866 | 0.950 | 2.918 | 2.916 | 118 | 0.24 |
| 4 | 2.51 | 1.262 | 4.473 | 1.264 | 3.210 | 3.208 | 97 | 0.07 |
| 5 | 2.53 | 0.144 | 2.826 | 1.230 | 2.682 | 1.595 | 154 | 0.56 |
| 6 | 2.54 | 0.871 | 4.187 | 0.946 | 3.317 | 3.241 | 77 | 0.21 |
| 7 | 2.56 | 0.148 | 2.960 | 0.154 | 2.812 | 2.806 | 67 | 0.54 |
| 8 | 2.57 | 1.257 | 4.042 | 0.667 | 2.785 | 3.375 | 84 | 0.10 |
| 9 | 2.64 | 0.244 | 1.226 | 0.000 | 0.982 | 1.226 | 87 | 0.42 |
| 10 | 2.69 | 0.241 | 1.820 | 0.946 | 1.579 | 0.875 | 65 | 0.21 |
| 11 | 2.74 | 0.246 | 2.456 | 0.243 | 2.210 | 2.213 | 82 | 0.25 |
| 12 | 2.74 | 0.139 | 1.094 | 0.000 | 0.955 | 1.094 | 87 | 0.73 |
| 13 | 2.77 | 0.868 | 2.162 | 0.002 | 1.294 | 2.160 | 87 | 0.36 |
| 14 | 2.81 | 0.139 | 2.764 | 1.265 | 2.625 | 1.499 | 66 | 0.67 |
| 15 | 2.83 | 0.240 | 2.698 | 0.852 | 2.458 | 1.847 | 137 | 0.20 |
| 16 | 2.83 | 0.150 | 2.448 | 0.681 | 2.298 | 1.767 | 76 | 0.64 |
| 17 | 2.83 | 1.258 | 2.817 | 0.953 | 1.559 | 1.864 | 165 | 0.22 |
| 18 | 2.83 | 1.233 | 2.934 | 1.252 | 1.702 | 1.683 | 79 | 0.17 |
| 19 | 2.83 | 0.945 | 2.585 | 0.839 | 1.640 | 1.746 | 87 | 0.24 |
| 20 | 2.91 | 0.240 | 2.330 | 0.241 | 2.090 | 2.089 | 74 | 0.20 |
| 21 | 2.99 | 0.671 | 1.953 | 0.001 | 1.282 | 1.952 | 71 | 0.30 |
| 22 | 3.08 | 0.138 | 3.053 | 0.138 | 2.915 | 2.915 | 81 | 0.20 |
| 23 | 3.13 | 1.227 | 3.027 | 0.948 | 1.800 | 2.079 | 129 | 0.30 |
| 24 | 3.14 | did not converge |  |  |  |  |  |  |
| 25 | 3.14 | 1.258 | 4.374 | 1.263 | 3.117 | 3.111 | 81 | 0.11 |
| 26 | 3.14 | 0.946 | 4.124 | 0.946 | 3.178 | 3.178 | 69 | 0.26 |
| 27 | 3.17 | 0.000 | 1.879 | 0.001 | 1.879 | 1.879 | 141 | 0.40 |

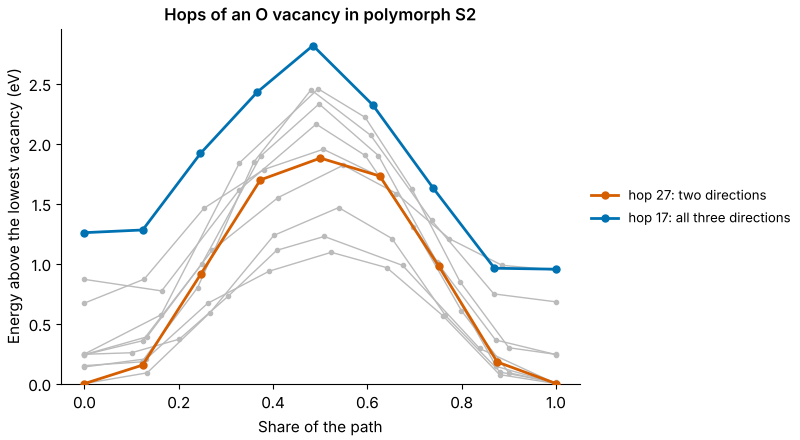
The energy along the ten lowest hops of an O vacancy in polymorph S2, and 1 more that opens a way across, with a point for each image of the band. The coloured ones are those that first open a way across the crystal.

The ends also give a vacancy's energy on each kind of site. Where the lowest and highest differ, the vacancy can relax in more than one way.

| Atoms | Lowest end (eV) | Highest end (eV) |
| --- | --- | --- |
| 17, 18 and 19 | 0.000 | 0.010 |
| 1, 2 and 4 | 0.138 | 0.154 |
| 3, 5 and 15 | 0.240 | 0.246 |
| 16 | 0.667 | 0.681 |
| 10 | 0.839 | 0.850 |
| 6 | 0.852 | 0.871 |
| 8, 9 and 12 | 0.945 | 0.953 |
| 7 | 1.227 | 1.233 |
| 11, 13 and 14 | 1.252 | 1.265 |

An easy hop may only rattle a vacancy between two sites. So the hops and their copies under the symmetry were added in order of their saddles, until they joined a site to its own image in another cell. That saddle, measured from the lowest vacancy, is the barrier to crossing the crystal.

| Crosses | Barrier (eV) | Set by hop |
| --- | --- | --- |
| within the (0 0 1) planes | 1.879 | 27 |
| in all three directions | 2.817 | 17 |

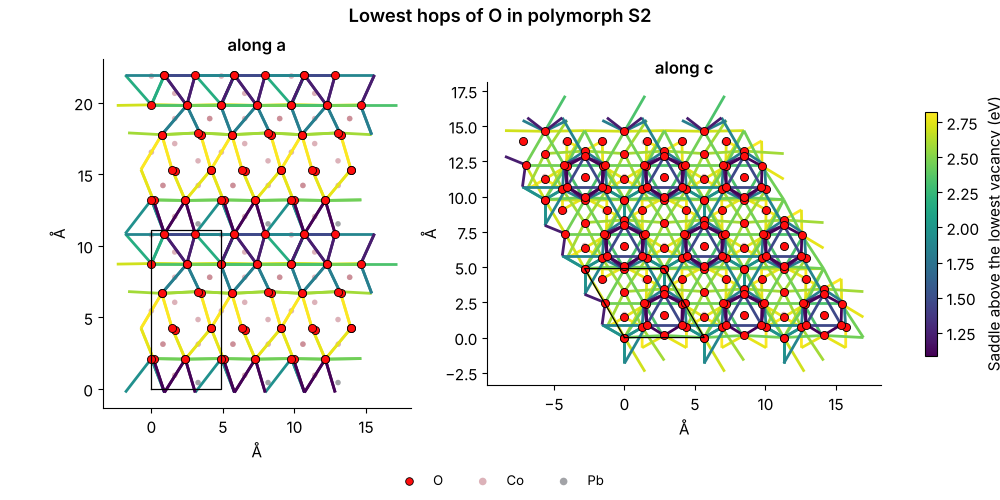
The O sites of polymorph S2 (outlined) and the hops between them whose saddles lie at most 2.82 eV above the lowest vacancy, drawn as straight lines and coloured by that height. They cross the crystal in all three directions. The black outline is the smallest cell (a, b, c = 5.65, 5.65, 11.09 Å; α, β, γ = 90°, 90°, 120°), whose axes needn't be the conventional cell's. Hops that overlap in projection may lie at different depths.

A vacancy's strain and charge reach its images, so the limiting hops were found again in 4×4×2 cells (1024 sites, 19.6 Å wide). The largest of the changes in a hop's forward barrier, its backward barrier and its saddle's height above the band's lowest point is taken as the error, or 0.01 eV if it's less.

| Hop | The band's energies in the larger box (eV) | Forward and back there (eV) | In the first box (eV) |
| --- | --- | --- | --- |
| 17 | 0.000, 0.115, 0.775, 1.196, 1.545, 1.125, 0.544, -0.197, -0.316 | 1.545, 1.861 | 1.559, 1.864 |
| 27 | 0.000, 0.163, 0.941, 1.727, 1.977, 1.716, 0.913, 0.138, 0.005 | 1.977, 1.972 | 1.879, 1.879 |

An O vacancy crosses the crystal within the (0 0 1) planes over 1.88 ± 0.10 eV and in all three directions over 2.82 ± 0.01 eV. The error is the change in the limiting hop's own barrier in a larger box,
  though a way in more directions may need an earlier row's hop too, and share its error. It leaves out any change in that hop's height above the lowest vacancy, and the potential's own error. Of the 27 bands, 1 did not converge and is left out, so an easier way may exist.

With no vacancies put in, no diffusion of O through the framework was resolved in 40 ps at up to 1675 K.

### Hops of a Co vacancy

Taking out one Co ion leaves a cell of charge -3, by the nominal charges, and that was given to the potential. The box was 3×3×1 cells, with 288 sites and a width of 11.1 Å. All energies are differences at one charge. In P3m1 the cell's 12 Co sites are of 8 kinds, with 70 distinct hops of up to 6.5 Å. The shortest, and any others needed to join the sites, were calculated, 21 in all. A longer hop, or a way through another element's sites, can be easier, so the barriers below are upper bounds in that respect.

For each hop both ends were relaxed, and a band of seven images between them was relaxed with its highest image climbing to the saddle, until no nudged force was over 0.03 eV/Å. Each band follows, with the moving ion's fractional coordinates. Energies are measured from the lowest point of all the bands, which is the vacancy's lowest form and can lie between two sites. A band can settle on a ridge or fail to converge, so those that failed, and those within 0.25 eV of the highest crossing, were tried twice more from other starts. The lowest is kept.

Hop 1 takes the ion from the site of atom 29 in cell [0 0 1] to that of atom 23. At the highest image its neighbours are O at 1.74, O at 1.74, O at 1.74, O at 2.81, O at 2.81, O at 2.81 Å.

| Path (Å) | x | y | z | Energy (eV) |
| --- | --- | --- | --- | --- |
| 0.00 | 0.667 | 0.334 | 1.082 | 1.578 |
| 0.44 | 0.666 | 0.331 | 1.077 | 1.632 |
| 0.87 | 0.667 | 0.333 | 1.050 | 2.625 |
| 1.31 | 0.667 | 0.333 | 1.021 | 3.134 |
| 1.75 | 0.667 | 0.333 | 0.984 | 3.615 |
| 2.24 | 0.666 | 0.333 | 0.942 | 2.974 |
| 2.73 | 0.670 | 0.335 | 0.903 | 2.012 |
| 3.22 | 0.667 | 0.334 | 0.882 | 1.262 |
| 3.71 | 0.667 | 0.333 | 0.876 | 1.103 |

Hop 2 takes the ion from the site of atom 29 in cell [0 0 0] to that of atom 24. At the highest image its neighbours are O at 1.75, O at 1.75, O at 1.84, O at 2.01, Co at 2.59, Co at 2.59 Å. The tries that converged had saddles at 3.170, 3.172 and 3.154 eV.

| Path (Å) | x | y | z | Energy (eV) |
| --- | --- | --- | --- | --- |
| 0.00 | 0.674 | 0.329 | 0.093 | 1.590 |
| 0.65 | 0.697 | 0.304 | 0.109 | 2.171 |
| 1.28 | 0.737 | 0.265 | 0.141 | 3.154 |
| 1.77 | 0.781 | 0.221 | 0.154 | 2.877 |
| 2.25 | 0.813 | 0.190 | 0.168 | 2.529 |
| 2.74 | 0.818 | 0.178 | 0.188 | 2.559 |
| 3.23 | 0.826 | 0.171 | 0.228 | 2.424 |
| 3.71 | 0.829 | 0.170 | 0.263 | 1.373 |
| 4.20 | 0.832 | 0.169 | 0.279 | 1.103 |

Hop 3 takes the ion from the site of atom 22 in cell [1 1 0] to that of atom 21. At the highest image its neighbours are O at 1.79, O at 1.80, O at 1.90, O at 1.90, Co at 2.97, O at 3.06 Å. The tries that converged had saddles at 2.458 and 2.967 eV.

| Path (Å) | x | y | z | Energy (eV) |
| --- | --- | --- | --- | --- |
| 0.00 | 1.324 | 1.160 | 0.279 | 1.589 |
| 1.91 | 1.144 | 0.849 | 0.235 | 2.458 |
| 3.85 | 1.123 | 0.834 | 0.237 | 2.457 |
| 5.78 | 1.101 | 0.818 | 0.240 | 2.457 |
| 7.68 | 1.080 | 0.802 | 0.242 | 2.457 |
| 9.54 | 0.772 | 0.624 | 0.287 | 1.576 |
| 11.41 | 0.800 | 0.645 | 0.283 | 1.567 |
| 13.33 | 0.820 | 0.658 | 0.281 | 1.592 |
| 15.26 | 0.840 | 0.675 | 0.279 | 1.583 |

Hop 4 takes the ion from the site of atom 25 in cell [0 0 0] to that of atom 20. At the highest image its neighbours are O at 1.68, O at 1.78, O at 1.95, O at 2.40, O at 2.47, Co at 2.76 Å.

| Path (Å) | x | y | z | Energy (eV) |
| --- | --- | --- | --- | --- |
| 0.00 | 0.160 | 0.339 | 0.705 | 1.798 |
| 0.60 | 0.158 | 0.361 | 0.702 | 2.023 |
| 1.19 | 0.143 | 0.425 | 0.697 | 3.162 |
| 1.78 | 0.106 | 0.490 | 0.678 | 3.965 |
| 2.34 | 0.073 | 0.549 | 0.665 | 3.857 |
| 2.89 | 0.114 | 0.648 | 0.681 | 3.903 |
| 3.44 | 0.147 | 0.739 | 0.698 | 2.865 |
| 3.97 | 0.158 | 0.803 | 0.702 | 1.952 |
| 4.50 | 0.160 | 0.821 | 0.705 | 1.799 |

Hop 5 takes the ion from the site of atom 25 in cell [0 1 0] to that of atom 20. At the highest image its neighbours are O at 1.75, O at 1.82, O at 1.83, O at 2.20, O at 2.53, O at 2.71 Å.

| Path (Å) | x | y | z | Energy (eV) |
| --- | --- | --- | --- | --- |
| 0.00 | 0.168 | 1.329 | 0.701 | 1.801 |
| 0.47 | 0.179 | 1.306 | 0.705 | 2.112 |
| 0.95 | 0.208 | 1.262 | 0.716 | 3.295 |
| 1.44 | 0.245 | 1.209 | 0.725 | 3.769 |
| 1.98 | 0.284 | 1.156 | 0.731 | 3.543 |
| 2.53 | 0.267 | 1.091 | 0.727 | 3.628 |
| 3.09 | 0.224 | 0.984 | 0.719 | 3.618 |
| 3.64 | 0.185 | 0.892 | 0.706 | 2.410 |
| 4.19 | 0.168 | 0.838 | 0.701 | 1.802 |

Hop 6 takes the ion from the site of atom 26 in cell [1 1 0] to that of atom 21. At the highest image its neighbours are O at 1.76, O at 1.76, O at 1.91, O at 2.39, O at 2.70, O at 2.71 Å.

| Path (Å) | x | y | z | Energy (eV) |
| --- | --- | --- | --- | --- |
| 0.00 | 1.000 | 0.999 | 0.489 | 1.588 |
| 0.64 | 0.974 | 0.948 | 0.474 | 2.182 |
| 1.29 | 0.921 | 0.843 | 0.451 | 3.781 |
| 1.94 | 0.867 | 0.733 | 0.424 | 3.843 |
| 2.60 | 0.862 | 0.724 | 0.426 | 3.769 |
| 3.27 | 0.847 | 0.695 | 0.377 | 3.949 |
| 3.94 | 0.842 | 0.684 | 0.321 | 2.915 |
| 4.63 | 0.838 | 0.675 | 0.287 | 1.599 |
| 5.32 | 0.836 | 0.672 | 0.284 | 1.603 |

Hop 8 takes the ion from the site of atom 26 in cell [0 1 0] to that of atom 20. At the highest image its neighbours are O at 1.76, O at 1.76, O at 1.92, O at 2.30, O at 2.53, Co at 2.69 Å.

| Path (Å) | x | y | z | Energy (eV) |
| --- | --- | --- | --- | --- |
| 0.00 | 0.001 | 1.000 | 0.493 | 1.798 |
| 0.51 | 0.017 | 0.983 | 0.501 | 2.075 |
| 1.04 | 0.057 | 0.943 | 0.520 | 3.584 |
| 1.58 | 0.103 | 0.897 | 0.541 | 4.067 |
| 2.11 | 0.137 | 0.863 | 0.562 | 3.866 |
| 2.63 | 0.144 | 0.856 | 0.605 | 3.953 |
| 3.17 | 0.150 | 0.850 | 0.650 | 3.118 |
| 3.72 | 0.159 | 0.841 | 0.685 | 1.833 |
| 4.28 | 0.165 | 0.835 | 0.701 | 1.601 |

Hop 9 takes the ion from the site of atom 31 in cell [0 −1 0] to that of atom 22. At the highest image its neighbours are O at 1.74, O at 1.84, O at 1.92, O at 2.24, Co at 2.39, O at 2.78 Å. The tries that converged had saddles at 2.787 and 2.787 eV.

| Path (Å) | x | y | z | Energy (eV) |
| --- | --- | --- | --- | --- |
| 0.00 | 0.329 | -0.327 | 0.435 | 1.584 |
| 0.79 | 0.330 | -0.326 | 0.433 | 1.566 |
| 1.58 | 0.330 | -0.320 | 0.369 | 2.211 |
| 2.37 | 0.324 | -0.308 | 0.304 | 2.035 |
| 3.16 | 0.351 | -0.243 | 0.313 | 2.293 |
| 3.95 | 0.406 | -0.101 | 0.330 | 2.673 |
| 4.75 | 0.398 | -0.001 | 0.327 | 2.787 |
| 5.56 | 0.333 | 0.079 | 0.302 | 1.806 |
| 6.38 | 0.327 | 0.159 | 0.284 | 0.421 |

Hop 10 takes the ion from the site of atom 27 in cell [−1 0 0] to that of atom 26. At the highest image its neighbours are O at 1.72, O at 1.83, O at 2.22, O at 2.24, Co at 2.50, O at 2.69 Å. The tries that converged had saddles at 3.263 and 3.263 eV.

| Path (Å) | x | y | z | Energy (eV) |
| --- | --- | --- | --- | --- |
| 0.00 | -0.328 | 0.328 | 0.548 | 1.601 |
| 0.53 | -0.313 | 0.312 | 0.537 | 1.761 |
| 1.07 | -0.275 | 0.271 | 0.514 | 2.706 |
| 1.60 | -0.231 | 0.225 | 0.491 | 3.263 |
| 2.20 | -0.184 | 0.183 | 0.476 | 3.141 |
| 2.79 | -0.135 | 0.134 | 0.479 | 3.127 |
| 3.37 | -0.079 | 0.078 | 0.490 | 2.525 |
| 3.96 | -0.027 | 0.026 | 0.493 | 0.902 |
| 4.56 | -0.002 | 0.002 | 0.493 | 0.431 |

Hop 11 takes the ion from the site of atom 31 in cell [0 −1 0] to that of atom 26. At the highest image its neighbours are O at 1.73, O at 1.88, O at 1.88, O at 2.14, Co at 2.40, Co at 2.90 Å. The tries that converged had saddles at 3.182, 3.182 and 3.182 eV.

| Path (Å) | x | y | z | Energy (eV) |
| --- | --- | --- | --- | --- |
| 0.00 | 0.329 | -0.329 | 0.437 | 1.600 |
| 0.51 | 0.313 | -0.313 | 0.445 | 1.738 |
| 1.02 | 0.275 | -0.274 | 0.467 | 2.603 |
| 1.55 | 0.230 | -0.230 | 0.490 | 3.178 |
| 2.08 | 0.187 | -0.187 | 0.505 | 3.132 |
| 2.62 | 0.146 | -0.145 | 0.505 | 3.182 |
| 3.26 | 0.085 | -0.084 | 0.492 | 2.637 |
| 3.91 | 0.027 | -0.026 | 0.490 | 0.881 |
| 4.55 | 0.002 | -0.002 | 0.491 | 0.421 |

Hop 12 takes the ion from the site of atom 28 in cell [0 −1 0] to that of atom 27. At the highest image its neighbours are O at 1.75, O at 1.79, O at 1.93, O at 2.23, Co at 2.39, O at 2.70 Å. The tries that converged had saddles at 3.000, 2.999 and 3.000 eV.

| Path (Å) | x | y | z | Energy (eV) |
| --- | --- | --- | --- | --- |
| 0.00 | 0.668 | -0.162 | 0.702 | 0.423 |
| 0.61 | 0.665 | -0.126 | 0.689 | 0.928 |
| 1.21 | 0.648 | -0.054 | 0.670 | 2.473 |
| 1.79 | 0.607 | 0.011 | 0.652 | 2.999 |
| 2.35 | 0.588 | 0.074 | 0.634 | 2.911 |
| 2.90 | 0.587 | 0.126 | 0.611 | 2.774 |
| 3.44 | 0.618 | 0.210 | 0.592 | 2.474 |
| 3.98 | 0.652 | 0.291 | 0.563 | 2.000 |
| 4.53 | 0.668 | 0.328 | 0.548 | 1.803 |

Hop 13 takes the ion from the site of atom 28 in cell [0 −1 0] to that of atom 23. At the highest image its neighbours are O at 1.71, O at 1.88, O at 1.99, O at 2.31, O at 2.45, Co at 2.48 Å.

| Path (Å) | x | y | z | Energy (eV) |
| --- | --- | --- | --- | --- |
| 0.00 | 0.659 | -0.170 | 0.705 | 1.578 |
| 0.61 | 0.660 | -0.141 | 0.719 | 2.012 |
| 1.21 | 0.672 | -0.072 | 0.748 | 3.251 |
| 1.82 | 0.721 | 0.035 | 0.768 | 3.889 |
| 2.41 | 0.755 | 0.128 | 0.795 | 3.538 |
| 3.01 | 0.747 | 0.190 | 0.815 | 3.413 |
| 3.60 | 0.703 | 0.254 | 0.829 | 3.101 |
| 4.20 | 0.665 | 0.300 | 0.853 | 2.216 |
| 4.80 | 0.654 | 0.324 | 0.861 | 1.802 |

Hop 14 takes the ion from the site of atom 27 in cell [0 0 0] to that of atom 24. At the highest image its neighbours are O at 1.74, O at 1.91, O at 1.91, O at 2.11, Co at 2.35, Co at 2.89 Å. The tries that converged had saddles at 3.273, 3.223 and 3.223 eV.

| Path (Å) | x | y | z | Energy (eV) |
| --- | --- | --- | --- | --- |
| 0.00 | 0.668 | 0.333 | 0.544 | 1.584 |
| 0.61 | 0.691 | 0.309 | 0.523 | 1.955 |
| 1.23 | 0.736 | 0.263 | 0.488 | 3.135 |
| 1.85 | 0.778 | 0.221 | 0.449 | 3.206 |
| 2.47 | 0.794 | 0.204 | 0.412 | 3.223 |
| 2.97 | 0.798 | 0.198 | 0.369 | 2.960 |
| 3.46 | 0.801 | 0.198 | 0.327 | 1.970 |
| 3.97 | 0.823 | 0.177 | 0.297 | 0.768 |
| 4.48 | 0.833 | 0.167 | 0.282 | 0.432 |

Hop 15 takes the ion from the site of atom 31 in cell [0 0 0] to that of atom 25. At the highest image its neighbours are O at 1.74, O at 1.83, O at 2.23, O at 2.23, Co at 2.47, O at 2.72 Å.

| Path (Å) | x | y | z | Energy (eV) |
| --- | --- | --- | --- | --- |
| 0.00 | 0.333 | 0.667 | 0.442 | 1.803 |
| 0.56 | 0.317 | 0.634 | 0.454 | 1.984 |
| 1.10 | 0.279 | 0.559 | 0.482 | 2.968 |
| 1.62 | 0.240 | 0.480 | 0.511 | 3.564 |
| 2.21 | 0.211 | 0.422 | 0.544 | 3.496 |
| 2.80 | 0.196 | 0.391 | 0.592 | 3.411 |
| 3.38 | 0.190 | 0.381 | 0.642 | 2.421 |
| 3.95 | 0.173 | 0.345 | 0.682 | 0.801 |
| 4.51 | 0.168 | 0.336 | 0.703 | 0.421 |

Hop 16 takes the ion from the site of atom 30 in cell [0 1 0] to that of atom 20. At the highest image its neighbours are O at 1.75, O at 1.83, O at 1.83, O at 2.55, O at 2.67, O at 2.67 Å. The tries that converged had saddles at 2.791, 2.791 and 2.792 eV.

| Path (Å) | x | y | z | Energy (eV) |
| --- | --- | --- | --- | --- |
| 0.00 | -0.001 | 1.001 | 0.954 | 1.798 |
| 0.70 | 0.017 | 0.983 | 0.941 | 2.109 |
| 1.41 | 0.071 | 0.930 | 0.914 | 2.791 |
| 3.04 | 0.166 | 0.834 | 0.855 | 1.621 |
| 4.65 | 0.161 | 0.849 | 0.850 | 1.459 |
| 6.28 | 0.170 | 0.851 | 0.842 | 1.459 |
| 7.90 | 0.182 | 0.839 | 0.706 | 0.451 |
| 9.50 | 0.175 | 0.836 | 0.694 | 0.000 |
| 11.12 | 0.165 | 0.836 | 0.702 | 0.002 |

Hop 17 takes the ion from the site of atom 30 in cell [1 0 0] to that of atom 23. At the highest image its neighbours are O at 1.71, O at 1.77, O at 1.92, Co at 2.47, O at 2.50, O at 2.73 Å. The tries that converged had saddles at 3.098, 3.097 and 3.097 eV.

| Path (Å) | x | y | z | Energy (eV) |
| --- | --- | --- | --- | --- |
| 0.00 | 0.998 | 0.001 | 0.972 | 1.577 |
| 1.15 | 1.045 | 0.107 | 0.942 | 2.499 |
| 2.32 | 1.122 | 0.299 | 0.903 | 2.481 |
| 3.50 | 0.953 | 0.249 | 0.886 | 3.097 |
| 4.10 | 0.848 | 0.219 | 0.867 | 2.556 |
| 4.71 | 0.772 | 0.259 | 0.868 | 2.043 |
| 5.32 | 0.713 | 0.305 | 0.871 | 1.056 |
| 5.92 | 0.677 | 0.328 | 0.867 | 0.181 |
| 6.52 | 0.664 | 0.336 | 0.865 | 0.002 |

Hop 18 takes the ion from the site of atom 31 in cell [0 −1 0] to that of atom 27. At the highest image its neighbours are O at 1.88, O at 1.88, O at 1.90, O at 2.53, O at 2.55, O at 2.55 Å. The tries that converged had saddles at 1.284, 1.284 and 1.284 eV.

| Path (Å) | x | y | z | Energy (eV) |
| --- | --- | --- | --- | --- |
| 0.00 | 0.337 | -0.325 | 0.438 | 0.423 |
| 0.51 | 0.381 | -0.237 | 0.454 | 0.952 |
| 1.00 | 0.428 | -0.144 | 0.468 | 1.284 |
| 1.45 | 0.470 | -0.059 | 0.481 | 1.057 |
| 1.89 | 0.508 | 0.015 | 0.493 | 0.934 |
| 2.34 | 0.548 | 0.096 | 0.505 | 1.163 |
| 2.77 | 0.588 | 0.177 | 0.519 | 1.213 |
| 3.19 | 0.628 | 0.257 | 0.532 | 0.778 |
| 3.61 | 0.663 | 0.325 | 0.544 | 0.421 |

Hop 19 takes the ion from the site of atom 30 in cell [1 0 −1] to that of atom 29. At the highest image its neighbours are O at 1.72, O at 1.83, O at 1.93, Co at 2.38, O at 2.48, O at 2.79 Å. The tries that converged had saddles at 3.092, 3.092 and 3.092 eV.

| Path (Å) | x | y | z | Energy (eV) |
| --- | --- | --- | --- | --- |
| 0.00 | 0.998 | 0.001 | -0.029 | 1.102 |
| 0.96 | 0.978 | -0.003 | -0.007 | 1.379 |
| 1.92 | 0.869 | -0.053 | 0.037 | 2.453 |
| 2.88 | 0.721 | -0.103 | 0.073 | 2.678 |
| 3.83 | 0.747 | 0.034 | 0.092 | 3.092 |
| 4.53 | 0.739 | 0.138 | 0.097 | 2.836 |
| 5.23 | 0.686 | 0.217 | 0.092 | 2.218 |
| 5.93 | 0.671 | 0.302 | 0.090 | 0.414 |
| 6.64 | 0.664 | 0.336 | 0.088 | 0.001 |

Hop 20 takes the ion from the site of atom 27 in cell [0 0 0] to that of atom 23. At the highest image its neighbours are O at 1.87, O at 1.87, O at 1.87, O at 2.51, O at 2.60, O at 2.60 Å. The tries that converged had saddles at 2.099, 2.099 and 2.099 eV.

| Path (Å) | x | y | z | Energy (eV) |
| --- | --- | --- | --- | --- |
| 0.00 | 0.666 | 0.333 | 0.547 | 1.578 |
| 0.68 | 0.666 | 0.333 | 0.602 | 2.099 |
| 1.19 | 0.666 | 0.333 | 0.646 | 1.734 |
| 1.70 | 0.666 | 0.333 | 0.683 | 0.786 |
| 2.21 | 0.666 | 0.333 | 0.710 | 0.994 |
| 2.72 | 0.666 | 0.333 | 0.749 | 1.666 |
| 3.22 | 0.666 | 0.333 | 0.793 | 1.739 |
| 3.71 | 0.666 | 0.333 | 0.835 | 0.998 |
| 4.21 | 0.665 | 0.332 | 0.862 | 0.432 |

Hop 21 takes the ion from the site of atom 30 in cell [1 1 −1] to that of atom 21. At the highest image its neighbours are O at 1.78, O at 1.78, O at 2.15, O at 2.16, Co at 2.51, O at 2.55 Å. The tries that converged had saddles at 2.954 and 2.954 eV.

| Path (Å) | x | y | z | Energy (eV) |
| --- | --- | --- | --- | --- |
| 0.00 | 1.002 | 1.005 | -0.005 | 1.589 |
| 0.98 | 1.009 | 1.009 | 0.002 | 1.607 |
| 1.95 | 0.991 | 0.996 | 0.015 | 1.657 |
| 2.93 | 0.867 | 0.924 | 0.053 | 2.693 |
| 3.93 | 0.725 | 0.824 | 0.099 | 2.724 |
| 4.92 | 0.727 | 0.782 | 0.157 | 2.954 |
| 5.71 | 0.780 | 0.735 | 0.203 | 2.364 |
| 6.50 | 0.819 | 0.694 | 0.254 | 1.099 |
| 7.30 | 0.835 | 0.669 | 0.283 | 0.002 |

A hop's forward barrier is its saddle less its start, and its backward one the saddle less its end. The last column is the furthest that any other atom ends from where it began, which is large when the hop rearranges its surroundings.

| Hop | Length (Å) | Start (eV) | Saddle (eV) | End (eV) | Forward (eV) | Back (eV) | Steps | Others move (Å) |
| --- | --- | --- | --- | --- | --- | --- | --- | --- |
| 1 | 2.48 | 1.578 | 3.615 | 1.103 | 2.038 | 2.513 | 150 | 0.21 |
| 2 | 2.73 | 1.590 | 3.154 | 1.103 | 1.564 | 2.051 | 94 | 0.28 |
| 3 | 2.80 | 1.589 | 2.458 | 1.583 | 0.869 | 0.875 | 356 | 0.37 |
| 4 | 2.82 | 1.798 | 3.965 | 1.799 | 2.167 | 2.166 | 299 | 0.28 |
| 5 | 2.83 | 1.801 | 3.769 | 1.802 | 1.968 | 1.967 | 126 | 0.36 |
| 6 | 2.83 | 1.588 | 3.949 | 1.603 | 2.361 | 2.346 | 140 | 0.29 |
| 7 | 2.85 | did not converge |  |  |  |  |  |  |
| 8 | 2.86 | 1.798 | 4.067 | 1.601 | 2.269 | 2.467 | 130 | 0.29 |
| 9 | 3.31 | 1.584 | 2.787 | 0.421 | 1.203 | 2.366 | 183 | 0.27 |
| 10 | 3.32 | 1.601 | 3.263 | 0.431 | 1.662 | 2.832 | 121 | 0.17 |
| 11 | 3.32 | 1.600 | 3.182 | 0.421 | 1.582 | 2.762 | 251 | 0.18 |
| 12 | 3.32 | 0.423 | 2.999 | 1.803 | 2.577 | 1.197 | 80 | 0.23 |
| 13 | 3.33 | 1.578 | 3.889 | 1.802 | 2.311 | 2.086 | 67 | 0.23 |
| 14 | 3.36 | 1.584 | 3.223 | 0.432 | 1.639 | 2.791 | 63 | 0.26 |
| 15 | 3.37 | 1.803 | 3.564 | 0.421 | 1.761 | 3.143 | 75 | 0.22 |
| 16 | 3.39 | 1.798 | 2.791 | 0.002 | 0.993 | 2.789 | 215 | 0.82 |
| 17 | 3.48 | 1.577 | 3.097 | 0.002 | 1.519 | 3.095 | 103 | 0.75 |
| 18 | 3.48 | 0.423 | 1.284 | 0.421 | 0.860 | 0.863 | 63 | 0.09 |
| 19 | 3.50 | 1.102 | 3.092 | 0.001 | 1.990 | 3.091 | 119 | 0.78 |
| 20 | 3.51 | 1.578 | 2.099 | 0.432 | 0.521 | 1.667 | 92 | 0.21 |
| 21 | 3.81 | 1.589 | 2.954 | 0.002 | 1.365 | 2.952 | 251 | 0.84 |

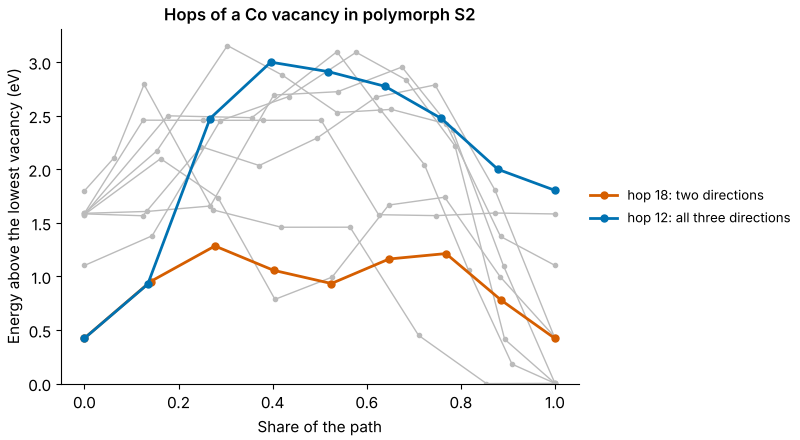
The energy along the ten lowest hops of a Co vacancy in polymorph S2, with a point for each image of the band. The coloured ones are those that first open a way across the crystal.

The ends also give a vacancy's energy on each kind of site. Where the lowest and highest differ, the vacancy can relax in more than one way.

| Atoms | Lowest end (eV) | Highest end (eV) |
| --- | --- | --- |
| 30 | 0.001 | 0.002 |
| 31 | 0.421 | 0.421 |
| 27 | 0.423 | 0.432 |
| 29 | 1.102 | 1.103 |
| 23 | 1.577 | 1.578 |
| 21, 22 and 24 | 1.583 | 1.590 |
| 26 | 1.600 | 1.603 |
| 20, 25 and 28 | 1.798 | 1.803 |

An easy hop may only rattle a vacancy between two sites. So the hops and their copies under the symmetry were added in order of their saddles, until they joined a site to its own image in another cell. That saddle, measured from the lowest vacancy, is the barrier to crossing the crystal.

| Crosses | Barrier (eV) | Set by hop |
| --- | --- | --- |
| within the (0 0 1) planes | 1.284 | 18 |
| in all three directions | 2.999 | 12 |

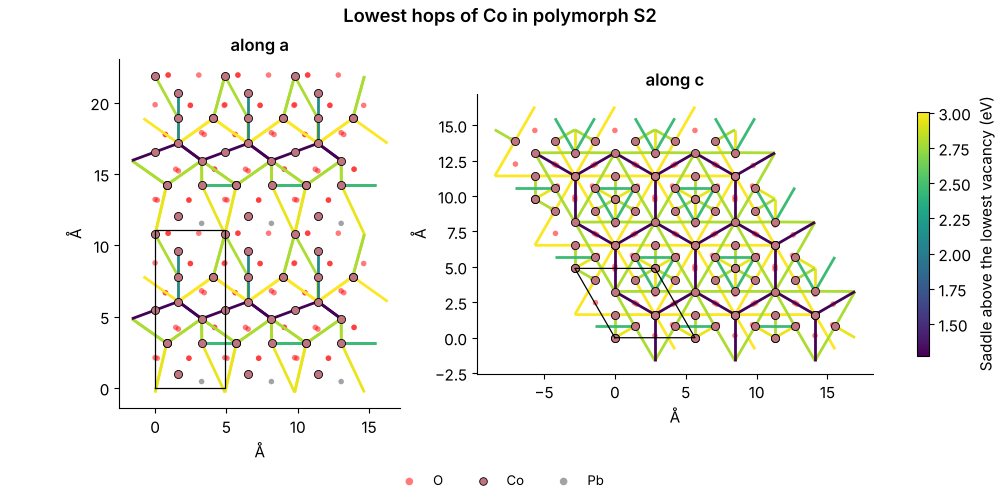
The Co sites of polymorph S2 (outlined) and the hops between them whose saddles lie at most 3.00 eV above the lowest vacancy, drawn as straight lines and coloured by that height. They cross the crystal in all three directions. The black outline is the smallest cell (a, b, c = 5.65, 5.65, 11.09 Å; α, β, γ = 90°, 90°, 120°), whose axes needn't be the conventional cell's. Hops that overlap in projection may lie at different depths.

A vacancy's strain and charge reach its images, so the limiting hops were found again in 4×4×2 cells (1024 sites, 19.6 Å wide). The largest of the changes in a hop's forward barrier, its backward barrier and its saddle's height above the band's lowest point is taken as the error, or 0.01 eV if it's less.

| Hop | The band's energies in the larger box (eV) | Forward and back there (eV) | In the first box (eV) |
| --- | --- | --- | --- |
| 12 | 0.000, 0.269, 1.889, 2.517, 2.433, 2.311, 1.988, 1.466, 1.278 | 2.517, 1.240 | 2.577, 1.197 |
| 18 | 0.000, 0.512, 0.880, 0.675, 0.530, 0.744, 0.837, 0.427, 0.029 | 0.880, 0.851 | 0.860, 0.863 |

In hop 12 the difference between the ends, or the band's dip below its start, changes by over 0.1 eV, so the vacancy relaxed differently in the larger box.

A Co vacancy crosses the crystal within the (0 0 1) planes over 1.28 ± 0.02 eV and in all three directions over 3.00 ± 0.06 eV. The error is the change in the limiting hop's own barrier in a larger box,
  though a way in more directions may need an earlier row's hop too, and share its error. It leaves out any change in that hop's height above the lowest vacancy, and the potential's own error. Of the 21 bands, 1 did not converge and is left out, so an easier way may exist.

With no vacancies put in, no diffusion of Co through the framework was resolved in 40 ps at up to 1675 K.

No run with vacancies was made.

Further known sources of error: a numerical error that none of the above covers.

## Field gradients and hyperfine fields at the nuclei of Co12PbO19, polymorph S2

A nucleus with a spin above 1/2 isn't spherical, so its energy depends on its direction in the gradient of the electric field at its site. That gradient is a traceless tensor, zero at a cubic site, and comes mostly from the atom's own p and d electrons close to the nucleus. It is therefore a sensitive mark of how a site is bonded. Its principal values are ordered so that |Vxx| ≤ |Vyy| ≤ |Vzz|, and it is described by Vzz and the asymmetry η = |Vxx − Vyy|/|Vzz|. The sign of Vzz means little where η is near 1.

VASP finds the tensor from the all-electron density that the PAW method rebuilds inside each atom. The structures are held as they were relaxed in r²SCAN+rVV10, and the dispersion term, which hardly touches the density, is left out here. Each run is made in r²SCAN and again in LAK, a meta-GGA of another design, and the difference is the error bar. Each functional has its own zero of total energy, so the two energies can't be compared. The bar shows how far a value hangs on the functional, and leaves out the error of the structure, vibrations and spin–orbit coupling. Like atoms' values are averaged. A gradient under 0.005×10²¹ V/m² gets no η or coupling, as all of it could be numerical noise. VASP freezes the atoms' inner shells, so their response is missing from its field gradients, and from their ±. In tests with a second program, our DFT code, freezing them usually left the gradients too small at Pb, often by more than such a ±. Any quadrupole coupling, splitting or resonance there would share that error.

The coupling C_Q = eQVzz/h sets the levels of H = h C_Q [3Iz² − I(I + 1) + η(Ix² − Iy²)]/(4I(2I − 1)), whose transitions in no magnetic field are the lines of quadrupole resonance. Nuclear constants, which are inputs: ¹⁷O, spin 5/2, Q = -25.6 mb; ⁵⁹Co, spin 7/2, Q = 420 mb. The usual NMR nuclei of Pb have no quadrupole moment, so their gradients split no NMR line.

In a magnet, the spin density at and around a nucleus gives it a field. The contact part has a share from the valence electrons and one from the core, which their exchange polarises. VASP estimates the core's share afterwards, and in PBE whatever the valence's functional. The field at an ion with a large moment also hangs strongly on how exchange is treated, so it is far less sure than the change between two meta-GGAs says. The core here is only what the PAW file freezes, so a semicore s shell that the file treats as valence counts in the valence share. The two shares have opposite signs at an ion with a large moment. The dipolar part, from the spin density round the nucleus, is a traceless tensor, of which the principal value of largest size is given. The orbital part is left out.

Polymorph S2 has the space group P3m1 and 32 atoms in its cell. Taken as metals: Co12PbO19, PbO2.

Spins in S2 are parallel (ferromagnetic), as relaxed, which need not be the lowest order, though one or more runs here ended with 10.4 μB in the cell, where the relaxation had 11.8; in Co3O4 are parallel (ferromagnetic), as relaxed, which need not be the lowest order. No phase here has a Hubbard U.

For reference, Co2O3, Co3O4 and PbO2 are relaxed in r²SCAN+rVV10 with no U and put through the same calculation. They made up the lowest mixture of competing phases at 0 K in the learned potential of the structure search. DFT may favour another mixture, so a sample that split could hold other phases, with other spectra.

### Co12PbO19, polymorph S2

Within 0.02 Å its space group is P3m1, and its cell of 32 atoms has these vectors in Å, which fix x, y and z: a₁ = (5.6336, 0.0000, 0.0000); a₂ = (-2.8168, 4.8788, 0.0000); a₃ = (0.0000, 0.0000, 11.0728). Each atom's number in VASP's tables for this cell (a supercell has its own), its site and its fractional coordinates are:

```
  1 O1    0.51584 0.48416 0.18770
  2 O1    0.96832 0.48416 0.18770
  3 O2    0.49581 0.50419 0.78647
  4 O1    0.51584 0.03168 0.18770
  5 O2    0.49581 0.99161 0.78647
  6 O3    0.00000 0.00000 0.78966
  7 O4    0.66667 0.33333 0.37280
  8 O5    0.29775 0.14887 0.60190
  9 O5    0.85113 0.70225 0.60190
 10 O6    0.33333 0.66667 0.61263
 11 O7    0.14926 0.29851 0.38333
 12 O5    0.85113 0.14887 0.60190
 13 O7    0.14926 0.85074 0.38333
 14 O7    0.70149 0.85074 0.38333
 15 O2    0.00839 0.50419 0.78647
 16 O8    0.00000 0.00000 0.19163
 17 O9    0.37276 0.18638 0.97888
 18 O9    0.81362 0.62724 0.97888
 19 O9    0.81362 0.18638 0.97888
 20 Co1   0.16677 0.83323 0.70420
 21 Co2   0.83499 0.66998 0.28189
 22 Co2   0.33002 0.16501 0.28189
 23 Co3   0.66667 0.33333 0.86539
 24 Co2   0.83499 0.16501 0.28189
 25 Co1   0.16677 0.33353 0.70420
 26 Co4   0.00000 0.00000 0.49240
 27 Co5   0.66667 0.33333 0.54498
 28 Co1   0.66647 0.83323 0.70420
 29 Co6   0.66667 0.33333 0.08428
 30 Co7   0.00000 0.00000 0.97211
 31 Co8   0.33333 0.66667 0.43815
 32 Pb1   0.33333 0.66667 0.03378
```

| Site | Atoms in the cell | Neighbours (within 1.2 times either atom's nearest, as they are or scaled by covalent radii, with no atom but hydrogen between; a cation among anions lists only those) |
| --- | --- | --- |
| O1 | 3 | 3 Co at 1.86–1.88 Å; 1 Pb at 2.46 Å |
| O2 | 3 | 3 Co at 1.85–1.88 Å |
| O3 | 1 | 4 Co at 1.88–2.02 Å |
| O4 | 1 | 4 Co at 1.91–1.93 Å |
| O5 | 3 | 4 Co at 1.89–1.92 Å |
| O6 | 1 | 4 Co at 1.92–1.93 Å |
| O7 | 3 | 4 Co at 1.89–1.91 Å |
| O8 | 1 | 3 Co at 1.90 Å |
| O9 | 3 | 3 Co at 1.82–1.91 Å; 2 Pb at 2.89 Å |
| Co1 | 3 | 6 O at 1.85–1.92 Å |
| Co2 | 3 | 6 O at 1.88–1.93 Å |
| Co3 | 1 | 6 O at 1.88–1.91 Å |
| Co4 | 1 | 6 O at 1.89 Å |
| Co5 | 1 | 4 O at 1.91 Å |
| Co6 | 1 | 6 O at 1.85–1.86 Å |
| Co7 | 1 | 4 O at 1.82–2.02 Å |
| Co8 | 1 | 4 O at 1.90–1.93 Å |
| Pb1 | 1 | 3 O at 2.46 Å; 6 O at 2.89 Å |

The main run is in r²SCAN, on a 9×9×4 mesh of k-points. Its settings, its last cycles and its gradients are:

```
ENCUT = 600
LASPH = True
EDIFF = 6.4e-06
ISMEAR = 0
SIGMA = 0.1
ISPIN = 2
METAGGA = R2SCAN
LEFG = True
LHYPERFINE = True
NGYROMAG = 1 1 1

       N       E                     dE             d eps       ncg     rms          rms(c)
DAV:  29    -0.384708426107E+03   -0.20951E-04   -0.91977E-05 45450   0.243E-01    0.203E-02
DAV:  30    -0.384708440161E+03   -0.14053E-04   -0.64049E-05 35910   0.128E-01    0.149E-02
DAV:  31    -0.384708444142E+03   -0.39813E-05   -0.14343E-05 24270   0.805E-02
   1 F= -.38470844E+03 E0= -.38467073E+03  d E =-.754348E-01  mag=    10.3565

Electric field gradients (V/A^2)
---------------------------------------------------------------------
 ion       V_xx      V_yy      V_zz      V_xy      V_xz      V_yz
---------------------------------------------------------------------
   1      -9.484     3.000     6.484    10.811    -1.037     0.598
   2      -9.484     3.000     6.484   -10.817     1.036     0.597
   3      10.614    21.665   -32.279     9.570    61.116   -35.286
   4       9.247   -15.731     6.484    -0.003    -0.000    -1.197
   5      27.192     5.087   -32.279    -0.001    -0.001    70.570
   6       7.604     7.600   -15.204    -0.003    -0.001    -0.000
   7      -3.968    -3.972     7.940    -0.004    -0.001    -0.000
   8      -2.193    -0.145     2.338    -1.779    -2.697    -1.557
   9       0.884    -3.221     2.338    -0.003    -0.000     3.113
  10      -5.315    -5.318    10.633    -0.004    -0.000    -0.001
  11      -7.402     3.857     3.545    -0.003    -0.001     0.254
  12      -2.193    -0.145     2.338     1.774     2.696    -1.557
  13       1.045    -4.590     3.545    -4.880     0.220    -0.128
  14       1.045    -4.590     3.545     4.874    -0.221    -0.127
  15      10.614    21.665   -32.279    -9.573   -61.116   -35.286
  16       9.099     9.096   -18.195    -0.003    -0.000    -0.001
  17      20.240   -44.809    24.568    56.331    -8.274    -4.777
  18     -77.330    52.762    24.568    -0.002    -0.000     9.553
  19      20.241   -44.810    24.569   -56.336     8.274    -4.778
  20     -17.808     6.489    11.318    21.042     2.156    -1.245
  21       2.074    -3.022     0.948     0.000     0.000    -8.164
  22      -1.748     0.800     0.948    -2.206     7.071     4.082
  23     -12.758   -12.763    25.521    -0.004    -0.000     0.000
  24      -1.749     0.799     0.950     2.206    -7.070     4.082
  25      18.643   -29.961    11.318    -0.003     0.000     2.490
  26       3.396     3.392    -6.788    -0.004     0.000     0.000
  27      -3.519    -3.522     7.041    -0.002     0.000     0.000
  28     -17.808     6.490    11.318   -21.048    -2.156    -1.245
  29     -15.509   -15.513    31.022    -0.004     0.000     0.000
  30       9.203     9.201   -18.404    -0.001     0.000     0.000
  31      -0.946    -0.948     1.894    -0.002    -0.000     0.000
  32      54.542    54.542  -109.084     0.001     0.000     0.000
```

For an error bar it is repeated in LAK, on a 9×9×4 mesh of k-points. Its settings, its last cycles and its gradients are:

```
ENCUT = 600
LASPH = True
EDIFF = 6.4e-06
ISMEAR = 0
SIGMA = 0.1
ISPIN = 2
METAGGA = LAK
LEFG = True
LHYPERFINE = True
NGYROMAG = 1 1 1

       N       E                     dE             d eps       ncg     rms          rms(c)
DAV:  26    -0.258180527627E+02   -0.22831E-04   -0.76709E-05 49080   0.213E-01    0.291E-02
DAV:  27    -0.258179775873E+02    0.75175E-04   -0.41381E-05 39140   0.159E-01    0.385E-02
DAV:  28    -0.258179777224E+02   -0.13516E-06   -0.18870E-05 25960   0.105E-01
   1 F= -.25817978E+02 E0= -.25779936E+02  d E =-.760843E-01  mag=    11.9767

Electric field gradients (V/A^2)
---------------------------------------------------------------------
 ion       V_xx      V_yy      V_zz      V_xy      V_xz      V_yz
---------------------------------------------------------------------
   1      -8.495     4.367     4.129    11.139    -3.215     1.856
   2      -8.496     4.367     4.129   -11.144     3.215     1.855
   3      13.932    23.869   -37.801     8.606    55.966   -32.313
   4      10.802   -14.931     4.129    -0.003     0.000    -3.713
   5      28.839     8.961   -37.801    -0.001    -0.001    64.624
   6       6.843     6.840   -13.683    -0.003    -0.001    -0.000
   7      -4.300    -4.304     8.604    -0.003    -0.000    -0.000
   8      -2.334    -1.277     3.611    -0.919    -2.086    -1.205
   9      -0.745    -2.866     3.611    -0.003     0.000     2.408
  10      -4.967    -4.970     9.937    -0.003    -0.000    -0.001
  11     -10.296     5.748     4.548    -0.003    -0.001    -0.630
  12      -2.334    -1.278     3.612     0.914     2.086    -1.205
  13       1.740    -6.287     4.548    -6.952    -0.545     0.314
  14       1.740    -6.287     4.548     6.946     0.545     0.315
  15      13.932    23.869   -37.801    -8.608   -55.967   -32.312
  16       7.887     7.884   -15.771    -0.002     0.000    -0.001
  17      19.304   -41.691    22.387    52.820    -8.811    -5.087
  18     -72.186    49.799    22.387    -0.002    -0.000    10.173
  19      19.305   -41.691    22.386   -52.824     8.810    -5.087
  20     -12.725     5.308     7.417    15.617     2.629    -1.518
  21       2.285    -2.331     0.046     0.000    -0.000    -7.121
  22      -1.177     1.131     0.046    -1.999     6.167     3.561
  23      -8.812    -8.815    17.627    -0.003    -0.000     0.000
  24      -1.178     1.130     0.048     1.999    -6.167     3.561
  25      14.331   -21.747     7.416    -0.003     0.000     3.036
  26       3.123     3.119    -6.242    -0.004     0.000     0.000
  27      -2.671    -2.674     5.344    -0.003     0.000     0.000
  28     -12.725     5.309     7.416   -15.623    -2.629    -1.518
  29     -11.194   -11.197    22.390    -0.002     0.000     0.000
  30      -1.936    -1.938     3.874    -0.001     0.000     0.000
  31      -0.185    -0.187     0.372    -0.002    -0.000     0.000
  32      61.610    61.610  -123.220     0.001     0.000     0.000
```

In r²SCAN, every nucleus was given a gyromagnetic ratio of 1 MHz/T, so a coupling in MHz, times half of the cell's moment of 10.357 μB, is a field in tesla.

```
Fermi contact (isotropic) hyperfine coupling parameter (MHz)
 -------------------------------------------------------------
  ion      A_pw      A_1PS     A_1AE     A_1c      A_tot
 -------------------------------------------------------------
   1       0.062     0.062     0.137    -0.061     0.137
   2       0.062     0.062     0.137    -0.061     0.137
   3       0.011     0.011     0.032    -0.010     0.032
   4       0.062     0.062     0.137    -0.061     0.137
   5       0.011     0.011     0.032    -0.010     0.032
   6       0.244     0.244     1.683    -0.169     1.683
   7       0.241     0.241     1.203    -0.193     1.204
   8       0.199     0.199     1.183    -0.148     1.183
   9       0.199     0.199     1.183    -0.148     1.183
  10       0.223     0.222     1.297    -0.167     1.298
  11       0.235     0.235     1.231    -0.185     1.231
  12       0.199     0.199     1.183    -0.148     1.183
  13       0.235     0.235     1.231    -0.185     1.231
  14       0.235     0.235     1.231    -0.185     1.231
  15       0.011     0.011     0.032    -0.010     0.032
  16       0.139     0.139     0.964    -0.097     0.964
  17       0.519     0.518     2.072    -0.449     2.072
  18       0.519     0.518     2.072    -0.449     2.072
  19       0.519     0.518     2.072    -0.449     2.072
  20      -0.025    -0.025     0.243     0.041     0.242
  21       0.264     0.263     0.557    -0.411     0.557
  22       0.264     0.263     0.557    -0.411     0.557
  23       0.773     0.772     1.588    -1.209     1.589
  24       0.264     0.263     0.557    -0.411     0.557
  25      -0.025    -0.025     0.243     0.041     0.242
  26       0.266     0.266     0.743    -0.413     0.743
  27       8.914     8.915     9.274   -13.892     9.274
  28      -0.025    -0.025     0.243     0.041     0.242
  29       1.291     1.290     1.904    -2.021     1.905
  30       9.762     9.758    11.478   -15.264    11.481
  31       8.990     8.991     9.315   -14.013     9.315
  32       0.000     0.000     6.647     0.025     6.648

Dipolar hyperfine coupling parameters (MHz)
 ---------------------------------------------------------------------
  ion      A_xx      A_yy      A_zz      A_xy      A_xz      A_yz
 ---------------------------------------------------------------------
   1      -0.012    -0.043     0.055    -0.027    -0.002     0.001
   2      -0.012    -0.043     0.055     0.027     0.002     0.001
   3      -0.028    -0.002     0.031     0.023     0.046    -0.027
   4      -0.059     0.004     0.055     0.000     0.000    -0.002
   5       0.011    -0.042     0.031    -0.000    -0.000     0.054
   6      -0.146    -0.146     0.292     0.000     0.000    -0.000
   7      -0.111    -0.111     0.222     0.000     0.000    -0.000
   8       0.141    -0.038    -0.103     0.155    -0.121    -0.070
   9      -0.128     0.231    -0.103    -0.000    -0.000     0.140
  10      -0.090    -0.090     0.181     0.000    -0.000     0.000
  11      -0.101     0.231    -0.130     0.000     0.000     0.141
  12       0.141    -0.038    -0.103    -0.155     0.121    -0.070
  13       0.148    -0.018    -0.130    -0.144     0.122    -0.071
  14       0.148    -0.018    -0.130     0.144    -0.122    -0.071
  15      -0.028    -0.002     0.031    -0.023    -0.046    -0.027
  16      -0.075    -0.075     0.151     0.000    -0.000     0.000
  17      -0.011     0.157    -0.146    -0.145    -0.029    -0.017
  18       0.241    -0.095    -0.146    -0.000    -0.000     0.033
  19      -0.011     0.157    -0.146     0.145     0.029    -0.017
  20      -0.041    -0.093     0.134    -0.045    -0.139     0.080
  21       0.130    -0.117    -0.013     0.000     0.000    -0.147
  22      -0.055     0.068    -0.013    -0.107     0.127     0.073
  23      -0.139    -0.139     0.278    -0.000     0.000    -0.000
  24      -0.055     0.068    -0.013     0.107    -0.127     0.073
  25      -0.119    -0.015     0.134     0.000     0.000    -0.160
  26       0.136     0.136    -0.272     0.000     0.000     0.000
  27      -0.147    -0.147     0.294     0.000     0.000     0.000
  28      -0.041    -0.093     0.134     0.045     0.139     0.080
  29      -0.184    -0.184     0.368     0.000     0.000     0.000
  30       1.099     1.099    -2.198     0.000     0.000     0.000
  31       0.157     0.157    -0.315     0.000     0.000     0.000
  32      -0.083    -0.083     0.167    -0.000    -0.000    -0.000
```

In LAK, every nucleus was given a gyromagnetic ratio of 1 MHz/T, so a coupling in MHz, times half of the cell's moment of 11.977 μB, is a field in tesla.

```
Fermi contact (isotropic) hyperfine coupling parameter (MHz)
 -------------------------------------------------------------
  ion      A_pw      A_1PS     A_1AE     A_1c      A_tot
 -------------------------------------------------------------
   1       0.070     0.070     0.213    -0.065     0.213
   2       0.070     0.070     0.213    -0.065     0.213
   3       0.361     0.360     0.845    -0.350     0.846
   4       0.070     0.070     0.213    -0.065     0.213
   5       0.361     0.360     0.845    -0.350     0.846
   6       0.215     0.215     1.467    -0.150     1.468
   7       0.245     0.244     1.180    -0.199     1.181
   8       0.242     0.241     1.252    -0.192     1.253
   9       0.242     0.241     1.252    -0.192     1.253
  10       0.188     0.187     1.172    -0.137     1.172
  11       0.246     0.245     1.228    -0.198     1.229
  12       0.242     0.241     1.252    -0.192     1.253
  13       0.246     0.245     1.228    -0.198     1.229
  14       0.246     0.245     1.228    -0.198     1.229
  15       0.361     0.360     0.845    -0.350     0.846
  16       0.149     0.148     0.882    -0.112     0.882
  17       0.526     0.525     2.103    -0.456     2.104
  18       0.526     0.525     2.103    -0.456     2.104
  19       0.526     0.525     2.103    -0.456     2.104
  20       0.727     0.725     1.254    -1.137     1.256
  21       0.206     0.205     0.482    -0.322     0.482
  22       0.206     0.205     0.482    -0.322     0.482
  23       0.728     0.726     1.580    -1.138     1.582
  24       0.206     0.205     0.482    -0.322     0.482
  25       0.727     0.725     1.254    -1.137     1.256
  26       0.184     0.184     0.566    -0.287     0.566
  27       8.221     8.213     8.530   -12.801     8.538
  28       0.727     0.725     1.254    -1.137     1.256
  29       0.902     0.901     1.583    -1.411     1.584
  30       9.157     9.144    12.030   -14.292    12.043
  31       8.237     8.229     8.573   -12.825     8.580
  32      -0.001    -0.002    24.730     0.091    24.730

Dipolar hyperfine coupling parameters (MHz)
 ---------------------------------------------------------------------
  ion      A_xx      A_yy      A_zz      A_xy      A_xz      A_yz
 ---------------------------------------------------------------------
   1      -0.006    -0.040     0.046    -0.030     0.008    -0.004
   2      -0.006    -0.040     0.046     0.030    -0.008    -0.004
   3      -0.198    -0.283     0.481    -0.074    -0.307     0.177
   4      -0.058     0.011     0.046     0.000    -0.000     0.009
   5      -0.326    -0.155     0.481    -0.000    -0.000    -0.355
   6      -0.170    -0.170     0.341     0.000     0.000    -0.000
   7      -0.110    -0.110     0.220    -0.000     0.000    -0.000
   8       0.140     0.005    -0.146     0.117    -0.101    -0.058
   9      -0.062     0.208    -0.146     0.000    -0.000     0.117
  10      -0.100    -0.100     0.199     0.000    -0.000     0.000
  11      -0.092     0.206    -0.115     0.000     0.000     0.124
  12       0.140     0.005    -0.146    -0.117     0.101    -0.058
  13       0.132    -0.017    -0.115    -0.129     0.107    -0.062
  14       0.132    -0.017    -0.115     0.129    -0.107    -0.062
  15      -0.198    -0.283     0.481     0.074     0.307     0.177
  16      -0.097    -0.097     0.194     0.000    -0.000     0.000
  17       0.011     0.110    -0.121    -0.086    -0.032    -0.019
  18       0.159    -0.039    -0.121    -0.000     0.000     0.037
  19       0.011     0.110    -0.121     0.086     0.032    -0.019
  20      -0.387     0.056     0.331     0.384     0.259    -0.150
  21       0.084    -0.095     0.012     0.000     0.000    -0.101
  22      -0.051     0.039     0.012    -0.078     0.088     0.051
  23      -0.098    -0.098     0.197    -0.000     0.000     0.000
  24      -0.051     0.039     0.012     0.078    -0.088     0.051
  25       0.278    -0.609     0.331     0.000     0.000     0.299
  26       0.140     0.140    -0.280     0.000     0.000     0.000
  27      -0.071    -0.071     0.143     0.000     0.000     0.000
  28      -0.387     0.056     0.331    -0.384    -0.259    -0.150
  29      -0.158    -0.158     0.315     0.000    -0.000     0.000
  30       0.802     0.802    -1.604     0.000     0.000     0.000
  31       0.160     0.160    -0.320     0.000     0.000     0.000
  32      -0.044    -0.044     0.089     0.000    -0.000    -0.000
```

At Co6, atom 29 of the table, the tensor's principal values are -15.51, -15.52 and 31.02 V/Å². As 1 V/Å² is 10²⁰ V/m², Vzz = 3.102×10²¹ V/m², and η = |-1.551 − (-1.552)|/3.102 = 0.00. Its coupling is C_Q = eQVzz/h = 0.02418 × (420) × (3.102) = 31.505 MHz.

| Site | Atoms | Vzz (10²¹ V/m²) | η |
| --- | --- | --- | --- |
| O1 | 3 | -1.579 ± 0.017 | 0.17 ± 0.21 |
| O2 | 3 | -8.660 ± 0.345 | 0.37 ± 0.07 |
| O3 | 1 | -1.520 ± 0.152 | 0.00 ± <0.01 |
| O4 | 1 | +0.794 ± 0.066 | 0.00 ± <0.01 |
| O5 | 3 | -0.461 ± 0.902 | 0.62 ± 0.04 |
| O6 | 1 | +1.063 ± 0.070 | 0.00 ± <0.01 |
| O7 | 3 | -0.740 ± 0.289 | 0.08 ± 0.09 |
| O8 | 1 | -1.820 ± 0.242 | 0.00 ± <0.01 |
| O9 | 3 | -7.733 ± 0.515 | 0.44 ± 0.03 |
| Co1 | 3 | -3.011 ± 0.805 | 0.24 ± 0.06 |
| Co2 | 3 | -0.944 ± 0.108 | 0.56 ± 0.11 |
| Co3 | 1 | +2.552 ± 0.789 | 0.00 ± <0.01 |
| Co4 | 1 | -0.679 ± 0.055 | 0.00 ± <0.01 |
| Co5 | 1 | +0.704 ± 0.170 | 0.00 ± <0.01 |
| Co6 | 1 | +3.102 ± 0.863 | 0.00 ± <0.01 |
| Co7 | 1 | -1.840 ± 2.228 | 0.00 ± <0.01 |
| Co8 | 1 | +0.189 ± 0.152 | 0.00 ± 0.01 |
| Pb1 | 1 | -10.908 ± 1.414 | 0.00 ± <0.01 |

| Site | Nucleus | C_Q (MHz) | Lines with no applied or hyperfine field (MHz) |
| --- | --- | --- | --- |
| O1 | ¹⁷O | +0.978 ± 0.010 | 0.151, 0.292 |
| O2 | ¹⁷O | +5.36 ± 0.21 | 0.92, 1.57 |
| O3 | ¹⁷O | +0.941 ± 0.094 | 0.141, 0.282 |
| O4 | ¹⁷O | -0.491 ± 0.041 | 0.074, 0.147 |
| O5 | ¹⁷O | +0.286 ± 0.559 | 0.058, 0.081 |
| O6 | ¹⁷O | -0.658 ± 0.043 | 0.099, 0.197 |
| O7 | ¹⁷O | +0.458 ± 0.179 | 0.069, 0.137 |
| O8 | ¹⁷O | +1.13 ± 0.15 | 0.17, 0.34 |
| O9 | ¹⁷O | +4.79 ± 0.32 | 0.86, 1.39 |
| Co1 | ⁵⁹Co | -30.6 ± 8.2 | 2.6, 4.2, 6.5 |
| Co2 | ⁵⁹Co | -9.59 ± 1.09 | 1.22, 1.26, 1.99 |
| Co3 | ⁵⁹Co | +25.92 ± 8.02 | 1.85, 3.70, 5.55 |
| Co4 | ⁵⁹Co | -6.89 ± 0.55 | 0.49, 0.98, 1.48 |
| Co5 | ⁵⁹Co | +7.15 ± 1.72 | 0.51, 1.02, 1.53 |
| Co6 | ⁵⁹Co | +31.5 ± 8.8 | 2.3, 4.5, 6.8 |
| Co7 | ⁵⁹Co | -18.69 ± 22.62 | 1.34, 2.67, 4.01 |
| Co8 | ⁵⁹Co | +1.92 ± 1.55 | 0.14, 0.27, 0.41 |

A contact field is the valence coupling A_tot and the core's A_1c together. The table's values are r²SCAN's, but for its last column. At Co7 the field is (11.481 + (-15.264)) × 5.178 = -19.59 T. A negative field opposes the cell's net magnetic moment. Moments are those inside a sphere round each atom.

| Site | Moment (μB) | Valence part (T) | Core part (T) | Contact field (T) | Largest dipolar part (T) | Contact field in LAK (T) |
| --- | --- | --- | --- | --- | --- | --- |
| O1 | +0.022 | +0.71 | -0.32 | +0.39 ± 0.49 | -0.30 | +0.89 |
| O2 | +0.004 | +0.17 | -0.05 | +0.11 ± 2.86 | -0.36 | +2.97 |
| O3 | +0.075 | +8.72 | -0.88 | +7.84 ± 0.05 | +1.51 | +7.89 |
| O4 | +0.077 | +6.23 | -1.00 | +5.24 ± 0.65 | +1.15 | +5.88 |
| O5 | +0.062 | +6.13 | -0.77 | +5.36 ± 0.99 | +1.46 | +6.35 |
| O6 | +0.070 | +6.72 | -0.86 | +5.86 ± 0.34 | +0.94 | +6.20 |
| O7 | +0.075 | +6.37 | -0.96 | +5.42 ± 0.76 | +1.45 | +6.17 |
| O8 | +0.044 | +4.99 | -0.50 | +4.49 ± 0.12 | +0.78 | +4.61 |
| O9 | +0.173 | +10.73 | -2.33 | +8.40 ± 1.46 | +1.25 | +9.87 |
| Co1 | -0.006 | +1.25 | +0.21 | +1.47 ± 0.75 | +1.22 | +0.71 |
| Co2 | +0.069 | +2.88 | -2.13 | +0.76 ± 0.20 | -1.14 | +0.96 |
| Co3 | +0.198 | +8.23 | -6.26 | +1.97 ± 0.69 | +1.44 | +2.66 |
| Co4 | +0.070 | +3.85 | -2.14 | +1.71 ± 0.04 | -1.41 | +1.67 |
| Co5 | +2.367 | +48.02 | -71.94 | -23.91 ± 1.62 | +1.52 | -25.53 |
| Co6 | +0.334 | +9.86 | -10.47 | -0.60 ± 1.64 | +1.91 | +1.04 |
| Co7 | +2.545 | +59.45 | -79.04 | -19.59 ± 6.12 | -11.38 | -13.47 |
| Co8 | +2.386 | +48.24 | -72.56 | -24.33 ± 1.09 | -1.63 | -25.42 |
| Pb1 | +0.002 | +34.43 | +0.13 | +34.55 ± 114.08 | +0.86 | +148.64 |

### Co2O3, a competing phase

Within 0.02 Å its space group is R-3c, and its cell of 10 atoms has these vectors in Å, which fix x, y and z: a₁ = (2.3741, 4.1121, 0.0000); a₂ = (-2.3741, 4.1121, 0.0000); a₃ = (0.0000, -2.7414, 4.2859). Each atom's number in VASP's tables for this cell (a supercell has its own), its site and its fractional coordinates are:

```
  1 O1    0.44710 0.75000 0.25000
  2 O1    0.05290 0.44710 0.25000
  3 O1    0.25000 0.94710 0.75000
  4 O1    0.94710 0.55290 0.75000
  5 O1    0.55290 0.25000 0.75000
  6 O1    0.75000 0.05290 0.25000
  7 Co1   0.84794 0.84794 0.54382
  8 Co1   0.65206 0.65206 0.95618
  9 Co1   0.15206 0.15206 0.45618
 10 Co1   0.34794 0.34794 0.04382
```

| Site | Atoms in the cell | Neighbours (within 1.2 times either atom's nearest, as they are or scaled by covalent radii, with no atom but hydrogen between; a cation among anions lists only those) |
| --- | --- | --- |
| O1 | 6 | 4 Co at 1.88–1.91 Å |
| Co1 | 4 | 6 O at 1.88–1.91 Å |

The main run is in r²SCAN, on a 6×6×6 mesh of k-points. Its settings, its last cycles and its gradients are:

```
ENCUT = 600
LASPH = True
EDIFF = 2e-06
ISMEAR = 0
SIGMA = 0.03
METAGGA = R2SCAN
LEFG = True

       N       E                     dE             d eps       ncg     rms          rms(c)
DAV:   6    -0.106909024477E+03    0.16294E-04   -0.10352E-03  7704   0.111E+00    0.165E-02
DAV:   7    -0.106909051416E+03   -0.26939E-04   -0.75949E-05  6656   0.190E-01    0.686E-03
DAV:   8    -0.106909051843E+03   -0.42724E-06   -0.36726E-06  3248   0.870E-02
   1 F= -.10690905E+03 E0= -.10690905E+03  d E =-.121124E-78

Electric field gradients (V/A^2)
---------------------------------------------------------------------
 ion       V_xx      V_yy      V_zz      V_xy      V_xz      V_yz
---------------------------------------------------------------------
   1      -7.596    11.949    -4.354    16.871   -39.319    22.707
   2      21.641   -17.280    -4.361     0.000    -0.000   -45.419
   3      -7.596    11.949    -4.354   -16.871    39.319    22.707
   4      21.641   -17.280    -4.361     0.000     0.000   -45.419
   5      -7.596    11.949    -4.354    16.871   -39.319    22.707
   6      -7.596    11.949    -4.354   -16.871    39.319    22.707
   7      -1.834    -1.824     3.657    -0.000    -0.001    -0.000
   8      -1.834    -1.824     3.657     0.000     0.001    -0.000
   9      -1.834    -1.824     3.657    -0.000    -0.001    -0.000
  10      -1.834    -1.824     3.657     0.000     0.001    -0.000
```

For an error bar it is repeated in LAK, on a 6×6×6 mesh of k-points. Its settings, its last cycles and its gradients are:

```
ENCUT = 600
LASPH = True
EDIFF = 2e-06
ISMEAR = 0
SIGMA = 0.03
METAGGA = LAK
LEFG = True

       N       E                     dE             d eps       ncg     rms          rms(c)
DAV:   9    -0.243620790507E+02    0.24330E-04   -0.17226E-05  4971   0.794E-02    0.442E-03
DAV:  10    -0.243620670979E+02    0.11953E-04   -0.18219E-06  2600   0.484E-02    0.117E-03
DAV:  11    -0.243620684570E+02   -0.13591E-05   -0.13618E-06  2470   0.453E-02
   1 F= -.24362068E+02 E0= -.24362068E+02  d E =-.731117E-53

Electric field gradients (V/A^2)
---------------------------------------------------------------------
 ion       V_xx      V_yy      V_zz      V_xy      V_xz      V_yz
---------------------------------------------------------------------
   1      -7.050    11.453    -4.403    15.978   -38.237    22.082
   2      20.636   -16.228    -4.408     0.000    -0.000   -44.167
   3      -7.050    11.453    -4.403   -15.978    38.237    22.082
   4      20.636   -16.228    -4.408     0.000     0.000   -44.167
   5      -7.050    11.453    -4.403    15.978   -38.237    22.082
   6      -7.050    11.453    -4.403   -15.978    38.237    22.082
   7      -1.305    -1.297     2.601    -0.000    -0.002     0.000
   8      -1.305    -1.297     2.601     0.000     0.002     0.000
   9      -1.305    -1.297     2.601    -0.000    -0.002     0.000
  10      -1.305    -1.297     2.601     0.000     0.002     0.000
```

At Co1, atom 7 of the table, the tensor's principal values are -1.82, -1.83 and 3.66 V/Å². As 1 V/Å² is 10²⁰ V/m², Vzz = 0.366×10²¹ V/m², and η = |-0.182 − (-0.183)|/0.366 = 0.00. Its coupling is C_Q = eQVzz/h = 0.02418 × (420) × (0.366) = 3.714 MHz.

| Site | Atoms | Vzz (10²¹ V/m²) | η |
| --- | --- | --- | --- |
| O1 | 6 | -5.670 ± 0.182 | 0.24 ± 0.01 |
| Co1 | 4 | +0.366 ± 0.106 | 0.00 ± <0.01 |

| Site | Nucleus | C_Q (MHz) | Lines with no applied or hyperfine field (MHz) |
| --- | --- | --- | --- |
| O1 | ¹⁷O | +3.51 ± 0.11 | 0.56, 1.04 |
| Co1 | ⁵⁹Co | +3.71 ± 1.07 | 0.27, 0.53, 0.80 |

### Co3O4, a competing phase

Within 0.02 Å its space group is Fd-3m, and its cell of 14 atoms has these vectors in Å, which fix x, y and z: a₁ = (0.0000, 4.0142, 4.0142); a₂ = (4.0142, 0.0000, 4.0142); a₃ = (4.0142, 4.0142, 0.0000). Each atom's number in VASP's tables for this cell (a supercell has its own), its site and its fractional coordinates are:

```
  1 O1    0.86181 0.86181 0.86181
  2 O1    0.38819 0.83543 0.38819
  3 O1    0.83543 0.38819 0.38819
  4 O1    0.38819 0.38819 0.83543
  5 O1    0.41457 0.86181 0.86181
  6 O1    0.86181 0.86181 0.41457
  7 O1    0.38819 0.38819 0.38819
  8 O1    0.86181 0.41457 0.86181
  9 Co1   0.12500 0.62500 0.62500
 10 Co1   0.62500 0.62500 0.12500
 11 Co1   0.62500 0.12500 0.62500
 12 Co1   0.62500 0.62500 0.62500
 13 Co2   0.25000 0.25000 0.25000
 14 Co2   0.00000 0.00000 0.00000
```

| Site | Atoms in the cell | Neighbours (within 1.2 times either atom's nearest, as they are or scaled by covalent radii, with no atom but hydrogen between; a cation among anions lists only those) |
| --- | --- | --- |
| O1 | 8 | 4 Co at 1.91–1.92 Å |
| Co1 | 4 | 6 O at 1.91 Å |
| Co2 | 2 | 4 O at 1.92 Å |

The main run is in r²SCAN, on a 5×5×5 mesh of k-points. Its settings, its last cycles and its gradients are:

```
ENCUT = 600
LASPH = True
EDIFF = 2.8e-06
ISMEAR = 0
SIGMA = 0.03
ISPIN = 2
METAGGA = R2SCAN
LEFG = True
LHYPERFINE = True
NGYROMAG = 1 1

       N       E                     dE             d eps       ncg     rms          rms(c)
DAV:  20    -0.153590000657E+03    0.65925E-05   -0.23920E-05  4112   0.770E-02    0.732E-03
DAV:  21    -0.153589996597E+03    0.40597E-05   -0.27301E-06  2632   0.597E-02    0.462E-03
DAV:  22    -0.153589997799E+03   -0.12022E-05   -0.11858E-06  2544   0.385E-02
   1 F= -.15359000E+03 E0= -.15359000E+03  d E =-.303933E-27  mag=     6.0000

Electric field gradients (V/A^2)
---------------------------------------------------------------------
 ion       V_xx      V_yy      V_zz      V_xy      V_xz      V_yz
---------------------------------------------------------------------
   1       0.000     0.000    -0.000    -0.289    -0.289    -0.289
   2      -0.000     0.000    -0.000     0.289    -0.289     0.289
   3       0.000    -0.000    -0.000     0.289     0.289    -0.289
   4      -0.000    -0.000     0.000    -0.289     0.289     0.289
   5       0.000    -0.000    -0.000     0.289     0.289    -0.289
   6      -0.000    -0.000     0.000    -0.289     0.289     0.289
   7       0.000     0.000    -0.000    -0.289    -0.289    -0.289
   8      -0.000     0.000    -0.000     0.289    -0.289     0.289
   9       0.001    -0.000    -0.000     2.599     2.599    -2.595
  10      -0.000    -0.000     0.001    -2.595     2.599     2.599
  11      -0.000     0.001    -0.000     2.599    -2.595     2.599
  12       0.000     0.000    -0.000    -2.595    -2.595    -2.595
  13       0.000     0.000    -0.000     0.000     0.000     0.000
  14       0.000     0.000    -0.000     0.000     0.000     0.000
```

For an error bar it is repeated in LAK, on a 5×5×5 mesh of k-points. Its settings, its last cycles and its gradients are:

```
ENCUT = 600
LASPH = True
EDIFF = 2.8e-06
ISMEAR = 0
SIGMA = 0.03
ISPIN = 2
METAGGA = LAK
LEFG = True
LHYPERFINE = True
NGYROMAG = 1 1

       N       E                     dE             d eps       ncg     rms          rms(c)
DAV:  20    -0.314197809091E+02    0.80617E-05   -0.45791E-06  2776   0.810E-02    0.299E-03
DAV:  21    -0.314198019912E+02   -0.21082E-04   -0.29414E-06  2728   0.542E-02    0.183E-03
DAV:  22    -0.314198037424E+02   -0.17513E-05   -0.16132E-06  2608   0.334E-02
   1 F= -.31419804E+02 E0= -.31419804E+02  d E =-.677198E-61  mag=     6.0000

Electric field gradients (V/A^2)
---------------------------------------------------------------------
 ion       V_xx      V_yy      V_zz      V_xy      V_xz      V_yz
---------------------------------------------------------------------
   1       0.000     0.000    -0.000    -0.718    -0.718    -0.718
   2       0.000    -0.000     0.000     0.717    -0.718     0.717
   3      -0.000     0.000     0.000     0.717     0.717    -0.718
   4       0.000     0.000    -0.000    -0.718     0.717     0.717
   5      -0.000     0.000     0.000     0.717     0.717    -0.718
   6       0.000     0.000    -0.000    -0.718     0.717     0.717
   7       0.000     0.000    -0.000    -0.718    -0.718    -0.718
   8       0.000    -0.000     0.000     0.717    -0.718     0.717
   9       0.001    -0.000    -0.000     2.412     2.412    -2.408
  10      -0.000    -0.000     0.001    -2.408     2.412     2.412
  11      -0.000     0.001    -0.000     2.412    -2.408     2.412
  12      -0.000    -0.000     0.000    -2.408    -2.408    -2.408
  13      -0.000    -0.000     0.000     0.000     0.000     0.000
  14      -0.000    -0.000     0.000     0.000     0.000     0.000
```

In r²SCAN, every nucleus was given a gyromagnetic ratio of 1 MHz/T, so a coupling in MHz, times half of the cell's moment of 6.000 μB, is a field in tesla.

```
Fermi contact (isotropic) hyperfine coupling parameter (MHz)
 -------------------------------------------------------------
  ion      A_pw      A_1PS     A_1AE     A_1c      A_tot
 -------------------------------------------------------------
   1       0.318     0.318     1.932    -0.233     1.933
   2       0.318     0.318     1.932    -0.233     1.933
   3       0.318     0.318     1.932    -0.233     1.933
   4       0.318     0.318     1.932    -0.233     1.933
   5       0.318     0.318     1.932    -0.233     1.933
   6       0.318     0.318     1.932    -0.233     1.933
   7       0.318     0.318     1.932    -0.233     1.933
   8       0.318     0.318     1.932    -0.233     1.933
   9       0.333     0.333     1.191    -0.513     1.191
  10       0.333     0.333     1.191    -0.513     1.191
  11       0.333     0.333     1.191    -0.513     1.191
  12       0.333     0.333     1.191    -0.513     1.191
  13      14.940    14.942    15.249   -23.254    15.247
  14      14.940    14.942    15.249   -23.254    15.247

Dipolar hyperfine coupling parameters (MHz)
 ---------------------------------------------------------------------
  ion      A_xx      A_yy      A_zz      A_xy      A_xz      A_yz
 ---------------------------------------------------------------------
   1      -0.000    -0.000     0.000     0.215     0.215     0.215
   2      -0.000     0.000    -0.000    -0.215     0.215    -0.215
   3       0.000    -0.000    -0.000    -0.215    -0.215     0.215
   4      -0.000    -0.000     0.000     0.215    -0.215    -0.215
   5       0.000    -0.000    -0.000    -0.215    -0.215     0.215
   6      -0.000    -0.000     0.000     0.215    -0.215    -0.215
   7      -0.000    -0.000     0.000     0.215     0.215     0.215
   8      -0.000     0.000    -0.000    -0.215     0.215    -0.215
   9      -0.000     0.000     0.000     0.206     0.206    -0.206
  10       0.000     0.000    -0.000    -0.206     0.206     0.206
  11       0.000    -0.000     0.000     0.206    -0.206     0.206
  12      -0.000    -0.000     0.000    -0.206    -0.206    -0.206
  13       0.000     0.000    -0.000    -0.000    -0.000    -0.000
  14       0.000     0.000    -0.000    -0.000    -0.000    -0.000
```

In LAK, every nucleus was given a gyromagnetic ratio of 1 MHz/T, so a coupling in MHz, times half of the cell's moment of 6.000 μB, is a field in tesla.

```
Fermi contact (isotropic) hyperfine coupling parameter (MHz)
 -------------------------------------------------------------
  ion      A_pw      A_1PS     A_1AE     A_1c      A_tot
 -------------------------------------------------------------
   1       0.338     0.337     2.049    -0.249     2.050
   2       0.338     0.337     2.049    -0.249     2.050
   3       0.338     0.337     2.049    -0.249     2.050
   4       0.338     0.337     2.049    -0.249     2.050
   5       0.338     0.337     2.049    -0.249     2.050
   6       0.338     0.337     2.049    -0.249     2.050
   7       0.338     0.337     2.049    -0.249     2.050
   8       0.338     0.337     2.049    -0.249     2.050
   9       0.207     0.208     0.899    -0.321     0.899
  10       0.207     0.208     0.899    -0.321     0.899
  11       0.207     0.208     0.899    -0.321     0.899
  12       0.207     0.208     0.899    -0.321     0.899
  13      15.469    15.456    15.030   -24.043    15.043
  14      15.469    15.456    15.030   -24.043    15.043

Dipolar hyperfine coupling parameters (MHz)
 ---------------------------------------------------------------------
  ion      A_xx      A_yy      A_zz      A_xy      A_xz      A_yz
 ---------------------------------------------------------------------
   1      -0.000    -0.000     0.000     0.224     0.224     0.224
   2      -0.000     0.000    -0.000    -0.224     0.224    -0.224
   3       0.000    -0.000    -0.000    -0.224    -0.224     0.224
   4      -0.000    -0.000     0.000     0.224    -0.224    -0.224
   5       0.000    -0.000    -0.000    -0.224    -0.224     0.224
   6      -0.000    -0.000     0.000     0.224    -0.224    -0.224
   7      -0.000    -0.000     0.000     0.224     0.224     0.224
   8      -0.000     0.000    -0.000    -0.224     0.224    -0.224
   9      -0.000     0.000     0.000     0.133     0.133    -0.133
  10       0.000     0.000    -0.000    -0.133     0.133     0.133
  11       0.000    -0.000     0.000     0.133    -0.133     0.133
  12      -0.000    -0.000     0.000    -0.133    -0.133    -0.133
  13       0.000     0.000    -0.000    -0.000    -0.000    -0.000
  14       0.000     0.000    -0.000    -0.000    -0.000    -0.000
```

At Co1, atom 9 of the table, the tensor's principal values are 2.60, 2.60 and -5.19 V/Å². As 1 V/Å² is 10²⁰ V/m², Vzz = -0.519×10²¹ V/m², and η = |0.260 − (0.260)|/0.519 = 0.00. Its coupling is C_Q = eQVzz/h = 0.02418 × (420) × (-0.519) = -5.275 MHz.

| Site | Atoms | Vzz (10²¹ V/m²) | η |
| --- | --- | --- | --- |
| O1 | 8 | -0.058 ± 0.086 | 0.00 ± <0.01 |
| Co1 | 4 | -0.519 ± 0.037 | 0.00 ± <0.01 |
| Co2 | 2 | +0.000 ± <0.001 | none |

| Site | Nucleus | C_Q (MHz) | Lines with no applied or hyperfine field (MHz) |
| --- | --- | --- | --- |
| O1 | ¹⁷O | +0.036 ± 0.053 | 0.005, 0.011 |
| Co1 | ⁵⁹Co | -5.27 ± 0.38 | 0.38, 0.75, 1.13 |

A contact field is the valence coupling A_tot and the core's A_1c together. The table's values are r²SCAN's, but for its last column. At Co2 the field is (15.247 + (-23.254)) × 3.000 = -24.02 T. A negative field opposes the cell's net magnetic moment. Moments are those inside a sphere round each atom.

| Site | Moment (μB) | Valence part (T) | Core part (T) | Contact field (T) | Largest dipolar part (T) | Contact field in LAK (T) |
| --- | --- | --- | --- | --- | --- | --- |
| O1 | +0.058 | +5.80 | -0.70 | +5.10 ± 0.30 | +1.29 | +5.40 |
| Co1 | +0.053 | +3.57 | -1.54 | +2.03 ± 0.30 | -1.24 | +1.73 |
| Co2 | +2.353 | +45.74 | -69.76 | -24.02 ± 2.98 | +0.00 | -27.00 |

### PbO2, a competing phase

Within 0.02 Å its space group is Pbcn, and its cell of 12 atoms has these vectors in Å, which fix x, y and z: a₁ = (-5.0467, 0.0000, 0.0000); a₂ = (0.0000, 0.0000, -5.4677); a₃ = (0.0000, -5.9147, 0.0000). Each atom's number in VASP's tables for this cell (a supercell has its own), its site and its fractional coordinates are:

```
  1 O1    0.73346 0.07100 0.40678
  2 O1    0.23346 0.92900 0.09322
  3 O1    0.76654 0.57100 0.09322
  4 O1    0.26654 0.42900 0.40678
  5 O1    0.73346 0.57100 0.59322
  6 O1    0.23346 0.42900 0.90678
  7 O1    0.76654 0.07100 0.90678
  8 O1    0.26654 0.92900 0.59322
  9 Pb1   0.50000 0.75000 0.31841
 10 Pb1   0.00000 0.25000 0.18159
 11 Pb1   0.50000 0.25000 0.68159
 12 Pb1   0.00000 0.75000 0.81841
```

| Site | Atoms in the cell | Neighbours (within 1.2 times either atom's nearest, as they are or scaled by covalent radii, with no atom but hydrogen between; a cation among anions lists only those) |
| --- | --- | --- |
| O1 | 8 | 3 Pb at 2.13–2.23 Å |
| Pb1 | 4 | 6 O at 2.13–2.23 Å |

The main run is in r²SCAN, on a 8×8×7 mesh of k-points. Its settings, its last cycles and its gradients are:

```
ENCUT = 600
LASPH = True
EDIFF = 2.4e-06
ISMEAR = 0
SIGMA = 0.1
METAGGA = R2SCAN
LEFG = True

       N       E                     dE             d eps       ncg     rms          rms(c)
DAV:   5    -0.283742807665E+03    0.13707E-04   -0.52591E-04 23597   0.365E-01    0.248E-02
DAV:   6    -0.283742792135E+03    0.15530E-04   -0.65571E-05 19896   0.173E-01    0.130E-02
DAV:   7    -0.283742792037E+03    0.98578E-07   -0.89324E-06 13890   0.363E-02
   1 F= -.28374279E+03 E0= -.28374238E+03  d E =-.829218E-03

Electric field gradients (V/A^2)
---------------------------------------------------------------------
 ion       V_xx      V_yy      V_zz      V_xy      V_xz      V_yz
---------------------------------------------------------------------
   1     -10.199    -2.632    12.831   -74.134    74.208    25.251
   2     -10.199    -2.632    12.831    74.134   -74.208    25.251
   3     -10.199    -2.632    12.831   -74.134   -74.208   -25.251
   4     -10.199    -2.632    12.831    74.134    74.208   -25.251
   5     -10.199    -2.632    12.831    74.134    74.208   -25.251
   6     -10.199    -2.632    12.831   -74.134   -74.208   -25.251
   7     -10.199    -2.632    12.831    74.134   -74.208    25.251
   8     -10.199    -2.632    12.831   -74.134    74.208    25.251
   9     -23.233    57.204   -33.971    -0.000    47.483    -0.000
  10     -23.233    57.204   -33.971     0.000   -47.483    -0.000
  11     -23.233    57.204   -33.971    -0.000    47.483     0.000
  12     -23.233    57.204   -33.971    -0.000   -47.483    -0.000
```

For an error bar it is repeated in LAK, on a 8×8×7 mesh of k-points. Its settings, its last cycles and its gradients are:

```
ENCUT = 600
LASPH = True
EDIFF = 2.4e-06
ISMEAR = 0
SIGMA = 0.1
METAGGA = LAK
LEFG = True

       N       E                     dE             d eps       ncg     rms          rms(c)
DAV:   9     0.167903121002E+03   -0.10306E-04   -0.88875E-07  9818   0.142E-02    0.206E-03
DAV:  10     0.167903116864E+03   -0.41373E-05   -0.47170E-07 10000   0.118E-02    0.155E-03
DAV:  11     0.167903115566E+03   -0.12987E-05   -0.27240E-07  9906   0.743E-03
   1 F= 0.16790312E+03 E0= 0.16790352E+03  d E =-.804292E-03

Electric field gradients (V/A^2)
---------------------------------------------------------------------
 ion       V_xx      V_yy      V_zz      V_xy      V_xz      V_yz
---------------------------------------------------------------------
   1      -9.345    -3.038    12.383   -70.180    71.032    23.746
   2      -9.345    -3.038    12.383    70.180   -71.032    23.746
   3      -9.345    -3.038    12.383   -70.180   -71.032   -23.746
   4      -9.345    -3.038    12.383    70.180    71.032   -23.746
   5      -9.345    -3.038    12.383    70.180    71.032   -23.746
   6      -9.345    -3.038    12.383   -70.180   -71.032   -23.746
   7      -9.345    -3.038    12.383    70.180   -71.032    23.746
   8      -9.345    -3.038    12.383   -70.180    71.032    23.746
   9     -24.246    55.443   -31.198    -0.000    45.521    -0.000
  10     -24.246    55.443   -31.198     0.000   -45.521    -0.000
  11     -24.246    55.443   -31.198    -0.000    45.521     0.000
  12     -24.246    55.443   -31.198     0.000   -45.521     0.000
```

At O1, atom 1 of the table, the tensor's principal values are 30.07, 90.32 and -120.39 V/Å². As 1 V/Å² is 10²⁰ V/m², Vzz = -12.039×10²¹ V/m², and η = |3.007 − (9.032)|/12.039 = 0.50. Its coupling is C_Q = eQVzz/h = 0.02418 × (-25.6) × (-12.039) = 7.452 MHz.

| Site | Atoms | Vzz (10²¹ V/m²) | η |
| --- | --- | --- | --- |
| O1 | 8 | -12.039 ± 0.603 | 0.50 ± 0.01 |
| Pb1 | 4 | -7.639 ± 0.301 | 0.50 ± 0.01 |

| Site | Nucleus | C_Q (MHz) | Lines with no applied or hyperfine field (MHz) |
| --- | --- | --- | --- |
| O1 | ¹⁷O | +7.45 ± 0.37 | 1.39, 2.14 |

### Pictures

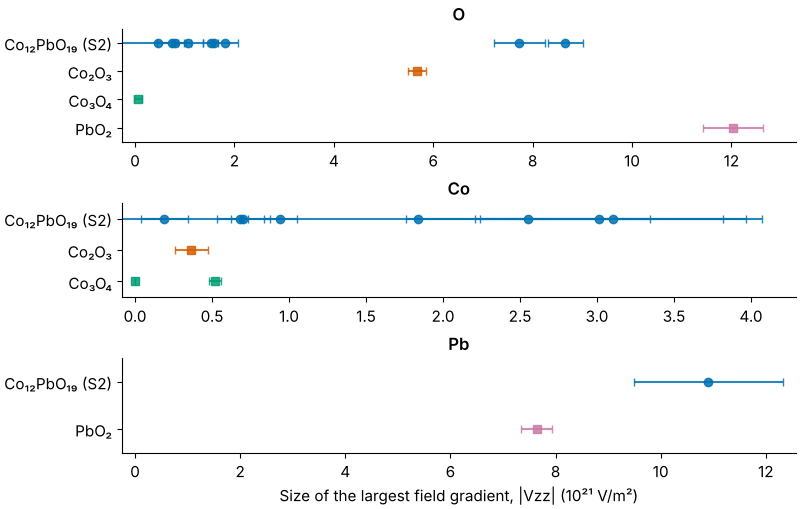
The size of the largest principal field gradient, |Vzz|, at each site of Co12PbO19 (S2), as circles, and of its competing phases, as squares, in VASP's r²SCAN. A bar is the change to LAK. Each element has its own scale.


Each is the whole time from the start to the converged result. Like runs can differ several times over from one machine to another.

```
```

## Valence photoemission of Co12PbO19, polymorph S2

An X-ray ejects a valence electron from close to a nucleus, where its orbital is much as in the free atom. So the spectrum is the density of filled states, with each element's s, p, d and f parts weighted by that atomic shell's cross-section: I(E) = Σ (σ/s) × D(E), with s the share that is explained below. The weights fall at different rates as the photons harden, so two photon energies tell the orbitals apart.

The states are from r²SCAN, at a cutoff of 500 eV, on the structure that r²SCAN+rVV10 relaxed, and are repeated in LAK, a meta-GGA of another design, for an error bar. Their energies are Kohn–Sham levels, which put localised bands at too small a binding energy. Spin–orbit splitting, satellites, lifetimes and the angle of emission are left out. Spectra are broadened to 0.6 eV at half height.

A cross-section is for a whole electron, while D(E) counts only the part of each state that lies inside the atoms' spheres. So each cross-section is divided by the share of the free atom's orbital that lies inside the same sphere. That is rough where the share is small, as for a cation's empty outer shells.

Nothing bound by more than 34 eV is shown.

Polymorph S2 has the space group P3m1 and 32 atoms in its cell. Taken as metals: Co12PbO19, PbO2. PbO2 is taken as a metal, but on the k-mesh of its core levels has 0.38 eV between its filled and empty levels. Its zero, and any shift between it and another phase, is unsure by about that much, which ± leaves out.

Spins in S2 are parallel (ferromagnetic), as relaxed, which need not be the lowest order; in Co3O4 are parallel (ferromagnetic), as relaxed, which need not be the lowest order. No phase here has a Hubbard U.

For reference, Co2O3, Co3O4 and PbO2 are relaxed in r²SCAN+rVV10 with no U and put through the same calculation. They made up the lowest mixture of competing phases at 0 K in the learned potential of the structure search. DFT may favour another mixture, so a sample that split could hold other phases, with other spectra.

The cross-sections are calculated for free atoms in their ground configurations, in the Hartree–Fock–Slater model, without relativity. For each electron of a shell l they are σ = (4π²αω/3)[l R(l − 1)² + (l + 1) R(l + 1)²]/(2l + 1), with R the radial dipole integral to the continuum. Each orbital is given the cross-section of the element's outermost shell of that kind. Where the filled s or p shell beneath is in the valence too, states within 6 eV of that deep band's peak are given the deep shell's cross-section instead. A d or f part with no such shell in the valence is mostly the neighbours' tails, and gets no weight.

| Shell | Level in the free atom (eV) | Barns per electron at 1.5 keV | Barns per electron at 6 keV | Radius set for the sphere (Å) | Share inside it |
| --- | --- | --- | --- | --- | --- |
| O 2s | -29.2 | 934 | 18.3 | 0.85 | 0.85 |
| O 2p | -14.2 | 63.5 | 0.31 | 0.85 | 0.778 |
| Co 4s | -7.7 | 350 | 17.8 | 1.26 | 0.376 |
| Co 4p | -3.7 | 93.3 | 1.74 | 1.26 | 0.116 |
| Co 3d | -14.2 | 506 | 2.09 | 1.26 | 0.975 |
| Pb 6s | -12.1 | 567 | 44.1 | 1.45 | 0.658 |
| Pb 5d | -30.8 | 3830 | 153 | 1.45 | 0.992 |
| Pb 6p | -5.8 | 339 | 24.6 | 1.45 | 0.385 |

### Co12PbO19, polymorph S2

In r²SCAN, on a 8×8×4 mesh, the Fermi level is at 6.0867 eV. The settings and the last cycles are below, and then, as a sample of VASP's projections, those of the highest filled band of spin up at the first k-point. The atoms are 19 O, 12 Co, 1 Pb, in that order.

```
ENCUT = 500
ISMEAR = 0
SIGMA = 0.1
ISPIN = 2
METAGGA = R2SCAN
LORBIT = 1
RWIGS = 0.85 1.26 1.45

       N       E                     dE             d eps       ncg     rms          rms(c)
DAV:  28    -0.384189824218E+03   -0.18210E-03   -0.37236E-04 38700   0.365E-01    0.521E-02
DAV:  29    -0.384189842059E+03   -0.17842E-04   -0.13398E-04 20910   0.180E-01
   1 F= -.38418984E+03 E0= -.38415201E+03  d E =-.756609E-01  mag=    10.3604

band   173 # energy    6.02158841 # occ.  0.82142020
ion      s     py     pz     px    dxy    dyz    dz2    dxz  x2-y2  fy3x2   fxyz   fyz2    fz3   fxz2   fzx2    fx3    tot
    1  0.000  0.001  0.000  0.003  0.000  0.000  0.000  0.000  0.000  0.000  0.000  0.000  0.000  0.000  0.000  0.000  0.004
    2  0.000  0.001  0.000  0.003  0.000  0.000  0.000  0.000  0.000  0.000  0.000  0.000  0.000  0.000  0.000  0.000  0.004
    3  0.000  0.002  0.053  0.007  0.000  0.000  0.000  0.000  0.000  0.000  0.000  0.000  0.000  0.000  0.000  0.000  0.062
    4  0.000  0.003  0.000  0.000  0.000  0.000  0.000  0.000  0.000  0.000  0.000  0.000  0.000  0.000  0.000  0.000  0.004
    5  0.000  0.009  0.053  0.000  0.000  0.000  0.000  0.000  0.000  0.000  0.000  0.000  0.000  0.000  0.000  0.000  0.062
    6  0.000  0.000  0.004  0.000  0.000  0.000  0.000  0.000  0.000  0.000  0.000  0.000  0.000  0.000  0.000  0.000  0.004
    7  0.000  0.000  0.000  0.000  0.000  0.000  0.000  0.000  0.000  0.000  0.000  0.000  0.000  0.000  0.000  0.000  0.000
    8  0.001  0.000  0.000  0.001  0.000  0.000  0.000  0.000  0.000  0.000  0.000  0.000  0.000  0.000  0.000  0.000  0.004
    9  0.001  0.002  0.000  0.000  0.000  0.000  0.000  0.000  0.000  0.000  0.000  0.000  0.000  0.000  0.000  0.000  0.004
   10  0.001  0.000  0.001  0.000  0.000  0.000  0.000  0.000  0.000  0.000  0.000  0.000  0.000  0.000  0.000  0.000  0.002
   11  0.000  0.001  0.000  0.000  0.000  0.000  0.000  0.000  0.000  0.000  0.000  0.000  0.000  0.000  0.000  0.000  0.001
   12  0.001  0.000  0.000  0.001  0.000  0.000  0.000  0.000  0.000  0.000  0.000  0.000  0.000  0.000  0.000  0.000  0.004
   13  0.000  0.000  0.000  0.000  0.000  0.000  0.000  0.000  0.000  0.000  0.000  0.000  0.000  0.000  0.000  0.000  0.001
   14  0.000  0.000  0.000  0.000  0.000  0.000  0.000  0.000  0.000  0.000  0.000  0.000  0.000  0.000  0.000  0.000  0.001
   15  0.000  0.002  0.053  0.007  0.000  0.000  0.000  0.000  0.000  0.000  0.000  0.000  0.000  0.000  0.000  0.000  0.062
   16  0.000  0.000  0.001  0.000  0.000  0.000  0.000  0.000  0.000  0.000  0.000  0.000  0.000  0.000  0.000  0.000  0.001
   17  0.000  0.000  0.001  0.000  0.000  0.000  0.000  0.000  0.000  0.000  0.000  0.000  0.000  0.000  0.000  0.000  0.002
   18  0.000  0.001  0.001  0.000  0.000  0.000  0.000  0.000  0.000  0.000  0.000  0.000  0.000  0.000  0.000  0.000  0.002
   19  0.000  0.000  0.001  0.000  0.000  0.000  0.000  0.000  0.000  0.000  0.000  0.000  0.000  0.000  0.000  0.000  0.002
   20  0.002  0.000  0.000  0.000  0.023  0.006  0.116  0.019  0.008  0.001  0.000  0.000  0.000  0.000  0.000  0.000  0.175
   21  0.000  0.000  0.000  0.000  0.000  0.003  0.000  0.000  0.008  0.000  0.000  0.000  0.000  0.000  0.000  0.000  0.012
   22  0.000  0.000  0.000  0.000  0.006  0.001  0.000  0.002  0.002  0.000  0.000  0.000  0.000  0.000  0.000  0.000  0.012
   23  0.000  0.000  0.000  0.000  0.000  0.000  0.095  0.000  0.000  0.001  0.000  0.000  0.000  0.000  0.000  0.000  0.097
   24  0.000  0.000  0.000  0.000  0.006  0.001  0.000  0.002  0.002  0.000  0.000  0.000  0.000  0.000  0.000  0.000  0.012
   25  0.002  0.000  0.000  0.000  0.000  0.025  0.116  0.000  0.031  0.001  0.000  0.000  0.000  0.000  0.000  0.000  0.175
   26  0.000  0.000  0.001  0.000  0.000  0.000  0.000  0.000  0.000  0.000  0.000  0.000  0.000  0.000  0.000  0.000  0.001
   27  0.003  0.000  0.001  0.000  0.000  0.000  0.001  0.000  0.000  0.000  0.000  0.000  0.000  0.000  0.000  0.000  0.005
   28  0.002  0.000  0.000  0.000  0.023  0.006  0.116  0.019  0.008  0.001  0.000  0.000  0.000  0.000  0.000  0.000  0.175
   29  0.000  0.000  0.001  0.000  0.000  0.000  0.000  0.000  0.000  0.000  0.000  0.000  0.000  0.000  0.000  0.000  0.001
   30  0.002  0.000  0.000  0.000  0.000  0.000  0.001  0.000  0.000  0.000  0.000  0.000  0.000  0.000  0.000  0.000  0.003
   31  0.000  0.000  0.000  0.000  0.000  0.000  0.001  0.000  0.000  0.000  0.000  0.000  0.000  0.000  0.000  0.000  0.001
   32  0.013  0.000  0.000  0.000  0.000  0.000  0.000  0.000  0.000  0.000  0.000  0.000  0.000  0.000  0.000  0.000  0.013
tot    0.034  0.023  0.174  0.023  0.059  0.043  0.447  0.043  0.059  0.003  0.000  0.000  0.001  0.000  0.000  0.000  0.909
```

In LAK, on a 8×8×4 mesh, the Fermi level is at 6.2863 eV. The settings and the last cycles are below, and then, as a sample of VASP's projections, those of the highest filled band of spin up at the first k-point. The atoms are 19 O, 12 Co, 1 Pb, in that order.

```
ENCUT = 500
ISMEAR = 0
SIGMA = 0.1
ISPIN = 2
METAGGA = LAK
LORBIT = 1
RWIGS = 0.85 1.26 1.45

       N       E                     dE             d eps       ncg     rms          rms(c)
DAV:  26    -0.251444045676E+02    0.42576E-04   -0.92118E-05 21555   0.165E-01    0.263E-02
DAV:  27    -0.251444112988E+02   -0.67312E-05   -0.54987E-05 18420   0.151E-01
   1 F= -.25144411E+02 E0= -.25106448E+02  d E =-.759258E-01  mag=    11.9765

band   173 # energy    5.83043331 # occ.  1.00000000
ion      s     py     pz     px    dxy    dyz    dz2    dxz  x2-y2  fy3x2   fxyz   fyz2    fz3   fxz2   fzx2    fx3    tot
    1  0.000  0.004  0.002  0.012  0.000  0.000  0.000  0.000  0.000  0.000  0.000  0.000  0.000  0.000  0.000  0.000  0.018
    2  0.000  0.004  0.002  0.012  0.000  0.000  0.000  0.000  0.000  0.000  0.000  0.000  0.000  0.000  0.000  0.000  0.018
    3  0.000  0.001  0.032  0.003  0.000  0.000  0.000  0.000  0.000  0.000  0.000  0.000  0.000  0.000  0.000  0.000  0.036
    4  0.000  0.016  0.002  0.000  0.000  0.000  0.000  0.000  0.000  0.000  0.000  0.000  0.000  0.000  0.000  0.000  0.018
    5  0.000  0.003  0.032  0.000  0.000  0.000  0.000  0.000  0.000  0.000  0.000  0.000  0.000  0.000  0.000  0.000  0.036
    6  0.000  0.000  0.006  0.000  0.000  0.000  0.000  0.000  0.000  0.000  0.000  0.000  0.000  0.000  0.000  0.000  0.006
    7  0.000  0.000  0.000  0.000  0.000  0.000  0.000  0.000  0.000  0.000  0.000  0.000  0.000  0.000  0.000  0.000  0.000
    8  0.001  0.000  0.000  0.001  0.000  0.000  0.000  0.000  0.000  0.000  0.000  0.000  0.000  0.000  0.000  0.000  0.002
    9  0.001  0.001  0.000  0.000  0.000  0.000  0.000  0.000  0.000  0.000  0.000  0.000  0.000  0.000  0.000  0.000  0.002
   10  0.000  0.000  0.000  0.000  0.000  0.000  0.000  0.000  0.000  0.000  0.000  0.000  0.000  0.000  0.000  0.000  0.000
   11  0.000  0.005  0.002  0.000  0.000  0.000  0.000  0.000  0.000  0.000  0.000  0.000  0.000  0.000  0.000  0.000  0.007
   12  0.001  0.000  0.000  0.001  0.000  0.000  0.000  0.000  0.000  0.000  0.000  0.000  0.000  0.000  0.000  0.000  0.002
   13  0.000  0.001  0.002  0.004  0.000  0.000  0.000  0.000  0.000  0.000  0.000  0.000  0.000  0.000  0.000  0.000  0.007
   14  0.000  0.001  0.002  0.004  0.000  0.000  0.000  0.000  0.000  0.000  0.000  0.000  0.000  0.000  0.000  0.000  0.007
   15  0.000  0.001  0.033  0.003  0.000  0.000  0.000  0.000  0.000  0.000  0.000  0.000  0.000  0.000  0.000  0.000  0.036
   16  0.000  0.000  0.002  0.000  0.000  0.000  0.000  0.000  0.000  0.000  0.000  0.000  0.000  0.000  0.000  0.000  0.002
   17  0.000  0.000  0.003  0.000  0.000  0.000  0.000  0.000  0.000  0.000  0.000  0.000  0.000  0.000  0.000  0.000  0.004
   18  0.000  0.000  0.003  0.000  0.000  0.000  0.000  0.000  0.000  0.000  0.000  0.000  0.000  0.000  0.000  0.000  0.004
   19  0.000  0.000  0.003  0.000  0.000  0.000  0.000  0.000  0.000  0.000  0.000  0.000  0.000  0.000  0.000  0.000  0.004
   20  0.001  0.000  0.000  0.000  0.008  0.002  0.047  0.007  0.003  0.000  0.000  0.000  0.000  0.000  0.000  0.000  0.069
   21  0.000  0.000  0.000  0.000  0.000  0.039  0.030  0.000  0.069  0.000  0.000  0.000  0.000  0.000  0.000  0.000  0.138
   22  0.000  0.000  0.000  0.000  0.052  0.010  0.030  0.029  0.017  0.000  0.000  0.000  0.000  0.000  0.000  0.000  0.138
   23  0.000  0.000  0.000  0.000  0.000  0.000  0.053  0.000  0.000  0.001  0.000  0.000  0.000  0.000  0.000  0.000  0.054
   24  0.000  0.000  0.000  0.000  0.052  0.010  0.030  0.029  0.017  0.000  0.000  0.000  0.000  0.000  0.000  0.000  0.138
   25  0.001  0.000  0.000  0.000  0.000  0.009  0.047  0.000  0.011  0.000  0.000  0.000  0.000  0.000  0.000  0.000  0.069
   26  0.001  0.000  0.002  0.000  0.000  0.000  0.002  0.000  0.000  0.000  0.000  0.000  0.000  0.000  0.000  0.000  0.006
   27  0.002  0.000  0.001  0.000  0.000  0.000  0.000  0.000  0.000  0.000  0.000  0.000  0.000  0.000  0.000  0.000  0.003
   28  0.001  0.000  0.000  0.000  0.008  0.002  0.047  0.007  0.003  0.000  0.000  0.000  0.000  0.000  0.000  0.000  0.069
   29  0.003  0.000  0.005  0.000  0.000  0.000  0.000  0.000  0.000  0.001  0.000  0.000  0.000  0.000  0.000  0.000  0.008
   30  0.001  0.000  0.000  0.000  0.000  0.000  0.003  0.000  0.000  0.000  0.000  0.000  0.000  0.000  0.000  0.000  0.004
   31  0.003  0.000  0.001  0.000  0.000  0.000  0.000  0.000  0.000  0.000  0.000  0.000  0.000  0.000  0.000  0.000  0.004
   32  0.011  0.000  0.001  0.000  0.000  0.000  0.001  0.000  0.000  0.000  0.000  0.000  0.000  0.000  0.000  0.000  0.013
tot    0.028  0.038  0.136  0.038  0.120  0.071  0.292  0.071  0.120  0.003  0.000  0.000  0.001  0.000  0.000  0.000  0.921
```

The filled states of r²SCAN, per eV and atom, summed from VASP's projections with a Gaussian of standard deviation 0.15 eV, and the two spectra in barns per eV and atom, are below. Rows with next to no filled states are left out.

| Binding energy (eV) | O s | O p | Co s | Co p | Co d | Co f | Pb s | Pb d | At 1.5 keV | At 6 keV |
| --- | --- | --- | --- | --- | --- | --- | --- | --- | --- | --- |
| -0.4 | 0.000 | 0.001 | 0.000 | 0.000 | 0.002 | 0.000 | 0.000 | 0.000 | 17.6 | 0.106 |
| -0.2 | 0.000 | 0.012 | 0.000 | 0.001 | 0.043 | 0.000 | 0.000 | 0.000 | 71.6 | 0.423 |
| 0.0 | 0.001 | 0.065 | 0.002 | 0.004 | 0.265 | 0.002 | 0.001 | 0.000 | 190 | 1.11 |
| 0.2 | 0.002 | 0.158 | 0.005 | 0.011 | 0.665 | 0.004 | 0.002 | 0.000 | 347 | 2.01 |
| 0.4 | 0.003 | 0.211 | 0.008 | 0.014 | 0.925 | 0.004 | 0.002 | 0.000 | 477 | 2.74 |
| 0.6 | 0.003 | 0.195 | 0.008 | 0.013 | 1.000 | 0.004 | 0.002 | 0.000 | 548 | 3.09 |
| 0.8 | 0.002 | 0.167 | 0.008 | 0.012 | 1.060 | 0.004 | 0.001 | 0.000 | 576 | 3.17 |
| 1.0 | 0.002 | 0.160 | 0.009 | 0.012 | 1.111 | 0.004 | 0.001 | 0.000 | 560 | 3.02 |
| 1.2 | 0.002 | 0.128 | 0.007 | 0.010 | 0.927 | 0.004 | 0.001 | 0.000 | 483 | 2.57 |
| 1.4 | 0.001 | 0.092 | 0.004 | 0.007 | 0.635 | 0.003 | 0.001 | 0.000 | 369 | 1.96 |
| 1.6 | 0.001 | 0.076 | 0.002 | 0.006 | 0.447 | 0.002 | 0.001 | 0.000 | 267 | 1.46 |
| 1.8 | 0.001 | 0.074 | 0.002 | 0.006 | 0.288 | 0.002 | 0.001 | 0.000 | 211 | 1.24 |
| 2.0 | 0.002 | 0.090 | 0.002 | 0.008 | 0.334 | 0.003 | 0.002 | 0.000 | 209 | 1.36 |
| 2.2 | 0.003 | 0.127 | 0.003 | 0.010 | 0.446 | 0.004 | 0.006 | 0.000 | 224 | 1.58 |
| 2.4 | 0.003 | 0.167 | 0.003 | 0.011 | 0.358 | 0.005 | 0.007 | 0.000 | 210 | 1.63 |
| 2.6 | 0.002 | 0.209 | 0.002 | 0.011 | 0.242 | 0.007 | 0.006 | 0.000 | 174 | 1.53 |
| 2.8 | 0.002 | 0.236 | 0.002 | 0.013 | 0.171 | 0.007 | 0.006 | 0.001 | 147 | 1.47 |
| 3.0 | 0.002 | 0.293 | 0.003 | 0.019 | 0.155 | 0.009 | 0.006 | 0.001 | 139 | 1.52 |
| 3.2 | 0.003 | 0.336 | 0.004 | 0.025 | 0.162 | 0.011 | 0.005 | 0.001 | 142 | 1.58 |
| 3.4 | 0.003 | 0.350 | 0.005 | 0.028 | 0.157 | 0.011 | 0.003 | 0.001 | 144 | 1.61 |
| 3.6 | 0.003 | 0.343 | 0.006 | 0.028 | 0.149 | 0.011 | 0.003 | 0.001 | 143 | 1.64 |
| 3.8 | 0.004 | 0.328 | 0.008 | 0.027 | 0.139 | 0.010 | 0.003 | 0.001 | 140 | 1.69 |
| 4.0 | 0.004 | 0.317 | 0.010 | 0.026 | 0.135 | 0.009 | 0.003 | 0.001 | 139 | 1.75 |
| 4.2 | 0.003 | 0.313 | 0.011 | 0.026 | 0.134 | 0.008 | 0.002 | 0.001 | 143 | 1.81 |
| 4.4 | 0.003 | 0.338 | 0.012 | 0.028 | 0.156 | 0.008 | 0.002 | 0.001 | 157 | 1.92 |
| 4.6 | 0.003 | 0.376 | 0.014 | 0.029 | 0.192 | 0.008 | 0.003 | 0.001 | 178 | 2.07 |
| 4.8 | 0.003 | 0.424 | 0.014 | 0.027 | 0.245 | 0.007 | 0.004 | 0.001 | 201 | 2.2 |
| 5.0 | 0.003 | 0.441 | 0.013 | 0.025 | 0.279 | 0.007 | 0.003 | 0.000 | 216 | 2.25 |
| 5.2 | 0.003 | 0.442 | 0.014 | 0.025 | 0.291 | 0.006 | 0.004 | 0.000 | 215 | 2.24 |
| 5.4 | 0.003 | 0.383 | 0.015 | 0.025 | 0.242 | 0.005 | 0.004 | 0.000 | 198 | 2.16 |
| 5.6 | 0.003 | 0.310 | 0.014 | 0.023 | 0.194 | 0.004 | 0.003 | 0.000 | 180 | 2.08 |
| 5.8 | 0.003 | 0.314 | 0.014 | 0.024 | 0.202 | 0.004 | 0.003 | 0.000 | 175 | 2.09 |
| 6.0 | 0.003 | 0.340 | 0.015 | 0.030 | 0.209 | 0.003 | 0.003 | 0.000 | 178 | 2.18 |
| 6.2 | 0.003 | 0.341 | 0.016 | 0.034 | 0.193 | 0.003 | 0.003 | 0.001 | 177 | 2.3 |
| 6.4 | 0.003 | 0.331 | 0.020 | 0.035 | 0.171 | 0.003 | 0.003 | 0.001 | 173 | 2.5 |
| 6.6 | 0.004 | 0.322 | 0.031 | 0.031 | 0.154 | 0.003 | 0.002 | 0.000 | 169 | 2.8 |
| 6.8 | 0.005 | 0.311 | 0.045 | 0.025 | 0.136 | 0.002 | 0.002 | 0.000 | 161 | 3.06 |
| 7.0 | 0.005 | 0.283 | 0.050 | 0.021 | 0.114 | 0.002 | 0.002 | 0.000 | 143 | 3.01 |
| 7.2 | 0.003 | 0.205 | 0.039 | 0.016 | 0.078 | 0.001 | 0.002 | 0.000 | 115 | 2.55 |
| 7.4 | 0.002 | 0.138 | 0.025 | 0.013 | 0.056 | 0.001 | 0.002 | 0.000 | 85.9 | 1.94 |
| 7.6 | 0.002 | 0.101 | 0.019 | 0.010 | 0.048 | 0.001 | 0.002 | 0.000 | 62.7 | 1.43 |
| 7.8 | 0.001 | 0.064 | 0.012 | 0.006 | 0.031 | 0.001 | 0.002 | 0.000 | 44.8 | 1.14 |
| 8.0 | 0.001 | 0.034 | 0.007 | 0.003 | 0.016 | 0.000 | 0.005 | 0.000 | 35.7 | 1.31 |
| 8.2 | 0.001 | 0.027 | 0.004 | 0.001 | 0.010 | 0.000 | 0.026 | 0.000 | 38.2 | 1.98 |
| 8.4 | 0.001 | 0.033 | 0.004 | 0.002 | 0.013 | 0.000 | 0.048 | 0.000 | 40 | 2.34 |
| 8.6 | 0.001 | 0.019 | 0.003 | 0.001 | 0.007 | 0.000 | 0.023 | 0.000 | 28.7 | 1.72 |
| 8.8 | 0.000 | 0.004 | 0.001 | 0.000 | 0.001 | 0.000 | 0.003 | 0.000 | 12.6 | 0.748 |
| 9.0 | 0.000 | 0.000 | 0.000 | 0.000 | 0.000 | 0.000 | 0.000 | 0.000 | 3.3 | 0.192 |
| 16.0 | 0.000 | 0.000 | 0.000 | 0.000 | 0.000 | 0.000 | 0.000 | 0.001 | 139 | 5.52 |
| 16.2 | 0.001 | 0.000 | 0.000 | 0.000 | 0.000 | 0.000 | 0.000 | 0.038 | 586 | 23.3 |
| 16.4 | 0.006 | 0.001 | 0.000 | 0.000 | 0.000 | 0.000 | 0.000 | 0.376 | 1370 | 54.2 |
| 16.6 | 0.009 | 0.001 | 0.000 | 0.000 | 0.001 | 0.000 | 0.000 | 0.738 | 1770 | 70.1 |
| 16.8 | 0.003 | 0.000 | 0.000 | 0.000 | 0.000 | 0.000 | 0.000 | 0.310 | 1270 | 50.5 |
| 17.0 | 0.000 | 0.000 | 0.000 | 0.000 | 0.000 | 0.000 | 0.000 | 0.028 | 509 | 20.2 |
| 18.6 | 0.003 | 0.000 | 0.000 | 0.000 | 0.000 | 0.000 | 0.000 | 0.000 | 47 | 0.919 |
| 18.8 | 0.063 | 0.000 | 0.000 | 0.003 | 0.004 | 0.001 | 0.000 | 0.000 | 174 | 3.41 |
| 19.0 | 0.332 | 0.001 | 0.003 | 0.014 | 0.021 | 0.003 | 0.000 | 0.001 | 400 | 7.91 |
| 19.2 | 0.615 | 0.001 | 0.006 | 0.027 | 0.036 | 0.007 | 0.000 | 0.005 | 618 | 12.3 |
| 19.4 | 0.631 | 0.001 | 0.006 | 0.028 | 0.035 | 0.007 | 0.001 | 0.008 | 709 | 14.2 |
| 19.6 | 0.561 | 0.001 | 0.006 | 0.026 | 0.030 | 0.007 | 0.001 | 0.004 | 692 | 13.9 |
| 19.8 | 0.565 | 0.001 | 0.009 | 0.027 | 0.029 | 0.007 | 0.000 | 0.001 | 629 | 12.5 |
| 20.0 | 0.467 | 0.001 | 0.012 | 0.022 | 0.021 | 0.005 | 0.000 | 0.001 | 516 | 10.3 |
| 20.2 | 0.268 | 0.001 | 0.012 | 0.014 | 0.008 | 0.003 | 0.000 | 0.000 | 375 | 7.64 |
| 20.4 | 0.202 | 0.001 | 0.014 | 0.010 | 0.004 | 0.002 | 0.000 | 0.000 | 268 | 5.61 |
| 20.6 | 0.159 | 0.001 | 0.014 | 0.007 | 0.002 | 0.001 | 0.000 | 0.000 | 205 | 4.4 |
| 20.8 | 0.123 | 0.001 | 0.013 | 0.005 | 0.002 | 0.001 | 0.000 | 0.000 | 167 | 3.66 |
| 21.0 | 0.119 | 0.001 | 0.014 | 0.004 | 0.001 | 0.000 | 0.000 | 0.000 | 140 | 3.13 |
| 21.2 | 0.097 | 0.001 | 0.012 | 0.002 | 0.001 | 0.000 | 0.000 | 0.000 | 109 | 2.44 |
| 21.4 | 0.049 | 0.000 | 0.007 | 0.001 | 0.000 | 0.000 | 0.000 | 0.000 | 66.3 | 1.5 |
| 21.6 | 0.012 | 0.000 | 0.002 | 0.000 | 0.000 | 0.000 | 0.000 | 0.000 | 29 | 0.661 |
| 21.8 | 0.001 | 0.000 | 0.000 | 0.000 | 0.000 | 0.000 | 0.000 | 0.000 | 8.56 | 0.196 |

The peaks at 1.5 keV are below. A peak's place in LAK is the energy that has the same share of the electrons above it.

| Phase | Binding energy (eV) | In LAK (eV) | Height (b/eV per atom) | Made of |
| --- | --- | --- | --- | --- |
| S2 | 0.8 ± 0.1 | 0.9 | 576 | Co d 93% |
| S2 | 5.1 ± 0.1 | 5.0 | 217 | Co d 64%, O p 16% |
| S2 | 16.6 ± <0.1 | 16.6 | 1770 | Pb d 100% |
| S2 | 19.5 ± 0.4 | 19.9 | 709 | O s 91% |

### Co2O3, a competing phase

In r²SCAN, on a 7×7×6 mesh, the highest filled level is at 7.0568 eV. The settings and the last cycles are below, and then, as a sample of VASP's projections, those of the highest filled band at the first k-point. The atoms are 6 O, 4 Co, in that order.

```
ENCUT = 500
ISMEAR = 0
SIGMA = 0.03
METAGGA = R2SCAN
LORBIT = 1
RWIGS = 0.85 1.26

       N       E                     dE             d eps       ncg     rms          rms(c)
DAV:   7    -0.106734536440E+03   -0.26341E-04   -0.68992E-05 12560   0.186E-01    0.900E-03
DAV:   8    -0.106734529842E+03    0.65979E-05   -0.64878E-06  6824   0.982E-02
   1 F= -.10673453E+03 E0= -.10673453E+03  d E =-.159916E-23

band    52 # energy    7.05684894 # occ.  2.00000000
ion      s     py     pz     px    dxy    dyz    dz2    dxz  x2-y2  fy3x2   fxyz   fyz2    fz3   fxz2   fzx2    fx3    tot
    1  0.000  0.001  0.015  0.003  0.000  0.000  0.000  0.000  0.000  0.000  0.000  0.000  0.000  0.000  0.000  0.000  0.019
    2  0.000  0.004  0.015  0.000  0.000  0.000  0.000  0.000  0.000  0.000  0.000  0.000  0.000  0.000  0.000  0.000  0.019
    3  0.000  0.001  0.015  0.003  0.000  0.000  0.000  0.000  0.000  0.000  0.000  0.000  0.000  0.000  0.000  0.000  0.019
    4  0.000  0.004  0.015  0.000  0.000  0.000  0.000  0.000  0.000  0.000  0.000  0.000  0.000  0.000  0.000  0.000  0.019
    5  0.000  0.001  0.015  0.003  0.000  0.000  0.000  0.000  0.000  0.000  0.000  0.000  0.000  0.000  0.000  0.000  0.019
    6  0.000  0.001  0.015  0.003  0.000  0.000  0.000  0.000  0.000  0.000  0.000  0.000  0.000  0.000  0.000  0.000  0.019
    7  0.004  0.000  0.001  0.000  0.000  0.000  0.207  0.000  0.000  0.000  0.000  0.000  0.000  0.000  0.000  0.000  0.212
    8  0.004  0.000  0.001  0.000  0.000  0.000  0.207  0.000  0.000  0.000  0.000  0.000  0.000  0.000  0.000  0.000  0.212
    9  0.004  0.000  0.001  0.000  0.000  0.000  0.207  0.000  0.000  0.000  0.000  0.000  0.000  0.000  0.000  0.000  0.212
   10  0.004  0.000  0.001  0.000  0.000  0.000  0.207  0.000  0.000  0.000  0.000  0.000  0.000  0.000  0.000  0.000  0.212
tot    0.014  0.012  0.094  0.012  0.000  0.000  0.830  0.000  0.000  0.000  0.000  0.000  0.002  0.000  0.000  0.000  0.965
```

In LAK, on a 7×7×6 mesh, the highest filled level is at 7.0715 eV. The settings and the last cycles are below, and then, as a sample of VASP's projections, those of the highest filled band at the first k-point. The atoms are 6 O, 4 Co, in that order.

```
ENCUT = 500
ISMEAR = 0
SIGMA = 0.03
METAGGA = LAK
LORBIT = 1
RWIGS = 0.85 1.26

       N       E                     dE             d eps       ncg     rms          rms(c)
DAV:   8    -0.241208549253E+02    0.12055E-03   -0.20641E-05  7168   0.197E-01    0.682E-03
DAV:   9    -0.241208508913E+02    0.40340E-05   -0.11203E-05  7960   0.981E-02
   1 F= -.24120851E+02 E0= -.24120851E+02  d E =-.151825E-24

band    52 # energy    7.07153731 # occ.  2.00000000
ion      s     py     pz     px    dxy    dyz    dz2    dxz  x2-y2  fy3x2   fxyz   fyz2    fz3   fxz2   fzx2    fx3    tot
    1  0.000  0.001  0.016  0.003  0.000  0.000  0.000  0.000  0.000  0.000  0.000  0.000  0.000  0.000  0.000  0.000  0.020
    2  0.000  0.004  0.016  0.000  0.000  0.000  0.000  0.000  0.000  0.000  0.000  0.000  0.000  0.000  0.000  0.000  0.020
    3  0.000  0.001  0.016  0.003  0.000  0.000  0.000  0.000  0.000  0.000  0.000  0.000  0.000  0.000  0.000  0.000  0.020
    4  0.000  0.004  0.016  0.000  0.000  0.000  0.000  0.000  0.000  0.000  0.000  0.000  0.000  0.000  0.000  0.000  0.020
    5  0.000  0.001  0.016  0.003  0.000  0.000  0.000  0.000  0.000  0.000  0.000  0.000  0.000  0.000  0.000  0.000  0.020
    6  0.000  0.001  0.016  0.003  0.000  0.000  0.000  0.000  0.000  0.000  0.000  0.000  0.000  0.000  0.000  0.000  0.020
    7  0.004  0.000  0.001  0.000  0.000  0.000  0.206  0.000  0.000  0.000  0.000  0.000  0.000  0.000  0.000  0.000  0.210
    8  0.004  0.000  0.001  0.000  0.000  0.000  0.206  0.000  0.000  0.000  0.000  0.000  0.000  0.000  0.000  0.000  0.210
    9  0.004  0.000  0.001  0.000  0.000  0.000  0.206  0.000  0.000  0.000  0.000  0.000  0.000  0.000  0.000  0.000  0.210
   10  0.004  0.000  0.001  0.000  0.000  0.000  0.206  0.000  0.000  0.000  0.000  0.000  0.000  0.000  0.000  0.000  0.210
tot    0.014  0.012  0.098  0.012  0.000  0.000  0.823  0.000  0.000  0.000  0.000  0.000  0.002  0.000  0.000  0.000  0.962
```

The filled states of r²SCAN, per eV and atom, summed from VASP's projections with a Gaussian of standard deviation 0.15 eV, and the two spectra in barns per eV and atom, are below. Rows with next to no filled states are left out.

| Binding energy (eV) | O s | O p | O d | Co s | Co p | Co d | Co f | At 1.5 keV | At 6 keV |
| --- | --- | --- | --- | --- | --- | --- | --- | --- | --- |
| -0.4 | 0.000 | 0.000 | 0.000 | 0.000 | 0.000 | 0.001 | 0.000 | 15.2 | 0.0778 |
| -0.2 | 0.000 | 0.005 | 0.000 | 0.000 | 0.000 | 0.026 | 0.000 | 74.4 | 0.383 |
| 0.0 | 0.000 | 0.055 | 0.001 | 0.002 | 0.005 | 0.262 | 0.002 | 226 | 1.17 |
| 0.2 | 0.001 | 0.188 | 0.002 | 0.007 | 0.017 | 0.885 | 0.007 | 450 | 2.33 |
| 0.4 | 0.002 | 0.240 | 0.003 | 0.011 | 0.021 | 1.272 | 0.009 | 646 | 3.32 |
| 0.6 | 0.003 | 0.216 | 0.004 | 0.011 | 0.018 | 1.416 | 0.008 | 759 | 3.83 |
| 0.8 | 0.003 | 0.166 | 0.005 | 0.010 | 0.014 | 1.529 | 0.006 | 803 | 3.97 |
| 1.0 | 0.003 | 0.118 | 0.005 | 0.010 | 0.012 | 1.621 | 0.004 | 755 | 3.66 |
| 1.2 | 0.002 | 0.068 | 0.004 | 0.006 | 0.007 | 1.117 | 0.003 | 598 | 2.85 |
| 1.4 | 0.001 | 0.043 | 0.003 | 0.002 | 0.003 | 0.625 | 0.002 | 425 | 1.98 |
| 1.6 | 0.001 | 0.046 | 0.004 | 0.001 | 0.004 | 0.627 | 0.003 | 313 | 1.42 |
| 1.8 | 0.001 | 0.029 | 0.003 | 0.001 | 0.003 | 0.454 | 0.002 | 214 | 0.959 |
| 2.0 | 0.000 | 0.007 | 0.001 | 0.000 | 0.001 | 0.121 | 0.000 | 107 | 0.48 |
| 2.2 | 0.000 | 0.003 | 0.000 | 0.000 | 0.000 | 0.010 | 0.000 | 39.5 | 0.195 |
| 2.4 | 0.000 | 0.028 | 0.000 | 0.000 | 0.001 | 0.011 | 0.001 | 29.4 | 0.217 |
| 2.6 | 0.000 | 0.141 | 0.000 | 0.002 | 0.007 | 0.052 | 0.006 | 59 | 0.494 |
| 2.8 | 0.002 | 0.370 | 0.001 | 0.007 | 0.018 | 0.135 | 0.013 | 98.1 | 0.835 |
| 3.0 | 0.002 | 0.398 | 0.001 | 0.006 | 0.022 | 0.142 | 0.013 | 117 | 1.01 |
| 3.2 | 0.002 | 0.340 | 0.001 | 0.004 | 0.023 | 0.108 | 0.011 | 120 | 1.06 |
| 3.4 | 0.002 | 0.381 | 0.001 | 0.005 | 0.030 | 0.114 | 0.012 | 128 | 1.19 |
| 3.6 | 0.003 | 0.449 | 0.001 | 0.007 | 0.040 | 0.133 | 0.014 | 143 | 1.38 |
| 3.8 | 0.003 | 0.476 | 0.001 | 0.008 | 0.043 | 0.149 | 0.014 | 151 | 1.5 |
| 4.0 | 0.003 | 0.424 | 0.001 | 0.009 | 0.035 | 0.151 | 0.012 | 146 | 1.46 |
| 4.2 | 0.003 | 0.344 | 0.001 | 0.009 | 0.026 | 0.133 | 0.010 | 129 | 1.31 |
| 4.4 | 0.003 | 0.255 | 0.001 | 0.009 | 0.017 | 0.106 | 0.008 | 111 | 1.17 |
| 4.6 | 0.002 | 0.229 | 0.001 | 0.010 | 0.015 | 0.101 | 0.007 | 106 | 1.12 |
| 4.8 | 0.002 | 0.252 | 0.001 | 0.010 | 0.018 | 0.117 | 0.007 | 120 | 1.17 |
| 5.0 | 0.002 | 0.308 | 0.001 | 0.009 | 0.019 | 0.178 | 0.007 | 153 | 1.29 |
| 5.2 | 0.001 | 0.418 | 0.001 | 0.008 | 0.020 | 0.294 | 0.008 | 191 | 1.44 |
| 5.4 | 0.002 | 0.433 | 0.001 | 0.008 | 0.023 | 0.310 | 0.008 | 209 | 1.54 |
| 5.6 | 0.003 | 0.407 | 0.001 | 0.008 | 0.028 | 0.273 | 0.007 | 203 | 1.59 |
| 5.8 | 0.003 | 0.372 | 0.001 | 0.009 | 0.031 | 0.229 | 0.007 | 185 | 1.6 |
| 6.0 | 0.003 | 0.324 | 0.001 | 0.010 | 0.034 | 0.179 | 0.005 | 167 | 1.6 |
| 6.2 | 0.003 | 0.309 | 0.001 | 0.012 | 0.036 | 0.156 | 0.004 | 156 | 1.65 |
| 6.4 | 0.003 | 0.321 | 0.001 | 0.013 | 0.041 | 0.155 | 0.004 | 154 | 1.76 |
| 6.6 | 0.003 | 0.328 | 0.000 | 0.015 | 0.046 | 0.147 | 0.003 | 152 | 1.93 |
| 6.8 | 0.004 | 0.300 | 0.000 | 0.019 | 0.043 | 0.122 | 0.003 | 148 | 2.22 |
| 7.0 | 0.005 | 0.264 | 0.000 | 0.035 | 0.031 | 0.100 | 0.003 | 152 | 2.79 |
| 7.2 | 0.007 | 0.325 | 0.000 | 0.060 | 0.029 | 0.120 | 0.003 | 163 | 3.47 |
| 7.4 | 0.005 | 0.328 | 0.000 | 0.068 | 0.029 | 0.116 | 0.003 | 162 | 3.74 |
| 7.6 | 0.003 | 0.271 | 0.000 | 0.064 | 0.021 | 0.090 | 0.002 | 135 | 3.3 |
| 7.8 | 0.001 | 0.154 | 0.000 | 0.042 | 0.010 | 0.048 | 0.001 | 87.4 | 2.26 |
| 8.0 | 0.000 | 0.046 | 0.000 | 0.014 | 0.002 | 0.013 | 0.000 | 41.5 | 1.13 |
| 8.2 | 0.000 | 0.007 | 0.000 | 0.002 | 0.000 | 0.002 | 0.000 | 13.7 | 0.392 |
| 8.4 | 0.000 | 0.000 | 0.000 | 0.000 | 0.000 | 0.000 | 0.000 | 3.06 | 0.0915 |
| 19.0 | 0.002 | 0.000 | 0.000 | 0.000 | 0.000 | 0.000 | 0.000 | 70.1 | 1.34 |
| 19.2 | 0.070 | 0.000 | 0.000 | 0.000 | 0.003 | 0.006 | 0.001 | 293 | 5.6 |
| 19.4 | 0.596 | 0.000 | 0.000 | 0.003 | 0.024 | 0.045 | 0.007 | 705 | 13.5 |
| 19.6 | 1.232 | 0.001 | 0.000 | 0.009 | 0.057 | 0.082 | 0.016 | 1010 | 19.5 |
| 19.8 | 0.861 | 0.001 | 0.000 | 0.012 | 0.046 | 0.045 | 0.012 | 910 | 17.7 |
| 20.0 | 0.368 | 0.001 | 0.000 | 0.010 | 0.023 | 0.013 | 0.005 | 585 | 11.5 |
| 20.2 | 0.215 | 0.001 | 0.000 | 0.010 | 0.014 | 0.006 | 0.002 | 353 | 7.14 |
| 20.4 | 0.209 | 0.001 | 0.000 | 0.014 | 0.012 | 0.005 | 0.002 | 273 | 5.67 |
| 20.6 | 0.215 | 0.001 | 0.000 | 0.018 | 0.011 | 0.004 | 0.002 | 252 | 5.36 |
| 20.8 | 0.196 | 0.001 | 0.000 | 0.019 | 0.009 | 0.003 | 0.001 | 226 | 4.88 |
| 21.0 | 0.144 | 0.001 | 0.000 | 0.017 | 0.005 | 0.002 | 0.001 | 182 | 4 |
| 21.2 | 0.103 | 0.000 | 0.000 | 0.014 | 0.003 | 0.001 | 0.001 | 134 | 3 |
| 21.4 | 0.072 | 0.000 | 0.000 | 0.011 | 0.002 | 0.000 | 0.000 | 91.5 | 2.08 |
| 21.6 | 0.041 | 0.000 | 0.000 | 0.007 | 0.001 | 0.000 | 0.000 | 54.3 | 1.25 |
| 21.8 | 0.013 | 0.000 | 0.000 | 0.002 | 0.000 | 0.000 | 0.000 | 25.1 | 0.583 |
| 22.0 | 0.001 | 0.000 | 0.000 | 0.000 | 0.000 | 0.000 | 0.000 | 8.04 | 0.188 |

The peaks at 1.5 keV are below. A peak's place in LAK is the energy that has the same share of the electrons above it.

| Phase | Binding energy (eV) | In LAK (eV) | Height (b/eV per atom) | Made of |
| --- | --- | --- | --- | --- |
| Co2O3 | 0.8 ± <0.1 | 0.8 | 803 | Co d 95% |
| Co2O3 | 5.4 ± 0.3 | 5.1 | 209 | Co d 70%, O p 16% |
| Co2O3 | 19.7 ± 0.2 | 19.9 | 1010 | O s 93% |

### Co3O4, a competing phase

In r²SCAN, on a 6×6×6 mesh, the highest filled level is at 6.6600 eV. The settings and the last cycles are below, and then, as a sample of VASP's projections, those of the highest filled band of spin up at the first k-point. The atoms are 8 O, 6 Co, in that order.

```
ENCUT = 500
ISMEAR = 0
SIGMA = 0.03
ISPIN = 2
METAGGA = R2SCAN
LORBIT = 1
RWIGS = 0.85 1.26

       N       E                     dE             d eps       ncg     rms          rms(c)
DAV:  17    -0.153348115224E+03   -0.57440E-04   -0.21338E-04  9600   0.334E-01    0.287E-02
DAV:  18    -0.153348124834E+03   -0.96104E-05   -0.39337E-05  5376   0.146E-01
   1 F= -.15334812E+03 E0= -.15334812E+03  d E =-.578246E-15  mag=     5.9999

band    78 # energy    5.96475988 # occ.  1.00000000
ion      s     py     pz     px    dxy    dyz    dz2    dxz  x2-y2  fy3x2   fxyz   fyz2    fz3   fxz2   fzx2    fx3    tot
    1  0.000  0.005  0.000  0.005  0.000  0.000  0.000  0.000  0.000  0.000  0.000  0.000  0.000  0.000  0.000  0.000  0.011
    2  0.000  0.000  0.006  0.000  0.000  0.000  0.000  0.000  0.000  0.000  0.000  0.000  0.000  0.000  0.000  0.000  0.006
    3  0.000  0.000  0.006  0.000  0.000  0.000  0.000  0.000  0.000  0.000  0.000  0.000  0.000  0.000  0.000  0.000  0.006
    4  0.000  0.005  0.000  0.005  0.000  0.000  0.000  0.000  0.000  0.000  0.000  0.000  0.000  0.000  0.000  0.000  0.011
    5  0.000  0.000  0.006  0.000  0.000  0.000  0.000  0.000  0.000  0.000  0.000  0.000  0.000  0.000  0.000  0.000  0.006
    6  0.000  0.005  0.000  0.005  0.000  0.000  0.000  0.000  0.000  0.000  0.000  0.000  0.000  0.000  0.000  0.000  0.011
    7  0.000  0.005  0.000  0.005  0.000  0.000  0.000  0.000  0.000  0.000  0.000  0.000  0.000  0.000  0.000  0.000  0.011
    8  0.000  0.000  0.006  0.000  0.000  0.000  0.000  0.000  0.000  0.000  0.000  0.000  0.000  0.000  0.000  0.000  0.006
    9  0.010  0.000  0.000  0.000  0.158  0.001  0.000  0.001  0.000  0.000  0.000  0.000  0.000  0.000  0.000  0.000  0.168
   10  0.000  0.000  0.000  0.000  0.000  0.138  0.000  0.139  0.000  0.000  0.000  0.000  0.000  0.000  0.000  0.000  0.277
   11  0.010  0.000  0.000  0.000  0.158  0.001  0.000  0.001  0.000  0.000  0.000  0.000  0.000  0.000  0.000  0.000  0.169
   12  0.000  0.000  0.000  0.000  0.000  0.139  0.000  0.138  0.000  0.000  0.000  0.000  0.000  0.000  0.000  0.000  0.277
   13  0.000  0.001  0.000  0.001  0.000  0.000  0.000  0.000  0.000  0.000  0.000  0.000  0.000  0.000  0.000  0.000  0.002
   14  0.000  0.001  0.000  0.001  0.000  0.000  0.000  0.000  0.000  0.000  0.000  0.000  0.000  0.000  0.000  0.000  0.002
tot    0.019  0.023  0.023  0.023  0.316  0.278  0.000  0.278  0.000  0.000  0.000  0.000  0.000  0.000  0.000  0.000  0.963
```

In LAK, on a 6×6×6 mesh, the highest filled level is at 6.9901 eV. The settings and the last cycles are below, and then, as a sample of VASP's projections, those of the highest filled band of spin up at the first k-point. The atoms are 8 O, 6 Co, in that order.

```
ENCUT = 500
ISMEAR = 0
SIGMA = 0.03
ISPIN = 2
METAGGA = LAK
LORBIT = 1
RWIGS = 0.85 1.26

       N       E                     dE             d eps       ncg     rms          rms(c)
DAV:  19    -0.311189750872E+02   -0.23501E-04   -0.23035E-05  5216   0.949E-02    0.704E-03
DAV:  20    -0.311189852873E+02   -0.10200E-04   -0.87720E-06  4608   0.720E-02
   1 F= -.31118985E+02 E0= -.31118985E+02  d E =-.112282E-78  mag=     6.0000

band    78 # energy    6.04547435 # occ.  1.00000000
ion      s     py     pz     px    dxy    dyz    dz2    dxz  x2-y2  fy3x2   fxyz   fyz2    fz3   fxz2   fzx2    fx3    tot
    1  0.000  0.000  0.040  0.000  0.000  0.000  0.000  0.000  0.000  0.000  0.000  0.000  0.000  0.000  0.000  0.000  0.040
    2  0.000  0.005  0.045  0.001  0.000  0.000  0.000  0.000  0.000  0.000  0.000  0.000  0.000  0.000  0.000  0.000  0.051
    3  0.000  0.001  0.045  0.005  0.000  0.000  0.000  0.000  0.000  0.000  0.000  0.000  0.000  0.000  0.000  0.000  0.051
    4  0.000  0.007  0.051  0.007  0.000  0.000  0.000  0.000  0.000  0.000  0.000  0.000  0.000  0.000  0.000  0.000  0.066
    5  0.000  0.001  0.045  0.005  0.000  0.000  0.000  0.000  0.000  0.000  0.000  0.000  0.000  0.000  0.000  0.000  0.051
    6  0.000  0.007  0.051  0.007  0.000  0.000  0.000  0.000  0.000  0.000  0.000  0.000  0.000  0.000  0.000  0.000  0.066
    7  0.000  0.000  0.040  0.000  0.000  0.000  0.000  0.000  0.000  0.000  0.000  0.000  0.000  0.000  0.000  0.000  0.040
    8  0.000  0.005  0.045  0.001  0.000  0.000  0.000  0.000  0.000  0.000  0.000  0.000  0.000  0.000  0.000  0.000  0.051
    9  0.000  0.000  0.002  0.000  0.000  0.000  0.000  0.000  0.000  0.000  0.000  0.000  0.005  0.000  0.000  0.000  0.007
   10  0.000  0.000  0.002  0.000  0.000  0.000  0.000  0.000  0.000  0.000  0.000  0.000  0.004  0.000  0.000  0.000  0.006
   11  0.000  0.000  0.002  0.000  0.000  0.000  0.000  0.000  0.000  0.000  0.000  0.000  0.005  0.000  0.000  0.000  0.007
   12  0.000  0.000  0.002  0.000  0.000  0.000  0.000  0.000  0.000  0.000  0.000  0.000  0.005  0.000  0.000  0.000  0.008
   13 -0.000  0.000  0.010  0.000  0.211  0.004  0.000  0.004  0.000  0.000  0.000  0.000  0.001  0.000  0.000  0.000  0.231
   14 -0.000  0.000  0.010  0.000  0.211  0.004  0.000  0.004  0.000  0.000  0.000  0.000  0.001  0.000  0.000  0.000  0.231
tot    0.000  0.026  0.391  0.026  0.422  0.008  0.000  0.008  0.000  0.000  0.000  0.001  0.021  0.001  0.000  0.000  0.907
```

The filled states of r²SCAN, per eV and atom, summed from VASP's projections with a Gaussian of standard deviation 0.15 eV, and the two spectra in barns per eV and atom, are below. Rows with next to no filled states are left out.

| Binding energy (eV) | O s | O p | O d | Co s | Co p | Co d | Co f | At 1.5 keV | At 6 keV |
| --- | --- | --- | --- | --- | --- | --- | --- | --- | --- |
| -0.4 | 0.000 | 0.000 | 0.000 | 0.000 | 0.000 | 0.002 | 0.000 | 19 | 0.0953 |
| -0.2 | 0.000 | 0.008 | 0.000 | 0.000 | 0.001 | 0.050 | 0.000 | 76.6 | 0.39 |
| 0.0 | 0.001 | 0.049 | 0.001 | 0.002 | 0.005 | 0.293 | 0.002 | 202 | 1.04 |
| 0.2 | 0.002 | 0.120 | 0.001 | 0.006 | 0.012 | 0.709 | 0.004 | 374 | 1.96 |
| 0.4 | 0.003 | 0.169 | 0.002 | 0.010 | 0.019 | 1.010 | 0.005 | 539 | 2.83 |
| 0.6 | 0.002 | 0.164 | 0.002 | 0.011 | 0.019 | 1.183 | 0.004 | 682 | 3.53 |
| 0.8 | 0.002 | 0.158 | 0.003 | 0.013 | 0.015 | 1.612 | 0.004 | 785 | 3.98 |
| 1.0 | 0.002 | 0.143 | 0.004 | 0.014 | 0.013 | 1.653 | 0.004 | 759 | 3.8 |
| 1.2 | 0.001 | 0.094 | 0.004 | 0.007 | 0.009 | 1.060 | 0.003 | 591 | 2.92 |
| 1.4 | 0.001 | 0.064 | 0.002 | 0.003 | 0.007 | 0.604 | 0.002 | 411 | 2.01 |
| 1.6 | 0.001 | 0.066 | 0.002 | 0.002 | 0.008 | 0.502 | 0.002 | 330 | 1.6 |
| 1.8 | 0.002 | 0.067 | 0.002 | 0.002 | 0.009 | 0.608 | 0.002 | 334 | 1.63 |
| 2.0 | 0.004 | 0.074 | 0.002 | 0.003 | 0.011 | 0.724 | 0.002 | 340 | 1.67 |
| 2.2 | 0.004 | 0.061 | 0.002 | 0.003 | 0.009 | 0.585 | 0.002 | 287 | 1.42 |
| 2.4 | 0.002 | 0.025 | 0.001 | 0.001 | 0.004 | 0.288 | 0.001 | 194 | 0.966 |
| 2.6 | 0.002 | 0.015 | 0.001 | 0.001 | 0.002 | 0.189 | 0.001 | 121 | 0.609 |
| 2.8 | 0.001 | 0.043 | 0.001 | 0.000 | 0.004 | 0.127 | 0.002 | 80.7 | 0.457 |
| 3.0 | 0.001 | 0.143 | 0.000 | 0.000 | 0.011 | 0.051 | 0.006 | 65.1 | 0.482 |
| 3.2 | 0.001 | 0.268 | 0.000 | 0.002 | 0.022 | 0.046 | 0.010 | 69.8 | 0.647 |
| 3.4 | 0.001 | 0.348 | 0.000 | 0.004 | 0.030 | 0.059 | 0.013 | 84.3 | 0.851 |
| 3.6 | 0.002 | 0.347 | 0.000 | 0.005 | 0.029 | 0.081 | 0.013 | 96.1 | 0.993 |
| 3.8 | 0.002 | 0.316 | 0.000 | 0.007 | 0.025 | 0.099 | 0.012 | 100 | 1.06 |
| 4.0 | 0.002 | 0.261 | 0.000 | 0.009 | 0.019 | 0.093 | 0.009 | 101 | 1.12 |
| 4.2 | 0.002 | 0.263 | 0.000 | 0.012 | 0.019 | 0.098 | 0.009 | 108 | 1.27 |
| 4.4 | 0.002 | 0.308 | 0.000 | 0.015 | 0.025 | 0.110 | 0.009 | 129 | 1.53 |
| 4.6 | 0.003 | 0.406 | 0.001 | 0.018 | 0.035 | 0.153 | 0.011 | 167 | 1.84 |
| 4.8 | 0.002 | 0.504 | 0.001 | 0.017 | 0.037 | 0.234 | 0.011 | 219 | 2.11 |
| 5.0 | 0.002 | 0.665 | 0.001 | 0.015 | 0.038 | 0.384 | 0.011 | 263 | 2.27 |
| 5.2 | 0.002 | 0.658 | 0.001 | 0.016 | 0.039 | 0.388 | 0.010 | 262 | 2.23 |
| 5.4 | 0.002 | 0.427 | 0.001 | 0.016 | 0.030 | 0.243 | 0.007 | 221 | 1.95 |
| 5.6 | 0.001 | 0.305 | 0.001 | 0.012 | 0.020 | 0.207 | 0.005 | 184 | 1.64 |
| 5.8 | 0.001 | 0.315 | 0.001 | 0.011 | 0.019 | 0.241 | 0.004 | 169 | 1.5 |
| 6.0 | 0.002 | 0.298 | 0.001 | 0.010 | 0.021 | 0.201 | 0.003 | 163 | 1.53 |
| 6.2 | 0.002 | 0.323 | 0.000 | 0.014 | 0.031 | 0.175 | 0.003 | 162 | 1.78 |
| 6.4 | 0.003 | 0.373 | 0.000 | 0.020 | 0.043 | 0.161 | 0.003 | 166 | 2.21 |
| 6.6 | 0.004 | 0.372 | 0.000 | 0.034 | 0.040 | 0.139 | 0.003 | 169 | 2.76 |
| 6.8 | 0.005 | 0.349 | 0.000 | 0.052 | 0.029 | 0.123 | 0.003 | 169 | 3.25 |
| 7.0 | 0.005 | 0.350 | 0.000 | 0.062 | 0.026 | 0.121 | 0.003 | 161 | 3.38 |
| 7.2 | 0.004 | 0.276 | 0.000 | 0.049 | 0.023 | 0.093 | 0.002 | 138 | 2.98 |
| 7.4 | 0.003 | 0.207 | 0.000 | 0.034 | 0.021 | 0.074 | 0.002 | 107 | 2.25 |
| 7.6 | 0.002 | 0.130 | 0.000 | 0.020 | 0.013 | 0.052 | 0.001 | 75 | 1.53 |
| 7.8 | 0.002 | 0.079 | 0.000 | 0.012 | 0.007 | 0.036 | 0.001 | 50.1 | 0.996 |
| 8.0 | 0.001 | 0.054 | 0.000 | 0.010 | 0.004 | 0.025 | 0.001 | 33 | 0.67 |
| 8.2 | 0.001 | 0.033 | 0.000 | 0.007 | 0.002 | 0.014 | 0.000 | 20.9 | 0.453 |
| 8.4 | 0.000 | 0.018 | 0.000 | 0.005 | 0.001 | 0.008 | 0.000 | 11.9 | 0.278 |
| 8.6 | 0.000 | 0.007 | 0.000 | 0.002 | 0.000 | 0.003 | 0.000 | 5.61 | 0.139 |
| 8.8 | 0.000 | 0.001 | 0.000 | 0.000 | 0.000 | 0.000 | 0.000 | 1.99 | 0.0516 |
| 19.2 | 0.003 | 0.000 | 0.000 | 0.000 | 0.000 | 0.000 | 0.000 | 79.7 | 1.53 |
| 19.4 | 0.094 | 0.000 | 0.000 | 0.000 | 0.004 | 0.006 | 0.001 | 312 | 6.01 |
| 19.6 | 0.628 | 0.000 | 0.000 | 0.003 | 0.028 | 0.038 | 0.007 | 723 | 14 |
| 19.8 | 1.218 | 0.001 | 0.000 | 0.012 | 0.054 | 0.071 | 0.014 | 1020 | 19.8 |
| 20.0 | 0.894 | 0.001 | 0.000 | 0.016 | 0.039 | 0.045 | 0.011 | 911 | 17.8 |
| 20.2 | 0.346 | 0.001 | 0.000 | 0.010 | 0.017 | 0.012 | 0.005 | 569 | 11.3 |
| 20.4 | 0.179 | 0.001 | 0.000 | 0.009 | 0.011 | 0.003 | 0.002 | 320 | 6.49 |
| 20.6 | 0.186 | 0.001 | 0.000 | 0.012 | 0.011 | 0.002 | 0.002 | 228 | 4.75 |
| 20.8 | 0.152 | 0.001 | 0.000 | 0.013 | 0.008 | 0.002 | 0.001 | 200 | 4.28 |
| 21.0 | 0.157 | 0.001 | 0.000 | 0.017 | 0.006 | 0.002 | 0.001 | 185 | 4.05 |
| 21.2 | 0.148 | 0.001 | 0.000 | 0.018 | 0.004 | 0.002 | 0.001 | 158 | 3.51 |
| 21.4 | 0.086 | 0.000 | 0.000 | 0.012 | 0.002 | 0.001 | 0.000 | 108 | 2.41 |
| 21.6 | 0.029 | 0.000 | 0.000 | 0.004 | 0.000 | 0.000 | 0.000 | 53.3 | 1.21 |
| 21.8 | 0.004 | 0.000 | 0.000 | 0.001 | 0.000 | 0.000 | 0.000 | 18.4 | 0.42 |

The peaks at 1.5 keV are below. A peak's place in LAK is the energy that has the same share of the electrons above it.

| Phase | Binding energy (eV) | In LAK (eV) | Height (b/eV per atom) | Made of |
| --- | --- | --- | --- | --- |
| Co3O4 | 0.9 ± 0.3 | 1.2 | 793 | Co d 95% |
| Co3O4 | 5.1 ± <0.1 | 5.1 | 270 | Co d 65%, O p 18%, Co p 11% |
| Co3O4 | 19.8 ± 0.6 | 20.4 | 1020 | O s 94% |

### PbO2, a competing phase

In r²SCAN, on a 8×7×6 mesh, the Fermi level is at 2.1788 eV. The settings and the last cycles are below, and then, as a sample of VASP's projections, those of the highest filled band at the first k-point. The atoms are 8 O, 4 Pb, in that order.

```
ENCUT = 500
ISMEAR = 0
SIGMA = 0.1
METAGGA = R2SCAN
LORBIT = 1
RWIGS = 0.85 1.45

       N       E                     dE             d eps       ncg     rms          rms(c)
DAV:   7    -0.283739852864E+03   -0.30856E-04   -0.84312E-06  8268   0.366E-02    0.199E-03
DAV:   8    -0.283739860822E+03   -0.79581E-05   -0.60876E-06  8296   0.349E-02
   1 F= -.28373986E+03 E0= -.28373936E+03  d E =-.100925E-02

band    57 # energy    2.11236970 # occ.  1.65275751
ion      s     py     pz     px    dxy    dyz    dz2    dxz  x2-y2  fy3x2   fxyz   fyz2    fz3   fxz2   fzx2    fx3    tot
    1  0.000  0.067  0.020  0.003  0.000  0.000  0.000  0.000  0.000  0.000  0.000  0.000  0.000  0.000  0.000  0.000  0.090
    2  0.000  0.067  0.020  0.003  0.000  0.000  0.000  0.000  0.000  0.000  0.000  0.000  0.000  0.000  0.000  0.000  0.090
    3  0.000  0.067  0.020  0.003  0.000  0.000  0.000  0.000  0.000  0.000  0.000  0.000  0.000  0.000  0.000  0.000  0.090
    4  0.000  0.067  0.020  0.003  0.000  0.000  0.000  0.000  0.000  0.000  0.000  0.000  0.000  0.000  0.000  0.000  0.090
    5  0.000  0.067  0.020  0.003  0.000  0.000  0.000  0.000  0.000  0.000  0.000  0.000  0.000  0.000  0.000  0.000  0.090
    6  0.000  0.067  0.020  0.003  0.000  0.000  0.000  0.000  0.000  0.000  0.000  0.000  0.000  0.000  0.000  0.000  0.090
    7  0.000  0.067  0.020  0.003  0.000  0.000  0.000  0.000  0.000  0.000  0.000  0.000  0.000  0.000  0.000  0.000  0.090
    8  0.000  0.067  0.020  0.003  0.000  0.000  0.000  0.000  0.000  0.000  0.000  0.000  0.000  0.000  0.000  0.000  0.090
    9  0.000  0.000  0.000  0.001  0.008  0.000  0.000  0.000  0.000  0.000  0.000  0.000  0.001  0.000  0.000  0.000  0.011
   10  0.000  0.000  0.000  0.001  0.008  0.000  0.000  0.000  0.000  0.000  0.000  0.000  0.001  0.000  0.000  0.000  0.011
   11  0.000  0.000  0.000  0.001  0.008  0.000  0.000  0.000  0.000  0.000  0.000  0.000  0.001  0.000  0.000  0.000  0.011
   12  0.000  0.000  0.000  0.001  0.008  0.000  0.000  0.000  0.000  0.000  0.000  0.000  0.001  0.000  0.000  0.000  0.011
tot    0.001  0.537  0.160  0.026  0.033  0.002  0.000  0.000  0.000  0.000  0.000  0.000  0.005  0.000  0.000  0.000  0.764
```

In LAK, on a 8×7×6 mesh, the Fermi level is at 2.3832 eV. The settings and the last cycles are below, and then, as a sample of VASP's projections, those of the highest filled band at the first k-point. The atoms are 8 O, 4 Pb, in that order.

```
ENCUT = 500
ISMEAR = 0
SIGMA = 0.1
METAGGA = LAK
LORBIT = 1
RWIGS = 0.85 1.45

       N       E                     dE             d eps       ncg     rms          rms(c)
DAV:   9     0.167858109909E+03   -0.22209E-04   -0.66328E-06  7872   0.279E-02    0.171E-03
DAV:  10     0.167858100345E+03   -0.95641E-05   -0.35904E-06  8136   0.300E-02
   1 F= 0.16785810E+03 E0= 0.16785862E+03  d E =-.103251E-02

band    57 # energy    2.31314438 # occ.  1.67787581
ion      s     py     pz     px    dxy    dyz    dz2    dxz  x2-y2  fy3x2   fxyz   fyz2    fz3   fxz2   fzx2    fx3    tot
    1  0.000  0.064  0.021  0.004  0.000  0.000  0.000  0.000  0.000  0.000  0.000  0.000  0.000  0.000  0.000  0.000  0.090
    2  0.000  0.064  0.021  0.004  0.000  0.000  0.000  0.000  0.000  0.000  0.000  0.000  0.000  0.000  0.000  0.000  0.090
    3  0.000  0.064  0.021  0.004  0.000  0.000  0.000  0.000  0.000  0.000  0.000  0.000  0.000  0.000  0.000  0.000  0.090
    4  0.000  0.064  0.021  0.004  0.000  0.000  0.000  0.000  0.000  0.000  0.000  0.000  0.000  0.000  0.000  0.000  0.090
    5  0.000  0.064  0.021  0.004  0.000  0.000  0.000  0.000  0.000  0.000  0.000  0.000  0.000  0.000  0.000  0.000  0.090
    6  0.000  0.064  0.021  0.004  0.000  0.000  0.000  0.000  0.000  0.000  0.000  0.000  0.000  0.000  0.000  0.000  0.090
    7  0.000  0.064  0.021  0.004  0.000  0.000  0.000  0.000  0.000  0.000  0.000  0.000  0.000  0.000  0.000  0.000  0.090
    8  0.000  0.064  0.021  0.004  0.000  0.000  0.000  0.000  0.000  0.000  0.000  0.000  0.000  0.000  0.000  0.000  0.090
    9  0.000  0.000  0.000  0.001  0.007  0.000  0.000  0.000  0.000  0.000  0.000  0.000  0.001  0.000  0.000  0.000  0.010
   10  0.000  0.000  0.000  0.001  0.007  0.000  0.000  0.000  0.000  0.000  0.000  0.000  0.001  0.000  0.000  0.000  0.010
   11  0.000  0.000  0.000  0.001  0.007  0.000  0.000  0.000  0.000  0.000  0.000  0.000  0.001  0.000  0.000  0.000  0.010
   12  0.000  0.000  0.000  0.001  0.007  0.000  0.000  0.000  0.000  0.000  0.000  0.000  0.001  0.000  0.000  0.000  0.010
tot    0.001  0.514  0.172  0.035  0.030  0.001  0.000  0.000  0.000  0.000  0.000  0.000  0.006  0.000  0.000  0.000  0.758
```

The filled states of r²SCAN, per eV and atom, summed from VASP's projections with a Gaussian of standard deviation 0.15 eV, and the two spectra in barns per eV and atom, are below. Rows with next to no filled states are left out.

| Binding energy (eV) | O s | O p | Pb s | Pb p | Pb d | Pb f | At 1.5 keV | At 6 keV |
| --- | --- | --- | --- | --- | --- | --- | --- | --- |
| -0.2 | 0.000 | 0.008 | 0.000 | 0.000 | 0.000 | 0.000 | 21.8 | 0.629 |
| 0.0 | 0.000 | 0.150 | 0.000 | 0.001 | 0.005 | 0.002 | 84.5 | 2.5 |
| 0.2 | 0.001 | 0.758 | 0.002 | 0.004 | 0.031 | 0.012 | 205 | 6.27 |
| 0.4 | 0.002 | 1.300 | 0.003 | 0.008 | 0.075 | 0.021 | 324 | 10.2 |
| 0.6 | 0.002 | 1.179 | 0.003 | 0.011 | 0.079 | 0.021 | 357 | 11.6 |
| 0.8 | 0.003 | 0.867 | 0.003 | 0.014 | 0.055 | 0.017 | 304 | 10.1 |
| 1.0 | 0.003 | 0.589 | 0.002 | 0.017 | 0.036 | 0.012 | 232 | 7.9 |
| 1.2 | 0.005 | 0.470 | 0.003 | 0.022 | 0.028 | 0.010 | 186 | 6.62 |
| 1.4 | 0.006 | 0.434 | 0.004 | 0.028 | 0.024 | 0.010 | 165 | 6.15 |
| 1.6 | 0.006 | 0.392 | 0.005 | 0.033 | 0.021 | 0.009 | 153 | 5.94 |
| 1.8 | 0.006 | 0.342 | 0.005 | 0.038 | 0.018 | 0.008 | 144 | 5.8 |
| 2.0 | 0.006 | 0.317 | 0.004 | 0.041 | 0.016 | 0.008 | 140 | 5.84 |
| 2.2 | 0.007 | 0.305 | 0.005 | 0.045 | 0.016 | 0.007 | 144 | 6.19 |
| 2.4 | 0.008 | 0.335 | 0.007 | 0.055 | 0.018 | 0.008 | 152 | 6.73 |
| 2.6 | 0.008 | 0.328 | 0.007 | 0.061 | 0.016 | 0.008 | 158 | 7.18 |
| 2.8 | 0.008 | 0.327 | 0.007 | 0.068 | 0.016 | 0.007 | 163 | 7.55 |
| 3.0 | 0.008 | 0.322 | 0.008 | 0.072 | 0.016 | 0.007 | 167 | 7.94 |
| 3.2 | 0.008 | 0.343 | 0.009 | 0.082 | 0.015 | 0.007 | 170 | 8.21 |
| 3.4 | 0.007 | 0.330 | 0.009 | 0.084 | 0.013 | 0.007 | 164 | 8.09 |
| 3.6 | 0.005 | 0.288 | 0.008 | 0.079 | 0.011 | 0.006 | 151 | 7.61 |
| 3.8 | 0.004 | 0.257 | 0.008 | 0.076 | 0.010 | 0.005 | 135 | 6.93 |
| 4.0 | 0.004 | 0.222 | 0.007 | 0.070 | 0.008 | 0.004 | 111 | 5.82 |
| 4.2 | 0.003 | 0.134 | 0.007 | 0.044 | 0.005 | 0.002 | 78.3 | 4.15 |
| 4.4 | 0.003 | 0.050 | 0.008 | 0.016 | 0.002 | 0.001 | 47.1 | 2.56 |
| 4.6 | 0.003 | 0.022 | 0.013 | 0.005 | 0.001 | 0.001 | 29.3 | 1.65 |
| 4.8 | 0.003 | 0.016 | 0.012 | 0.004 | 0.001 | 0.000 | 23.8 | 1.38 |
| 5.0 | 0.003 | 0.014 | 0.014 | 0.003 | 0.001 | 0.000 | 26.3 | 1.56 |
| 5.2 | 0.005 | 0.023 | 0.023 | 0.004 | 0.001 | 0.001 | 34.4 | 2.05 |
| 5.4 | 0.007 | 0.028 | 0.031 | 0.004 | 0.001 | 0.001 | 43.6 | 2.6 |
| 5.6 | 0.007 | 0.028 | 0.033 | 0.004 | 0.002 | 0.001 | 52.6 | 3.14 |
| 5.8 | 0.009 | 0.035 | 0.044 | 0.005 | 0.002 | 0.001 | 64.4 | 3.86 |
| 6.0 | 0.010 | 0.041 | 0.053 | 0.005 | 0.003 | 0.001 | 80 | 4.81 |
| 6.2 | 0.012 | 0.051 | 0.069 | 0.006 | 0.004 | 0.001 | 97 | 5.87 |
| 6.4 | 0.014 | 0.061 | 0.085 | 0.006 | 0.005 | 0.001 | 111 | 6.8 |
| 6.6 | 0.013 | 0.059 | 0.087 | 0.005 | 0.005 | 0.001 | 122 | 7.62 |
| 6.8 | 0.012 | 0.067 | 0.103 | 0.006 | 0.005 | 0.001 | 141 | 8.94 |
| 7.0 | 0.014 | 0.089 | 0.142 | 0.007 | 0.005 | 0.002 | 166 | 10.8 |
| 7.2 | 0.013 | 0.105 | 0.172 | 0.007 | 0.006 | 0.001 | 184 | 12.1 |
| 7.4 | 0.011 | 0.104 | 0.175 | 0.007 | 0.006 | 0.001 | 173 | 11.5 |
| 7.6 | 0.006 | 0.066 | 0.114 | 0.003 | 0.004 | 0.001 | 129 | 8.67 |
| 7.8 | 0.003 | 0.033 | 0.060 | 0.001 | 0.002 | 0.001 | 79.1 | 5.34 |
| 8.0 | 0.001 | 0.019 | 0.035 | 0.000 | 0.001 | 0.000 | 41.4 | 2.82 |
| 8.2 | 0.000 | 0.005 | 0.010 | 0.000 | 0.000 | 0.000 | 17.8 | 1.22 |
| 8.4 | 0.000 | 0.001 | 0.001 | 0.000 | 0.000 | 0.000 | 5.48 | 0.379 |
| 13.0 | 0.000 | 0.000 | 0.000 | 0.000 | 0.001 | 0.000 | 65.8 | 2.5 |
| 13.2 | 0.008 | 0.000 | 0.000 | 0.000 | 0.020 | 0.000 | 270 | 10.2 |
| 13.4 | 0.054 | 0.001 | 0.002 | 0.001 | 0.143 | 0.000 | 679 | 25.8 |
| 13.6 | 0.115 | 0.004 | 0.004 | 0.003 | 0.311 | 0.001 | 1130 | 43 |
| 13.8 | 0.124 | 0.005 | 0.004 | 0.004 | 0.353 | 0.001 | 1390 | 53.2 |
| 14.0 | 0.113 | 0.006 | 0.005 | 0.004 | 0.348 | 0.001 | 1470 | 56.2 |
| 14.2 | 0.100 | 0.006 | 0.005 | 0.004 | 0.345 | 0.001 | 1490 | 57.2 |
| 14.4 | 0.093 | 0.007 | 0.006 | 0.005 | 0.370 | 0.001 | 1540 | 59.4 |
| 14.6 | 0.077 | 0.006 | 0.005 | 0.004 | 0.361 | 0.001 | 1810 | 70.3 |
| 14.8 | 0.067 | 0.007 | 0.004 | 0.004 | 0.453 | 0.001 | 3000 | 118 |
| 15.0 | 0.070 | 0.009 | 0.004 | 0.005 | 1.068 | 0.001 | 6180 | 245 |
| 15.2 | 0.050 | 0.013 | 0.004 | 0.003 | 3.139 | 0.001 | 10600 | 421 |
| 15.4 | 0.026 | 0.029 | 0.004 | 0.002 | 4.390 | 0.000 | 12500 | 496 |
| 15.6 | 0.013 | 0.037 | 0.002 | 0.002 | 2.698 | 0.000 | 9600 | 381 |
| 15.8 | 0.003 | 0.014 | 0.001 | 0.000 | 0.731 | 0.000 | 4750 | 189 |
| 16.0 | 0.000 | 0.001 | 0.000 | 0.000 | 0.059 | 0.000 | 1490 | 59.1 |
| 16.2 | 0.000 | 0.000 | 0.000 | 0.000 | 0.001 | 0.000 | 285 | 11.3 |
| 17.4 | 0.006 | 0.000 | 0.000 | 0.000 | 0.001 | 0.000 | 85.7 | 2.44 |
| 17.6 | 0.088 | 0.000 | 0.001 | 0.004 | 0.013 | 0.001 | 295 | 8.53 |
| 17.8 | 0.355 | 0.001 | 0.005 | 0.017 | 0.062 | 0.005 | 667 | 19.7 |
| 18.0 | 0.568 | 0.002 | 0.009 | 0.026 | 0.131 | 0.007 | 1080 | 32.8 |
| 18.2 | 0.622 | 0.002 | 0.013 | 0.024 | 0.197 | 0.007 | 1420 | 44.3 |
| 18.4 | 0.624 | 0.002 | 0.018 | 0.018 | 0.244 | 0.005 | 1650 | 52.6 |
| 18.6 | 0.705 | 0.002 | 0.031 | 0.015 | 0.299 | 0.004 | 1670 | 54.1 |
| 18.8 | 0.585 | 0.001 | 0.037 | 0.009 | 0.232 | 0.002 | 1330 | 42.9 |
| 19.0 | 0.224 | 0.000 | 0.022 | 0.003 | 0.066 | 0.001 | 727 | 23.4 |
| 19.2 | 0.038 | 0.000 | 0.005 | 0.000 | 0.006 | 0.000 | 258 | 8.22 |
| 19.4 | 0.003 | 0.000 | 0.000 | 0.000 | 0.000 | 0.000 | 58 | 1.82 |

The peaks at 1.5 keV are below. A peak's place in LAK is the energy that has the same share of the electrons above it.

| Phase | Binding energy (eV) | In LAK (eV) | Height (b/eV per atom) | Made of |
| --- | --- | --- | --- | --- |
| PbO2 | 0.6 ± <0.1 | 0.6 | 357 | Pb d 72%, O p 24% |
| PbO2 | 3.2 ± <0.1 | 3.2 | 170 | Pb p 41%, Pb d 34%, O p 16% |
| PbO2 | 7.2 ± 0.1 | 7.1 | 184 | Pb s 73%, Pb d 12% |
| PbO2 | 15.4 ± 0.2 | 15.6 | 12500 | Pb d 100% |
| PbO2 | 18.5 ± 0.4 | 18.9 | 1700 | Pb d 57%, O s 41% |

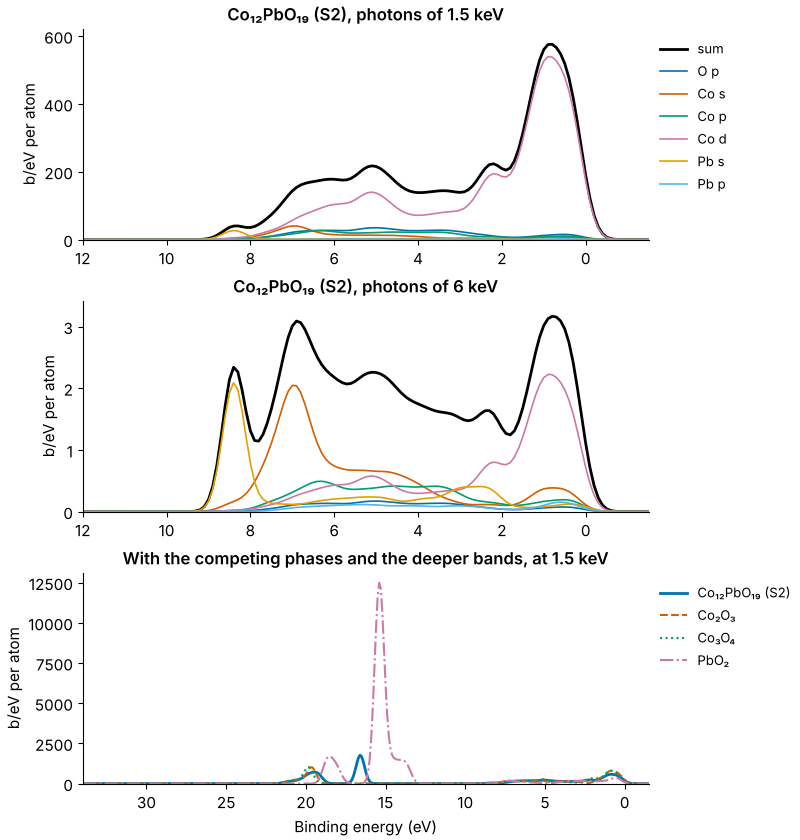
The valence photoemission of Co12PbO19 (S2) in r²SCAN without spin–orbit coupling, by orbital at two photon energies, and beside its competing phases. Each crystal's energies are counted from its own valence top, or Fermi level if it has no gap, and lines are drawn 0.6 eV wide. The first two panels are scaled to the upper band, so a deeper peak may run off them.


Each is the whole time from the start to the converged result. Like runs can differ several times over from one machine to another.

```
```

## Surface energies, cleavage and equilibrium shape of Co₁₂PbO₁₉, polymorph S2

### Set-up

The slabs are cut from polymorph S2, as DFT relaxed it. All the spins start parallel, as in the crystal's lowest order by the magnetic study's r²SCAN+U in our DFT code. No other order or filling of the orbitals was tried in the slabs. Here U is 2.3 eV on Co, as calculated for this crystal. The crystal's cell and atoms were relaxed without U, and are kept. Miller indices refer to the conventional P3m1 cell with a = 5.634, b = 5.634 and c = 11.073 Å, α = 90.0°, β = 90.0° and γ = 120.0°, and have three indices.

A face's energy γ is what it costs to make a unit of its area, found from a slab with two faces: γ = (E_slab − N e_crystal)/2A, where the slab has N atoms and A is the area of one side. It sets which faces a crystal shows, where it cleaves, and how much small particles or thin films pay for their surface.

The many faces and cuts are ranked first in PET-OMat, an open machine-learned potential trained on PBE and PBE+U, with the D3 dispersion correction added. D3 alone treats Co as Cu. The faces tried are the lattice's densest planes and those whose planes of atoms lie furthest apart. Each is cut between every two planes of atoms, through a plane whose atoms can be shared between the two sides, and along the path that breaks the weakest bonds, which needn't be flat. Every slab has the crystal's own composition. The lowest cuts are relaxed with their middle held, first in their own symmetry and then after a random shake of 0.1 Å.

### The ranking in PET-OMat

| Face | Spacing of lattice planes (Å) | Widest empty space between planes of atoms (Å) | Faces of its kind, with their opposites |
| --- | --- | --- | --- |
| (001) | 11.07 | 1.18 | 2 |
| (100) | 4.88 | 0.73 | 6 |
| (011) | 4.46 | 0.51 | 6 |
| (101) | 4.46 | 0.41 | 6 |
| (012) | 3.66 | 0.43 | 6 |
| (102) | 3.66 | 0.64 | 6 |
| (013) | 2.94 | 0.67 | 6 |
| (103) | 2.94 | 0.47 | 6 |
| (110) | 2.82 | 1.24 | 6 |
| (111) | 2.73 | 0.20 | 12 |
| (203) | 2.04 | 0.75 | 6 |

For the cuts that were relaxed the program returned the following, with energies in J/m². Each relaxation has at most 90 steps, and a shake is kept only if it gains over 0.02 J/m² and 4%. A result is rejected if an atom moves over 3 Å, atoms come too close, the slab swells by 2.4 Å or its surface energy falls below −0.03 J/m², which may also drop a real reconstruction. Broken bonds are counted for one surface cell, whose area is given. A bond's cutoff is put in the widest gap among that pair's distances in the crystal, between 1.15 and 1.4 times the shortest, which gives 3.08 Å for Co–Co, 2.26 Å for Co–O and 3.31 Å for Pb–O.

| Face | Atoms | Area (Å²) | Like sides | Broken bonds | Largest move (Å) | As cut | Relaxed | Shaken |
| --- | --- | --- | --- | --- | --- | --- | --- | --- |
| (001) | 64 | 27.5 | no | 4 Co–O, 3 Pb–O, 1 Co–Co | 0.54 | 1.313 | 0.994 | 0.994 |
| (102) | 96 | 83.1 | no | 13 Co–O, 5 Pb–O, 7 Co–Co | 1.20 | 1.731 | 1.234 | 1.234 |
| (001) | 128 | 55.0 | no | 8 Co–O, 1 Co–Co, 6 Pb–O | 0.54 | 1.672 | 1.292 | 1.292 |
| (203) | 160 | 149.5 | no | 23 Co–O, 9 Pb–O, 13 Co–Co | 1.21 | 1.780 | 1.328 | 1.328 |
| (102) | 96 | 83.1 | no | 9 Pb–O, 13 Co–O, 7 Co–Co | 1.17 | 1.877 | 1.332 | 1.331 |
| (103) | 128 | 103.4 | no | 16 Co–O, 7 Pb–O, 9 Co–Co | 0.75 | 1.651 | 1.340 | 1.340 |
| (102) | 96 | 83.1 | no | 13 Co–O, 5 Pb–O, 8 Co–Co | 1.74 | 1.824 | 1.348 | 1.348 |
| (101) | 96 | 68.2 | no | 10 Co–O, 4 Pb–O, 6 Co–Co | 1.22 | 1.798 | 1.368 | 1.368 |
| (203) | 160 | 149.5 | no | 13 Pb–O, 23 Co–O, 13 Co–Co | 1.21 | 1.862 | 1.385 | 1.385 |
| (001) | 64 | 27.5 | no | 3 Co–O, 1 Co–Co, 3 Pb–O | 0.68 | 1.951 | 1.408 | 1.407 |
| (103) | 128 | 103.4 | no | 11 Pb–O, 16 Co–O, 9 Co–Co | 0.55 | 1.773 | 1.416 | 1.416 |
| (203) | 160 | 149.5 | no | 23 Co–O, 8 Pb–O, 14 Co–Co | 1.72 | 1.779 | 1.418 | 1.418 |
| (101) | 96 | 68.2 | no | 10 Co–O, 6 Co–Co, 3 Pb–O | 0.40 | 1.681 | 1.444 | 1.444 |
| (101) | 192 | 136.3 | no | 20 Co–O, 8 Pb–O, 12 Co–Co | 1.24 | 1.810 | 1.450 | 1.450 |
| (102) | 96 | 83.1 | no | 14 Co–O, 9 Co–Co, 4 Pb–O | 0.73 | 1.789 | 1.462 | 1.462 |
| (101) | 192 | 136.3 | no | 20 Co–O, 8 Pb–O, 12 Co–Co | 1.22 | 1.814 | 1.482 | 1.455 |
| (102) | 96 | 83.1 | no | 13 Co–O, 6 Pb–O, 8 Co–Co | 0.56 | 1.767 | 1.541 | 1.522 |
| (001) | 64 | 27.5 | no | 4 Co–O, 3 Pb–O | 0.55 | 2.011 | 1.609 | 1.606 |
| (203) | 160 | 149.5 | no | 23 Co–O, 10 Pb–O, 14 Co–Co | 0.74 | 1.816 | 1.620 | 1.589 |
| (013) | 128 | 103.4 | no | 17 Co–O, 9 Pb–O, 8 Co–Co | 0.51 | 1.942 | 1.638 | 1.638 |
| (012) | 96 | 83.1 | no | 13 Co–O, 6 Pb–O, 7 Co–Co | 0.50 | 1.987 | 1.638 | 1.638 |
| (013) | 128 | 103.4 | no | 18 Co–O, 6 Pb–O, 10 Co–Co | 0.59 | 1.950 | 1.640 | 1.640 |
| (100) | 64 | 62.4 | no | 9 Co–O, 5 Co–Co, 4 Pb–O | 0.43 | 1.886 | 1.663 | 1.663 |
| (100) | 64 | 62.4 | no | 4 Pb–O, 9 Co–O, 5 Co–Co | 0.37 | 1.891 | 1.676 | 1.676 |
| (013) | 128 | 103.4 | no | 18 Co–O, 6 Pb–O, 10 Co–Co | 0.59 | 2.005 | 1.677 | 1.677 |
| (100) | 64 | 62.4 | no | 6 Pb–O, 10 Co–O, 5 Co–Co | 0.91 | 2.111 | 1.695 | 1.681 |
| (011) | 96 | 68.2 | no | 11 Co–O, 6 Co–Co, 3 Pb–O | 0.80 | 2.105 | 1.706 | 1.706 |
| (011) | 192 | 136.3 | no | 22 Co–O, 12 Co–Co, 6 Pb–O | 0.79 | 2.106 | 1.725 | 1.725 |
| (011) | 192 | 136.3 | no | 22 Co–O, 12 Co–Co, 6 Pb–O | 0.80 | 2.109 | 1.729 | 1.729 |
| (100) | 64 | 62.4 | no | 12 Co–O, 7 Co–Co, 3 Pb–O | 0.78 | 2.153 | 1.740 | 1.740 |
| (011) | 96 | 68.2 | no | 11 Co–O, 3 Pb–O, 6 Co–Co | 0.77 | 2.113 | 1.752 | 1.752 |
| (012) | 96 | 83.1 | no | 10 Co–Co, 16 Co–O, 5 Pb–O | 1.13 | 2.294 | 1.770 | 1.770 |
| (111) | 128 | 111.5 | no | 22 Co–O, 6 Pb–O, 12 Co–Co | 1.17 | 2.231 | 1.833 | 1.832 |
| (012) | 192 | 166.3 | no | 32 Co–O, 6 Pb–O, 16 Co–Co | 0.84 | 2.188 | 1.841 | 1.841 |
| (012) | 96 | 83.1 | no | 16 Co–O, 3 Pb–O, 8 Co–Co | 0.84 | 2.188 | 1.841 | 1.841 |
| (111) | 128 | 111.5 | no | 19 Co–O, 11 Co–Co, 7 Pb–O | 0.43 | 2.150 | 1.869 | 1.869 |
| (110) | 128 | 108.0 | no | 20 Co–O, 6 Pb–O, 11 Co–Co | 0.57 | 2.177 | 1.873 | 1.868 |
| (110) | 128 | 108.0 | no | 19 Co–O, 7 Pb–O, 11 Co–Co | 0.75 | 2.158 | 1.879 | 1.879 |
| (110) | 128 | 108.0 | yes | 8 Pb–O, 18 Co–O, 10 Co–Co | 0.36 | 2.257 | 1.950 | 1.950 |
| (111) | 128 | 111.5 | no | 20 Co–O, 7 Pb–O, 11 Co–Co | 0.81 | 2.380 | 1.969 | 1.969 |

A face's best cut is its lowest, though a tie within 5% goes to one with like sides, and then to the one with fewest atoms.

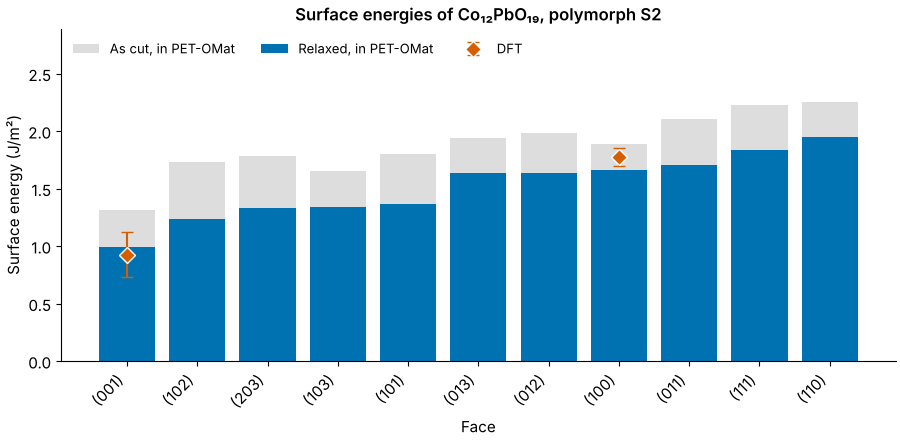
The energy of each face's best cut, before and after relaxing in PET-OMat, and in DFT for the faces that were run there, with their numerical errors where those are larger than the markers.

### The equilibrium shape

By Wulff's construction, the shape of least surface energy for its volume has each face at a distance from the centre in proportion to its γ. A face whose plane lies outside the others' doesn't appear. Where a slab's sides differ, both get their mean energy.

| Face | γ (J/m²) | Share of the area |
| --- | --- | --- |
| (001) | 0.994 | 21% |
| (102) | 1.234 | 43% |
| (203) | 1.328 | none |
| (103) | 1.340 | none |
| (101) | 1.368 | 28% |
| (013) | 1.638 | none |
| (012) | 1.638 | 3% |
| (100) | 1.663 | 2% |
| (011) | 1.706 | 5% |
| (111) | 1.833 | none |
| (110) | 1.950 | none |

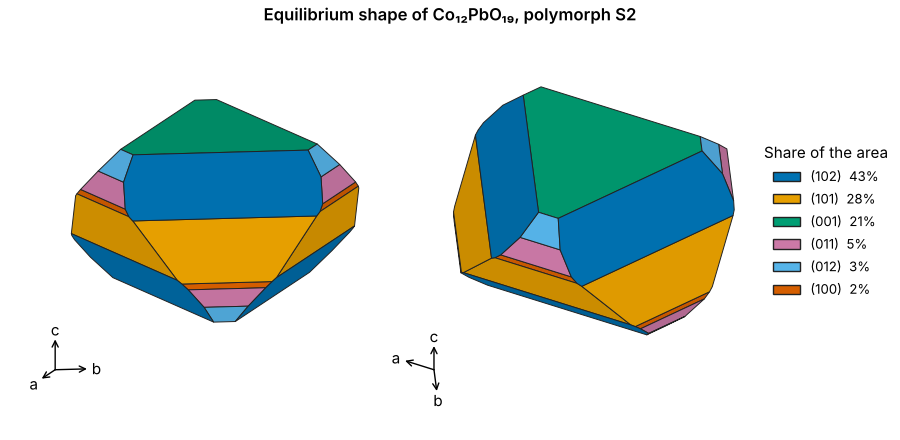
The equilibrium shape by Wulff's construction from PET-OMat's surface energies, seen from two directions. Faces that symmetry makes equal share a colour with their opposites, and the arrows are the cell's edges.

The mean over the area is Σ share × γ = 1.262 J/m², and the faces' spread about it is 15% of that. With the distances in units of γ, the shape has an area of 28.83 and a volume of 12.12, so its shape factor A/V^(2/3) is 5.46, against (36π)^(1/3) = 4.84 for a sphere. The crystal has 9.51 Å³ an atom, so a particle whose volume is that of a cube of side L has a surface energy per atom of 78.75 meV/Å² × 5.46 × 9.51 Å³/L, which is 82 meV for 5 nm, 20 meV for 20 nm and 4 meV for 100 nm.

### Slabs in DFT

The faces (001) and (100) are calculated in r²SCAN+rVV10+U, in VASP with a 600 eV cutoff. As it is calculated here the crystal is a metal, so its levels are smeared by a Gaussian of 0.1 eV, and the energies used are energy(sigma->0). Each run starts from PET-OMat's slab. After each DFT point, the next geometry is the least of PET-OMat's energy with its slope corrected to DFT's forces, within 0.2 Å. For (100) the step also learns from the earlier points where DFT is stiffer, and the correction turns with any bond under 1.6 Å.

#### The (001) face

The slab has 64 atoms in 2 repeats of the crystal, and as cut is 21.0 Å thick between its outermost atoms, with 14.4 Å of vacuum. Its surface cell is 5.634 by 5.634 Å at 120.0°, with an area of 27.49 Å², and its k-mesh is 4×4×1. The cut breaks 4 Co–O bonds, 3 Pb–O bonds and 1 Co–Co bond in each surface cell. For speed the projectors are applied in real space, here and in the crystal's run. Its two sides differ, so a dipole correction is applied, and the energy is the mean of the two. The 27 atoms nearest the middle are held.

The crystal itself is calculated first, in a cell with the same surface vectors and a 4×4×2 mesh, so that errors of the mesh cancel. VASP printed:

```
  FREE ENERGIE OF THE ION-ELECTRON SYSTEM (eV)
  ---------------------------------------------------
  free  energy   TOTEN  =      -357.39027490 eV

  energy  without entropy=     -357.33926326  energy(sigma->0) =     -357.36476908

 POSITION                                       TOTAL-FORCE (eV/Angst)
 -----------------------------------------------------------------------------------
      1.54225      2.36213      2.97803        -0.074349      0.042926     -0.379697
      4.09133      2.36213      2.97803         0.074349      0.042926     -0.379697
      1.37296      2.45987      9.60811         0.294996     -0.170316      0.160013
      2.81679      0.15456      2.97803        -0.000000     -0.085851     -0.379697
     -0.00000      4.83791      9.60811         0.000000      0.340632      0.160013
      0.00000      0.00000      9.64341         0.000000     -0.000000      0.019674
      2.81679      1.62627      5.02767         0.000000     -0.000000     -0.136875
      1.25804      0.72633      7.56437        -0.214350     -0.123755      0.201589
      2.81679      3.42616      7.56437         0.000000      0.247510      0.201589
     -0.00000      3.25255      7.68319         0.000000     -0.000000      0.305588
     -0.00000      1.45638      5.14420        -0.000000     -0.176908     -0.084124
      4.37554      0.72633      7.56437         0.214350     -0.123755      0.201589
     -1.55553      4.15063      5.14420        -0.153207      0.088454     -0.084124
      1.55552      4.15063      5.14420         0.153207      0.088454     -0.084124
     -1.37297      2.45987      9.60811        -0.294996     -0.170316      0.160013
      0.00000      0.00000      3.02151         0.000000     -0.000000     -0.238655
      1.57499      0.90932      0.66581         0.231390      0.133593      0.086510
      2.81679      3.06018      0.66581        -0.000000     -0.267186      0.086510
      4.05859      0.90932      0.66581        -0.231390      0.133593      0.086510
     -1.40755      4.06520      8.69710        -0.161823      0.093428     -0.239520
      2.81679      3.26869      4.02103         0.000000      0.084654      0.192868
      1.39441      0.80506      4.02103        -0.073313     -0.042327      0.192868
      2.81679      1.62627     10.48198         0.000000      0.000000      0.099990
      4.23917      0.80506      4.02103         0.073313     -0.042327      0.192868
      0.00000      1.62724      8.69710        -0.000000     -0.186857     -0.239520
      0.00000      0.00000      6.35192         0.000000     -0.000000     -0.084642
      2.81679      1.62627      6.93418         0.000000     -0.000000     -0.042757
      1.40756      4.06520      8.69710         0.161823      0.093428     -0.239520
      2.81679      1.62627      1.83286         0.000000     -0.000000     -0.059598
      0.00000      0.00000      0.59085         0.000000     -0.000000      0.111078
     -0.00000      3.25255      5.75124         0.000000     -0.000000     -0.040443
     -0.00000      3.25255      1.27374         0.000000     -0.000000      0.253724
 -----------------------------------------------------------------------------------
    total drift:                               -0.001719      0.001479     -0.068572
```

Its 32 atoms have −357.3648 eV, or −11.16765 eV each, and its largest force is 0.389 eV/Å. Those leftover forces are taken off the slab's, and the work that they do is added back to its energy, so that only the face moves the atoms.

The slab's point 1:

```
       N       E                     dE             d eps       ncg     rms          rms(c)
DAV:   1    -0.711628355223E+03   -0.71163E+03   -0.41610E-04  6840   0.547E-01    0.135E-01
DAV:   2    -0.711630711270E+03   -0.23560E-02   -0.15575E-02  7950   0.135E+00    0.725E-01
DAV:   3    -0.711628327305E+03    0.23840E-02   -0.17866E-02  8160   0.136E+00    0.189E-01
DAV:   4    -0.711628392782E+03   -0.65478E-04   -0.38821E-04  7440   0.289E-01    0.901E-02
DAV:   5    -0.711628425859E+03   -0.33077E-04   -0.59179E-05  5130   0.164E-01    0.914E-02
DAV:   6    -0.711628454694E+03   -0.28835E-04   -0.27342E-05  4440   0.116E-01    0.907E-02
DAV:   7    -0.711628727688E+03   -0.27299E-03   -0.32529E-04  8205   0.441E-01    0.103E-01
DAV:   8    -0.711628605079E+03    0.12261E-03   -0.94527E-05  6540   0.252E-01    0.108E-01
DAV:   9    -0.711628559004E+03    0.46075E-04   -0.62726E-05  5220   0.127E-01    0.115E-01
DAV:  10    -0.711628939093E+03   -0.38009E-03   -0.27111E-04  9210   0.613E-01    0.109E-01
DAV:  11    -0.711629306460E+03   -0.36737E-03   -0.54899E-04 10395   0.609E-01    0.113E-01
DAV:  12    -0.711629097263E+03    0.20920E-03   -0.20662E-04  8925   0.321E-01    0.937E-02
DAV:  13    -0.711628735826E+03    0.36144E-03   -0.37419E-04  9375   0.604E-01    0.875E-02
DAV:  14    -0.711628504376E+03    0.23145E-03   -0.31264E-04  9570   0.404E-01    0.913E-02
DAV:  15    -0.711628196551E+03    0.30782E-03   -0.55662E-04 10515   0.658E-01    0.717E-02
DAV:  16    -0.711628193497E+03    0.30538E-05   -0.40099E-04  9915   0.357E-01    0.672E-02
DAV:  17    -0.711628066574E+03    0.12692E-03   -0.46477E-04  9300   0.600E-01    0.801E-02
DAV:  18    -0.711628199908E+03   -0.13333E-03   -0.44450E-04 10335   0.395E-01    0.629E-02
DAV:  19    -0.711628285773E+03   -0.85865E-04   -0.42848E-04  9240   0.483E-01    0.530E-02
DAV:  20    -0.711628368207E+03   -0.82434E-04   -0.19966E-04  7860   0.281E-01    0.501E-02
DAV:  21    -0.711628520455E+03   -0.15225E-03   -0.87565E-04 10185   0.681E-01    0.462E-02
DAV:  22    -0.711628580169E+03   -0.59714E-04   -0.71916E-04 11250   0.442E-01    0.455E-02
DAV:  23    -0.711628606522E+03   -0.26354E-04   -0.21567E-04  7590   0.221E-01    0.441E-02
DAV:  24    -0.711628656721E+03   -0.50199E-04   -0.17794E-04  7725   0.293E-01    0.378E-02
DAV:  25    -0.711628817552E+03   -0.16083E-03   -0.17964E-03 10920   0.931E-01    0.328E-02
DAV:  26    -0.711628752001E+03    0.65550E-04   -0.58120E-04 11835   0.313E-01    0.279E-02
DAV:  27    -0.711628769150E+03   -0.17148E-04   -0.18214E-04  8160   0.326E-01
   1 F= -.71162877E+03 E0= -.71157368E+03  d E =-.110182E+00  mag=    27.8516

  FREE ENERGIE OF THE ION-ELECTRON SYSTEM (eV)
  ---------------------------------------------------
  free  energy   TOTEN  =      -711.62876915 eV

  energy  without entropy=     -711.51858668  energy(sigma->0) =     -711.57367792

 dipolmoment           0.000000      0.000000     -0.118401 electrons x Angstroem

 POSITION                                       TOTAL-FORCE (eV/Angst)
 -----------------------------------------------------------------------------------
      1.50398      0.86832      7.32792        -0.889582     -0.513600     -0.082982
      2.81679      3.14217      7.32792         0.000000      1.027201     -0.082982
      4.12960      0.86832      7.32792         0.889582     -0.513600     -0.082982
      1.55827      2.35288      9.54558        -0.169733      0.097995     -0.293526
      4.07531      2.35288      9.54558         0.169733      0.097995     -0.293526
      2.81679      0.17306      9.54558        -0.000000     -0.195991     -0.293526
      5.63358      0.00000      9.67814         0.000000      0.000000     -0.751252
      2.81679      1.62627     11.62719         0.000000      0.000000     -0.021776
     -0.00000      1.45601     11.74800        -0.000000     -0.161965      0.023812
     -1.55585      4.15082     11.74800        -0.140265      0.080982      0.023812
      1.55585      4.15082     11.74800         0.140265      0.080982      0.023812
      1.25804      0.72633     14.18352        -0.252910     -0.146018      0.161791
      2.81679      3.42616     14.18352         0.000000      0.292035      0.161791
      4.37554      0.72633     14.18352         0.252910     -0.146018      0.161791
     -0.00000      3.25255     14.30235         0.000000      0.000000      0.404708
      1.37296      2.45987     16.22726         0.296061     -0.170931      0.157312
      0.00000      4.83791     16.22726         0.000000      0.341862      0.157312
     -1.37296      2.45987     16.22726        -0.296061     -0.170931      0.157312
      5.63358      0.00000     16.26256         0.000000      0.000000      0.003476
      1.57499      0.90932     18.35779         0.213959      0.123529      0.061225
      2.81679      3.06018     18.35779        -0.000000     -0.247059      0.061225
      4.05859      0.90932     18.35779        -0.213959      0.123529      0.061225
      1.54225      2.36213     20.67001        -0.086860      0.050149     -0.335587
      4.09133      2.36213     20.67001         0.086860      0.050149     -0.335587
      2.81679      0.15456     20.67001        -0.000000     -0.100297     -0.335587
      5.63358      0.00000     20.71349         0.000000      0.000000     -0.196093
      2.81679      1.62627     22.71300         0.000000      0.000000     -0.156854
     -0.00000      1.45441     22.84713         0.000000      0.034764     -0.099569
     -1.55723      4.15162     22.84713         0.030106     -0.017382     -0.099569
      1.55723      4.15162     22.84713        -0.030106     -0.017382     -0.099569
      1.26597      0.73091     25.28046        -0.082336     -0.047537      0.004410
      2.81679      3.41701     25.28046         0.000000      0.095074      0.004410
      4.36761      0.73091     25.28046         0.082336     -0.047537      0.004410
     -0.00000      3.25255     25.42036         0.000000      0.000000     -0.462276
      1.33408      2.48231     27.41601         0.429114     -0.247749      0.850539
      0.00000      4.79302     27.41601         0.000000      0.495499      0.850539
     -1.33408      2.48231     27.41601        -0.429114     -0.247749      0.850539
      5.63358      0.00000     27.31781         0.000000      0.000000      0.631658
      5.63358      0.00000      7.75434         0.000000      0.000000     -0.356017
      2.81679      1.62627      8.29404         0.000000      0.000000      1.410963
      2.81679      3.25218     10.63013        -0.000000     -0.370955      0.118648
      1.40871      0.81332     10.63013         0.321256      0.185477      0.118648
      4.22486      0.81332     10.63013        -0.321256      0.185477      0.118648
     -0.00000      3.25255     12.37509         0.000000      0.000000     -0.167688
      5.63358      0.00000     12.97107         0.000000      0.000000     -0.310339
      2.81679      1.62627     13.55334         0.000000      0.000000     -0.107080
     -1.40755      4.06520     15.31625        -0.158003      0.091223     -0.249299
     -0.00000      1.62724     15.31625        -0.000000     -0.182446     -0.249299
      1.40755      4.06520     15.31625         0.158003      0.091223     -0.249299
      2.81679      1.62627     17.10114         0.000000      0.000000      0.135161
      5.63358      0.00000     18.28283         0.000000      0.000000      0.089872
      2.81679      1.62627     19.52485         0.000000      0.000000     -0.084147
      2.81679      3.26869     21.71302         0.000000      0.163714      0.271173
      1.39441      0.80506     21.71302        -0.141781     -0.081857      0.271173
      4.23916      0.80506     21.71302         0.141781     -0.081857      0.271173
     -0.00000      3.25255     23.47733         0.000000      0.000000      0.224412
      5.63358      0.00000     24.06264         0.000000      0.000000      0.261514
      2.81679      1.62627     24.60580         0.000000      0.000000      0.369845
     -1.41288      4.06827     26.42419        -0.178670      0.103155     -0.402493
     -0.00000      1.62110     26.42419        -0.000000     -0.206310     -0.402493
      1.41288      4.06827     26.42419         0.178670      0.103155     -0.402493
      2.81679      1.62627     27.99207         0.000000      0.000000     -1.870780
     -0.00000      3.25255      7.89438         0.000000      0.000000      0.147158
     -0.00000      3.25255     18.96573         0.000000      0.000000      0.249172
 -----------------------------------------------------------------------------------
    total drift:                                0.062660     -0.036511     -0.055203

 magnetization (x)

# of ion       s       p       d       f       tot
--------------------------------------------------
    1        0.014   0.429   0.001   0.000   0.445
    2        0.014   0.429   0.001   0.000   0.445
    3        0.014   0.429   0.001   0.000   0.445
    4        0.000   0.030   0.000   0.000   0.030
    5        0.000   0.030   0.000   0.000   0.030
    6        0.000   0.030   0.000   0.000   0.030
    7        0.010   0.152   0.001   0.000   0.163
    8        0.006   0.051   0.001   0.000   0.057
    9        0.005   0.041   0.002   0.000   0.048
   10        0.005   0.041   0.002   0.000   0.048
   11        0.005   0.041   0.002   0.000   0.048
   12        0.006   0.048   0.002   0.000   0.055
   13        0.006   0.048   0.002   0.000   0.055
   14        0.006   0.048   0.002   0.000   0.055
   15        0.006   0.022   0.002   0.000   0.029
   16        0.005   0.178  -0.000   0.000   0.182
   17        0.005   0.178  -0.000   0.000   0.182
   18        0.005   0.178  -0.000   0.000   0.182
   19        0.008   0.031   0.000   0.000   0.039
   20        0.010   0.139   0.002   0.000   0.150
   21        0.010   0.139   0.002   0.000   0.150
   22        0.010   0.139   0.002   0.000   0.150
   23        0.001   0.025   0.000   0.000   0.026
   24        0.001   0.025   0.000   0.000   0.026
   25        0.001   0.025   0.000   0.000   0.026
   26        0.005   0.034  -0.000   0.000   0.040
   27        0.005   0.057   0.002   0.000   0.064
   28        0.006   0.061   0.002   0.000   0.069
   29        0.006   0.061   0.002   0.000   0.069
   30        0.006   0.061   0.002   0.000   0.069
   31        0.006   0.064   0.001   0.000   0.072
   32        0.006   0.064   0.001   0.000   0.072
   33        0.006   0.064   0.001   0.000   0.072
   34        0.006   0.089   0.001   0.000   0.096
   35        0.009   0.242   0.002   0.000   0.252
   36        0.009   0.242   0.002   0.000   0.252
   37        0.009   0.242   0.002   0.000   0.252
   38       -0.000   0.091  -0.000   0.000   0.091
   39        0.008   0.033   3.062   0.000   3.104
   40        0.003   0.009   0.419   0.002   0.432
   41        0.001   0.003   0.035   0.000   0.040
   42        0.001   0.003   0.035   0.000   0.040
   43        0.001   0.003   0.035   0.000   0.040
   44        0.011   0.041   2.611   0.000   2.663
   45        0.001   0.004   0.051   0.000   0.057
   46        0.009   0.038   2.607   0.000   2.654
   47        0.001   0.002   0.200   0.001   0.203
   48        0.001   0.002   0.200   0.001   0.203
   49        0.001   0.002   0.200   0.001   0.203
   50        0.003   0.001   0.507   0.001   0.512
   51        0.011   0.024   2.778  -0.000   2.812
   52        0.003   0.008   0.492   0.001   0.504
   53        0.001   0.004   0.044   0.000   0.049
   54        0.001   0.004   0.044   0.000   0.049
   55        0.001   0.004   0.044   0.000   0.049
   56        0.010   0.040   2.704   0.000   2.754
   57        0.001   0.004   0.053   0.001   0.058
   58        0.009   0.039   2.670   0.000   2.718
   59        0.002   0.006   0.100   0.001   0.109
   60        0.002   0.006   0.100   0.001   0.109
   61        0.002   0.006   0.100   0.001   0.109
   62        0.002   0.050   2.883   0.000   2.934
   63        0.026  -0.003  -0.001   0.000   0.022
   64        0.031  -0.003  -0.000   0.000   0.028
--------------------------------------------------
tot          0.376   4.625  22.009   0.014  27.023
```

For each point the relaxation's driver returned the following. Its force is the largest on a free atom, after the crystal's are taken off.

| Point | Energy (eV) | Work added back (eV) | Largest force (eV/Å) | Surface energy (J/m²) | Expected further fall (J/m²) | Electronic cycles |
| --- | --- | --- | --- | --- | --- | --- |
| 1 | −711.5737 | 0.0195 | 1.952 | 0.9255 | 0.1930 | 27 |

At the lowest point, γ = (E_slab + W − N e_crystal)/2A = (−711.5737 + (0.0195) − 64 × (−11.16765))/(2 × 27.49) = 0.05776 eV/Å², or 0.925 J/m². PET-OMat gave 0.994. The largest force on a held atom is 0.40 eV/Å. No step was taken in DFT, so this is its energy at PET-OMat's geometry, and a step is expected to gain 0.1930 J/m².

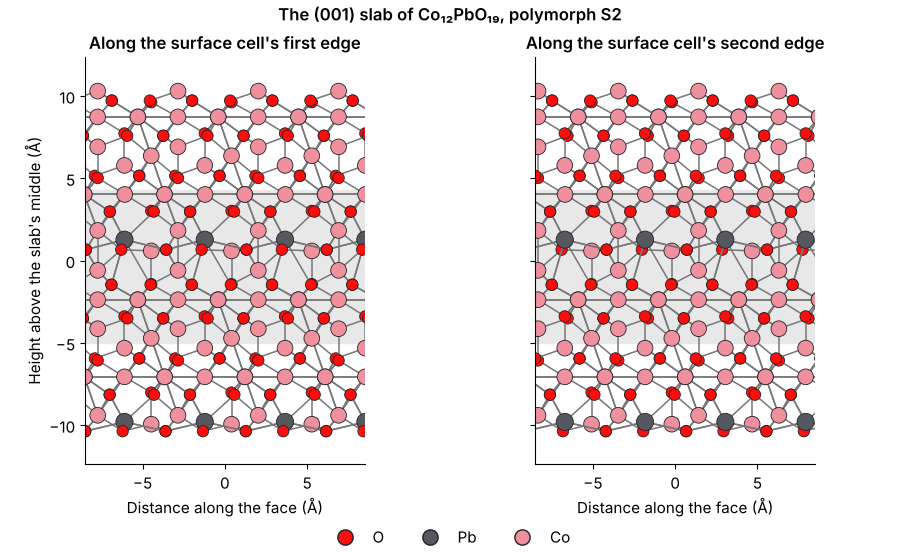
The (001) slab as PET-OMat relaxed it, seen edge on from two directions, with vacuum above and below. The grey band spans the atoms that were held where the crystal has them.

To test the thickness, the same cut is relaxed in PET-OMat with more repeats and a deeper skin of free atoms, in the cut's own symmetry. It returned:

| Atoms | Thickness (Å) | Energy (eV) | Crystal's energy per atom (eV) | γ (J/m²) |
| --- | --- | --- | --- | --- |
| 64 | 20.96 | −395.4245 | −6.231793 | 0.9940 |
| 96 | 32.04 | −594.8565 | −6.231793 | 0.9897 |
| 128 | 43.11 | −794.3847 | −6.231793 | 0.9574 |

The last repeat changes γ about as much as the one before, or more, so this test hasn't settled. The freed atoms may be relaxing as they would in the crystal, and not because of the face.

To test the mesh, the first point is run again on 6×6×1, with the crystal on 6×6×3. The crystal's energy and then the slab's:

```
  FREE ENERGIE OF THE ION-ELECTRON SYSTEM (eV)
  ---------------------------------------------------
  free  energy   TOTEN  =      -357.39922818 eV

  energy  without entropy=     -357.34175595  energy(sigma->0) =     -357.37049206

  FREE ENERGIE OF THE ION-ELECTRON SYSTEM (eV)
  ---------------------------------------------------
  free  energy   TOTEN  =      -711.63182470 eV

  energy  without entropy=     -711.51906296  energy(sigma->0) =     -711.57544383
```

With −0.0005 eV of work added back, they give 0.9225 J/m² against 0.9255, a change of −0.0030.

Once relaxed it has Co and O outermost on top and O, Co and Pb below. The atom that moved most is Co 39, by 0.54 Å. The atoms are numbered in the order of VASP's output. In the table x and y lie in the face and z is the height above the slab's middle, all in Å. The move is from the atom's place in the crystal, and a positive outward move is away from the middle. Neighbours are counted out to the bonds' cutoffs.

| Atom | x | y | z | Move | Outward | Neighbours in the crystal, as cut and relaxed |
| --- | --- | --- | --- | --- | --- | --- |
| O 1 | 1.504 | 0.868 | −10.364 | 0.093 | −0.043 | 5, 4, 4 |
| O 2 | 2.817 | 3.142 | −10.364 | 0.093 | −0.043 | 5, 4, 4 |
| O 3 | 4.130 | 0.868 | −10.364 | 0.093 | −0.043 | 5, 4, 4 |
| O 4 | 1.558 | 2.353 | −8.146 | 0.055 | +0.052 | 4, 4, 4 |
| O 5 | 4.075 | 2.353 | −8.146 | 0.055 | +0.052 | 4, 4, 4 |
| O 6 | 2.817 | 0.173 | −8.146 | 0.055 | +0.052 | 4, 4, 4 |
| O 7 | 0.000 | 0.000 | −8.014 | 0.037 | −0.037 | 3, 3, 4 |
| O 8 | 2.817 | 1.626 | −6.065 | 0.020 | +0.020 | 4, 4, 4 |
| O 9 | 0.000 | 1.456 | −5.944 | 0.015 | +0.015 | 4, 4, 4 |
| O 10 | −1.556 | 4.151 | −5.944 | 0.015 | +0.015 | 4, 4, 4 |
| O 11 | 1.556 | 4.151 | −5.944 | 0.015 | +0.015 | 4, 4, 4 |
| O 12 | 1.258 | 0.726 | −3.508 | held |  | 4, 4, 4 |
| O 13 | 2.817 | 3.426 | −3.508 | held |  | 4, 4, 4 |
| O 14 | 4.376 | 0.726 | −3.508 | held |  | 4, 4, 4 |
| O 15 | 0.000 | 3.253 | −3.390 | held |  | 4, 4, 4 |
| O 16 | 1.373 | 2.460 | −1.465 | held |  | 4, 4, 4 |
| O 17 | 0.000 | 4.838 | −1.465 | held |  | 4, 4, 4 |
| O 18 | −1.373 | 2.460 | −1.465 | held |  | 4, 4, 4 |
| O 19 | 0.000 | 0.000 | −1.429 | held |  | 4, 4, 4 |
| O 20 | 1.575 | 0.909 | 0.666 | held |  | 5, 5, 5 |
| O 21 | 2.817 | 3.060 | 0.666 | held |  | 5, 5, 5 |
| O 22 | 4.059 | 0.909 | 0.666 | held |  | 5, 5, 5 |
| O 23 | 1.542 | 2.362 | 2.978 | held |  | 4, 4, 4 |
| O 24 | 4.091 | 2.362 | 2.978 | held |  | 4, 4, 4 |
| O 25 | 2.817 | 0.155 | 2.978 | held |  | 4, 4, 4 |
| O 26 | 0.000 | 0.000 | 3.022 | held |  | 3, 3, 3 |
| O 27 | 2.817 | 1.626 | 5.021 | 0.007 | −0.007 | 4, 4, 4 |
| O 28 | 0.000 | 1.454 | 5.155 | 0.011 | +0.011 | 4, 4, 4 |
| O 29 | −1.557 | 4.152 | 5.155 | 0.011 | +0.011 | 4, 4, 4 |
| O 30 | 1.557 | 4.152 | 5.155 | 0.011 | +0.011 | 4, 4, 4 |
| O 31 | 1.266 | 0.731 | 7.588 | 0.026 | +0.024 | 4, 4, 4 |
| O 32 | 2.817 | 3.417 | 7.588 | 0.026 | +0.024 | 4, 4, 4 |
| O 33 | 4.368 | 0.731 | 7.588 | 0.026 | +0.024 | 4, 4, 4 |
| O 34 | 0.000 | 3.253 | 7.728 | 0.045 | +0.045 | 4, 4, 4 |
| O 35 | 1.334 | 2.482 | 9.724 | 0.124 | +0.116 | 4, 3, 3 |
| O 36 | 0.000 | 4.793 | 9.724 | 0.124 | +0.116 | 4, 3, 3 |
| O 37 | −1.334 | 2.482 | 9.724 | 0.124 | +0.116 | 4, 3, 3 |
| O 38 | 0.000 | 0.000 | 9.626 | 0.018 | −0.018 | 4, 3, 3 |
| Co 39 | 0.000 | 0.000 | −9.938 | 0.544 | −0.544 | 4, 3, 4 |
| Co 40 | 2.817 | 1.626 | −9.398 | 0.158 | +0.158 | 10, 9, 9 |
| Co 41 | 2.817 | 3.252 | −7.062 | 0.019 | +0.010 | 12, 12, 12 |
| Co 42 | 1.409 | 0.813 | −7.062 | 0.019 | +0.010 | 12, 12, 12 |
| Co 43 | 4.225 | 0.813 | −7.062 | 0.019 | +0.010 | 12, 12, 12 |
| Co 44 | 0.000 | 3.253 | −5.317 | 0.005 | −0.005 | 4, 4, 4 |
| Co 45 | 0.000 | 0.000 | −4.721 | held |  | 12, 12, 12 |
| Co 46 | 2.817 | 1.626 | −4.139 | held |  | 4, 4, 4 |
| Co 47 | −1.408 | 4.065 | −2.376 | held |  | 11, 11, 11 |
| Co 48 | 0.000 | 1.627 | −2.376 | held |  | 11, 11, 11 |
| Co 49 | 1.408 | 4.065 | −2.376 | held |  | 11, 11, 11 |
| Co 50 | 2.817 | 1.626 | −0.591 | held |  | 7, 7, 7 |
| Co 51 | 0.000 | 0.000 | 0.591 | held |  | 4, 4, 4 |
| Co 52 | 2.817 | 1.626 | 1.833 | held |  | 10, 10, 10 |
| Co 53 | 2.817 | 3.269 | 4.021 | held |  | 12, 12, 12 |
| Co 54 | 1.394 | 0.805 | 4.021 | held |  | 12, 12, 12 |
| Co 55 | 4.239 | 0.805 | 4.021 | held |  | 12, 12, 12 |
| Co 56 | 0.000 | 3.253 | 5.785 | 0.034 | +0.034 | 4, 4, 4 |
| Co 57 | 0.000 | 0.000 | 6.371 | 0.019 | +0.019 | 12, 12, 12 |
| Co 58 | 2.817 | 1.626 | 6.914 | 0.020 | −0.020 | 4, 4, 4 |
| Co 59 | −1.413 | 4.068 | 8.732 | 0.036 | +0.035 | 11, 11, 11 |
| Co 60 | 0.000 | 1.621 | 8.732 | 0.036 | +0.035 | 11, 11, 11 |
| Co 61 | 1.413 | 4.068 | 8.732 | 0.036 | +0.035 | 11, 11, 11 |
| Co 62 | 2.817 | 1.626 | 10.300 | 0.182 | −0.182 | 7, 3, 3 |
| Pb 63 | 0.000 | 3.253 | −9.798 | 0.001 | −0.001 | 12, 9, 9 |
| Pb 64 | 0.000 | 3.253 | 1.274 | held |  | 12, 12, 12 |

These are the cut slab's bonds that have an atom within 2 Å of the outermost ones, with the same pairs of atoms after relaxing.

| Bond | Count | Mean and range as cut (Å) | Relaxed (Å) |
| --- | --- | --- | --- |
| Co–Co | 12 | 2.806 (2.74 to 2.85) | 2.836 (2.81 to 2.86) |
| Co–O | 30 | 1.874 (1.82 to 1.92) | 1.867 (1.79 to 1.92) |
| Pb–O | 9 | 2.747 (2.46 to 2.89) | 2.731 (2.44 to 2.88) |

The surface stress f is the face's pull on the crystal along it. VASP printed these stresses for the slab's lowest point and then for the crystal, where a negative one is tension. x and y are those of the coordinates above, in which the surface cell's edges are (5.634, 0.000) and (−2.817, 4.879) Å.

```
  Direction    XX          YY          ZZ          XY          YZ          ZX
  in kB       5.31630     5.31630    -9.42493     0.00000     0.00000     0.00000

  Direction    XX          YY          ZZ          XY          YZ          ZX
  in kB      15.67941    15.67941     0.57491     0.00000     0.00000     0.00000
```

With the slab's cell of 972.5 Å³, and the 608.7 Å³ that its atoms fill in the crystal, f = −0.01 (σ_slab V_slab − σ_crystal V_crystal)/2A in N/m. So f_xx = −0.01 × (5.316 × 972.5 − (15.679) × 608.7)/(2 × 27.49) = 0.80 N/m, and likewise f_yy = 0.80 and f_xy = 0.00. Its principal values are 0.80 and 0.80 N/m. A positive value means that the face would shrink, and each is the mean of the slab's two sides.

At the starting geometry the slab's stress and the crystal's on the finer mesh were:

```
  Direction    XX          YY          ZZ          XY          YZ          ZX
  in kB       5.65979     5.65979    -9.38490     0.00000     0.00000     0.00000

  Direction    XX          YY          ZZ          XY          YZ          ZX
  in kB       3.11695     3.11695   -12.19269     0.00000     0.00000    -0.00000
```

There f_xx, f_yy and f_xy are 0.80, 0.80 and 0.00 N/m on the usual mesh, and −0.66, −0.66 and 0.00 on the finer. The largest change of a principal value is 1.45 N/m.

The error bar of this face's principal stresses, in N/m, is 1.452 for the mesh. It leaves out the thickness and the held atoms.

By Tersoff and Hamann's rule, an STM's current follows the density of the states between the Fermi level and the bias, at the tip. The tip is set to follow the density that those states have on average 2.5 Å above the outermost atom, or 8 times their largest near 5 Å if that is more. From VASP's partial densities the program returned:

| States | Window on the slab's zero (eV) | Levels in it | Density followed (e/Å³) | Lowest and highest tip (Å) | Corrugation (Å) |
| --- | --- | --- | --- | --- | --- |
| filled | 0.74 to 1.24 | 88 | 1.41e−04 | 2.01 and 2.86 | 0.85 |
| empty | 1.24 to 1.74 | 10 | 2.37e−05 | 0.44 and 2.10 | at least 1.66 |

The tip is kept between −2.0 and 5 Å. An image that rests on few levels depends on the k-mesh.

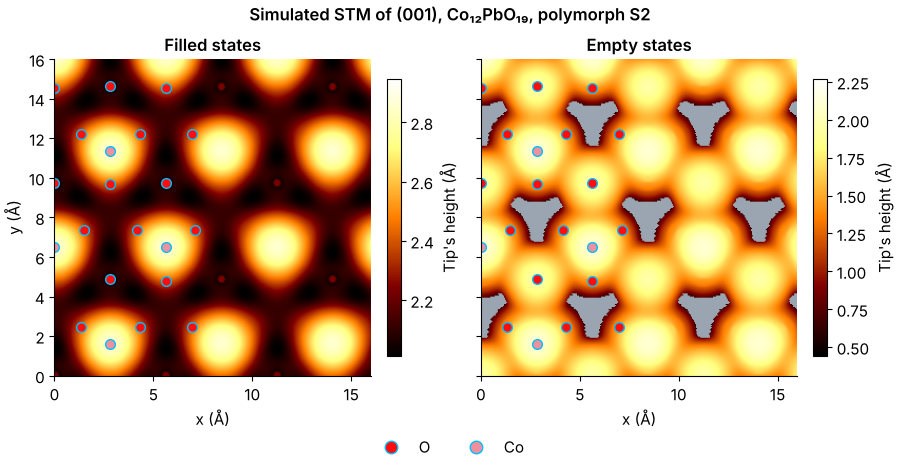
The (001) slab's upper side in a simulated constant-current STM, from its filled and empty states within 0.5 eV of the Fermi level. Heights are from the outermost atom, and the atoms within 1.2 Å of that are marked in the left half. In the grey areas the tip came within 1.5 Å of an atom, or within 0.15 Å of its lowest allowed height, before it reached that current, and gaps of under about 1 Å between such areas are grey too.

#### The (100) face

The slab has 64 atoms in 2 repeats of the crystal, and as cut is 9.8 Å thick between its outermost atoms, with 14.4 Å of vacuum. Its surface cell is 5.634 by 11.073 Å at 90.0°, with an area of 62.38 Å², and its k-mesh is 4×2×1. The cut breaks 9 Co–O bonds, 5 Co–Co bonds and 4 Pb–O bonds in each surface cell. For speed the projectors are applied in real space, here and in the crystal's run. Its two sides differ, so a dipole correction is applied, and the energy is the mean of the two. The 26 atoms nearest the middle are held.

The crystal itself is calculated first, in a cell with the same surface vectors and a 4×2×4 mesh, so that errors of the mesh cancel. VASP printed:

```
  FREE ENERGIE OF THE ION-ELECTRON SYSTEM (eV)
  ---------------------------------------------------
  free  energy   TOTEN  =      -357.38693102 eV

  energy  without entropy=     -357.33014793  energy(sigma->0) =     -357.35853947

 POSITION                                       TOTAL-FORCE (eV/Angst)
 -----------------------------------------------------------------------------------
      4.09133      2.07836      4.51138         0.074531     -0.350867     -0.043030
      5.63358      2.07836      1.84013         0.000000     -0.350867      0.086061
      4.26062      8.70844      4.41364        -0.210803      0.063640      0.121707
      7.17583      2.07836      4.51138        -0.074531     -0.350867     -0.043030
      7.00654      8.70844      4.41364         0.210803      0.063640      0.121707
      2.81679      8.74374      1.99469         0.000000      0.032498     -0.000000
      5.63357      4.12801      0.36841         0.000000     -0.139627     -0.000000
      2.81679      6.66470      3.44735        -0.000000      0.207583     -0.246736
      1.55875      6.66470      1.26836         0.213680      0.207583      0.123368
      5.63358      6.78353      3.62096         0.000000      0.312741     -0.000000
      4.07805      4.24454      2.72287        -0.149130     -0.075102     -0.086100
      4.07483      6.66470      1.26836        -0.213680      0.207583      0.123368
      7.18911      4.24454      2.72287         0.149130     -0.075102     -0.086100
      2.81679      4.24454      0.53830         0.000000     -0.075102      0.172201
      5.63358      8.70844      2.03560        -0.000000      0.063640     -0.243415
      2.81679      2.12184      1.99469         0.000000     -0.230024     -0.000000
      2.81679     10.83897      3.81333         0.000000      0.096446      0.222665
      1.24180     10.83897      1.08537        -0.192834      0.096446     -0.111333
      4.39178     10.83897      1.08537         0.192834      0.096446     -0.111333
      7.04113      7.79743      2.80831         0.098104     -0.203253     -0.056640
      1.42238      3.12136      1.18962         0.095600      0.191852      0.055194
      2.81679      3.12136      3.60481        -0.000000      0.191852     -0.110389
      5.63357      9.58232      0.36841         0.000000      0.242445     -0.000000
      4.21120      3.12136      1.18962        -0.095600      0.191852      0.055194
      4.22602      7.79743      2.80831        -0.098104     -0.203253     -0.056640
      2.81679      5.45225      1.99469         0.000000     -0.120485     -0.000000
      5.63357      6.03452      0.36841         0.000000     -0.106360     -0.000000
      2.81679      7.79743      0.36744         0.000000     -0.203253      0.113281
      5.63357      0.93320      0.36841         0.000000     -0.128777     -0.000000
      2.81679     10.76401      1.99469         0.000000      0.125906     -0.000000
      5.63358      4.85157      3.62096         0.000000     -0.005685     -0.000000
      5.63358      0.37407      3.62096         0.000000      0.226468     -0.000000
 -----------------------------------------------------------------------------------
    total drift:                                0.129106      0.014194     -0.211751
```

Its 32 atoms have −357.3585 eV, or −11.16745 eV each, and its largest force is 0.361 eV/Å. Those leftover forces are taken off the slab's, and the work that they do is added back to its energy, so that only the face moves the atoms.

The slab's point 1:

```
       N       E                     dE             d eps       ncg     rms          rms(c)
DAV:   1    -0.880383543725E+03   -0.88038E+03   -0.24432E+02 15780   0.396E+02    0.119E+02
DAV:   2    -0.165394984560E+04   -0.77357E+03   -0.11455E+03 13230   0.107E+03    0.214E+02
DAV:   3    -0.837082811899E+03    0.81687E+03   -0.54613E+02 17670   0.395E+02    0.138E+02
DAV:   4    -0.732198536804E+03    0.10488E+03   -0.69993E+01 18225   0.165E+02    0.797E+01
DAV:   5    -0.703770204148E+03    0.28428E+02   -0.74204E+01 16935   0.161E+02    0.391E+01
DAV:   6    -0.702412776671E+03    0.13574E+01   -0.42811E+01 17865   0.120E+02    0.348E+01
DAV:   7    -0.700752422414E+03    0.16604E+01   -0.21559E+01 18675   0.517E+01    0.224E+01
DAV:   8    -0.701263372466E+03   -0.51095E+00   -0.37837E+00 18825   0.331E+01    0.204E+01
DAV:   9    -0.701537153606E+03   -0.27378E+00   -0.70890E-01 19185   0.123E+01    0.192E+01
DAV:  10    -0.701976472802E+03   -0.43932E+00   -0.60100E-01 19305   0.165E+01    0.180E+01
DAV:  11    -0.702037464919E+03   -0.60992E-01   -0.21775E+00 19380   0.412E+01    0.136E+01
DAV:  12    -0.701289058869E+03    0.74841E+00   -0.15608E+00 19365   0.241E+01    0.112E+01
DAV:  13    -0.700196700953E+03    0.10924E+01   -0.74854E-01 18945   0.251E+01    0.868E+00
DAV:  14    -0.700130078682E+03    0.66622E-01   -0.56515E-01 19035   0.767E+00    0.808E+00
DAV:  15    -0.700060388049E+03    0.69691E-01   -0.11337E-01 19365   0.506E+00    0.771E+00
DAV:  16    -0.700062690465E+03   -0.23024E-02   -0.31929E-01 19185   0.133E+01    0.678E+00
DAV:  17    -0.699953062365E+03    0.10963E+00   -0.89861E-01 19200   0.169E+01    0.514E+00
DAV:  18    -0.699962390133E+03   -0.93278E-02   -0.34383E-01 18795   0.666E+00    0.478E+00
DAV:  19    -0.699970936542E+03   -0.85464E-02   -0.23249E-01 19065   0.825E+00    0.419E+00
DAV:  20    -0.700046896516E+03   -0.75960E-01   -0.14153E-01 19215   0.620E+00    0.380E+00
DAV:  21    -0.700210202253E+03   -0.16331E+00   -0.23691E-01 19170   0.101E+01    0.317E+00
DAV:  22    -0.700283646495E+03   -0.73444E-01   -0.14490E-01 19440   0.635E+00    0.294E+00
DAV:  23    -0.700333742864E+03   -0.50096E-01   -0.64371E-02 19305   0.441E+00    0.280E+00
DAV:  24    -0.700402117220E+03   -0.68374E-01   -0.50090E-02 19290   0.490E+00    0.286E+00
DAV:  25    -0.700458129000E+03   -0.56012E-01   -0.47246E-02 19440   0.391E+00    0.278E+00
DAV:  26    -0.700511848814E+03   -0.53720E-01   -0.49767E-02 19365   0.430E+00    0.261E+00
DAV:  27    -0.700567570911E+03   -0.55722E-01   -0.72605E-02 19245   0.593E+00    0.231E+00
DAV:  28    -0.700648248422E+03   -0.80678E-01   -0.14639E-01 19350   0.950E+00    0.172E+00
DAV:  29    -0.700647065399E+03    0.11830E-02   -0.63324E-02 19335   0.436E+00    0.152E+00
DAV:  30    -0.700694164574E+03   -0.47099E-01   -0.64440E-02 19380   0.641E+00    0.118E+00
DAV:  31    -0.700735080380E+03   -0.40916E-01   -0.73763E-02 19440   0.543E+00    0.934E-01
DAV:  32    -0.700743993340E+03   -0.89130E-02   -0.25128E-02 19215   0.200E+00    0.847E-01
DAV:  33    -0.700771176741E+03   -0.27183E-01   -0.25600E-02 19365   0.328E+00    0.688E-01
DAV:  34    -0.700793043981E+03   -0.21867E-01   -0.26402E-02 19440   0.306E+00    0.621E-01
DAV:  35    -0.700809755855E+03   -0.16712E-01   -0.17145E-02 19440   0.253E+00    0.585E-01
DAV:  36    -0.700824522717E+03   -0.14767E-01   -0.13387E-02 19440   0.239E+00    0.491E-01
DAV:  37    -0.700844692282E+03   -0.20170E-01   -0.21678E-02 19425   0.324E+00    0.431E-01
DAV:  38    -0.700859230594E+03   -0.14538E-01   -0.18994E-02 19440   0.264E+00    0.457E-01
DAV:  39    -0.700866262307E+03   -0.70317E-02   -0.95929E-03 19425   0.185E+00    0.391E-01
DAV:  40    -0.700879351612E+03   -0.13089E-01   -0.15716E-02 19260   0.294E+00    0.387E-01
DAV:  41    -0.700886690854E+03   -0.73392E-02   -0.10369E-02 19440   0.194E+00    0.296E-01
DAV:  42    -0.700895141718E+03   -0.84509E-02   -0.93755E-03 19410   0.211E+00    0.306E-01
DAV:  43    -0.700900786420E+03   -0.56447E-02   -0.78350E-03 19425   0.195E+00    0.268E-01
DAV:  44    -0.700904032270E+03   -0.32459E-02   -0.47556E-03 19395   0.128E+00    0.229E-01
DAV:  45    -0.700909985260E+03   -0.59530E-02   -0.57548E-03 19185   0.193E+00    0.210E-01
DAV:  46    -0.700911944736E+03   -0.19595E-02   -0.39559E-03 19365   0.118E+00    0.175E-01
DAV:  47    -0.700915831788E+03   -0.38871E-02   -0.39337E-03 18675   0.163E+00    0.167E-01
DAV:  48    -0.700918457366E+03   -0.26256E-02   -0.43320E-03 19440   0.156E+00    0.153E-01
DAV:  49    -0.700921405947E+03   -0.29486E-02   -0.45639E-03 19215   0.169E+00    0.145E-01
DAV:  50    -0.700923016861E+03   -0.16109E-02   -0.32894E-03 19395   0.117E+00    0.121E-01
DAV:  51    -0.700925558972E+03   -0.25421E-02   -0.45177E-03 18645   0.183E+00    0.118E-01
DAV:  52    -0.700926325052E+03   -0.76608E-03   -0.32474E-03 19245   0.972E-01    0.101E-01
DAV:  53    -0.700927043985E+03   -0.71893E-03   -0.15294E-03 18465   0.772E-01    0.913E-02
DAV:  54    -0.700928480989E+03   -0.14370E-02   -0.28530E-03 18735   0.140E+00    0.939E-02
DAV:  55    -0.700928765994E+03   -0.28500E-03   -0.18760E-03 19065   0.592E-01    0.767E-02
DAV:  56    -0.700929507306E+03   -0.74131E-03   -0.89936E-04 16470   0.718E-01    0.694E-02
DAV:  57    -0.700930328528E+03   -0.82122E-03   -0.14675E-03 17880   0.913E-01    0.660E-02
DAV:  58    -0.700930913967E+03   -0.58544E-03   -0.13660E-03 17910   0.882E-01    0.614E-02
DAV:  59    -0.700931560783E+03   -0.64682E-03   -0.17338E-03 18645   0.104E+00    0.538E-02
DAV:  60    -0.700932090628E+03   -0.52985E-03   -0.20668E-03 18390   0.116E+00    0.519E-02
DAV:  61    -0.700932385219E+03   -0.29459E-03   -0.15228E-03 18570   0.692E-01    0.416E-02
DAV:  62    -0.700932556141E+03   -0.17092E-03   -0.65164E-04 17265   0.491E-01    0.347E-02
DAV:  63    -0.700932878470E+03   -0.32233E-03   -0.73872E-04 16005   0.653E-01    0.337E-02
DAV:  64    -0.700932957534E+03   -0.79064E-04   -0.63621E-04 16965   0.408E-01    0.295E-02
DAV:  65    -0.700933076923E+03   -0.11939E-03   -0.28457E-04 12930   0.385E-01    0.266E-02
DAV:  66    -0.700933231876E+03   -0.15495E-03   -0.35858E-04 13875   0.419E-01    0.237E-02
DAV:  67    -0.700933299552E+03   -0.67675E-04   -0.33030E-04 13830   0.376E-01    0.214E-02
DAV:  68    -0.700933422129E+03   -0.12258E-03   -0.36763E-04 13515   0.357E-01    0.204E-02
DAV:  69    -0.700933477233E+03   -0.55104E-04   -0.30768E-04 12255   0.215E-01    0.153E-02
DAV:  70    -0.700933531894E+03   -0.54661E-04   -0.99930E-05 10185   0.174E-01    0.134E-02
DAV:  71    -0.700933549320E+03   -0.17426E-04   -0.41156E-05  8775   0.191E-01
   1 F= -.70093355E+03 E0= -.70090917E+03  d E =-.487601E-01  mag=    19.9989

  FREE ENERGIE OF THE ION-ELECTRON SYSTEM (eV)
  ---------------------------------------------------
  free  energy   TOTEN  =      -700.93354932 eV

  energy  without entropy=     -700.88478919  energy(sigma->0) =     -700.90916926

 dipolmoment           0.000000      0.000000      0.203021 electrons x Angstroem

 POSITION                                       TOTAL-FORCE (eV/Angst)
 -----------------------------------------------------------------------------------
      2.81679     10.77744      7.40798        -0.000000     -0.309297     -0.463517
      4.22384      8.47740      7.97229        -0.388601      0.566294      0.137965
      1.40974      8.47740      7.97229         0.388601      0.566294      0.137965
      4.17578      2.02660      8.04909         0.258878     -0.459850      0.013268
      1.45780      2.02660      8.04909        -0.258878     -0.459850      0.013268
      2.81679      4.20574      8.78205        -0.000000      0.091598      0.175526
      0.00000      4.25434      9.02546        -0.000000      0.044728     -0.068061
      4.09560     10.79476      9.42327         0.195909     -0.356922      0.079219
      1.53798     10.79476      9.42327        -0.195909     -0.356922      0.079219
      1.23521      6.66902      9.73239        -0.153228      0.085273      0.182933
      4.39837      6.66902      9.73239         0.153228      0.085273      0.182933
      2.81679      2.07836     10.32413         0.000000     -0.563742     -0.650575
      0.00000      8.74374     10.47869         0.000000      0.287212     -0.067747
      0.00000      2.12184     10.47869        -0.000000     -0.185867      0.019266
      2.81679      8.70844     10.51960        -0.000000      0.469485     -0.505789
      1.26126      4.24454     11.20688        -0.119939     -0.117802      0.004518
      4.37232      4.24454     11.20688         0.119939     -0.117802      0.004518
      0.00000      6.66470     11.93135        -0.000000      0.205900      0.167937
      2.81679      6.78353     12.10497         0.000000      0.421402     -0.008015
      0.00000     10.83897     12.29733        -0.000000     -0.037177      0.620739
      1.44383      8.70844     12.89765         0.163339     -0.096527      0.099994
      4.18975      8.70844     12.89765        -0.163339     -0.096527      0.099994
      1.27454      2.07836     12.99538         0.244826     -0.173902      0.064268
      4.35904      2.07836     12.99538        -0.244826     -0.173902      0.064268
      0.00000      4.12801     13.73124        -0.000000     -0.342037      0.199805
      2.81679      4.24454     13.90113        -0.000000     -0.257412      0.715882
      1.21684     10.86044     14.38068         0.508221     -0.416517      0.396234
      4.41674     10.86044     14.38068        -0.508221     -0.416517      0.396234
      1.58200      6.62020     14.57848        -0.229854      0.551181      0.633103
      4.05158      6.62020     14.57848         0.229854      0.551181      0.633103
      0.00000      2.07798     15.17135         0.000000     -0.414991      0.652124
      2.81679      8.78033     15.38437        -0.000000      0.798495      0.266892
      2.81679      2.07411     15.25909         0.000000     -0.705908     -0.036196
      0.00000      8.73301     15.44422         0.000000      0.242457     -0.033639
      4.15938      4.30150     16.06598         0.183862      0.371097      0.317064
      1.47420      4.30150     16.06598        -0.183862      0.371097      0.317064
      2.81679      6.76488     16.83580         0.000000     -0.057482      0.269037
      0.00000      6.89479     17.06298         0.000000     -0.635359     -0.128524
      2.81679      3.06159      7.23074         0.000000      0.078701      0.097318
      0.00000      7.86707      8.80798         0.000000     -0.785164      0.422156
      2.81679      9.52068      8.78180        -0.000000     -0.533953     -0.330089
      2.81679      6.10426      8.85627         0.000000      0.241725      0.047130
      2.81679      0.89035      8.79059         0.000000      1.486967     -0.222384
      4.26133      3.13582      9.64622        -0.012379      0.073230     -0.244487
      1.37225      3.13582      9.64622         0.012379      0.073230     -0.244487
      0.00000      5.45225     10.47869        -0.000000     -0.603702     -0.606699
      0.00000     10.76401     10.47869         0.000000      0.411646      0.123629
      1.40924      7.79743     11.29231        -0.213567     -0.355693      0.023741
      4.22434      7.79743     11.29231         0.213567     -0.355693      0.023741
      0.00000      3.12136     12.08882         0.000000      0.336812     -0.209398
      2.81679      4.85157     12.10497        -0.000000     -0.133700     -0.187683
      2.81679      7.79743     13.73027        -0.000000      0.134577     -0.598354
      0.00000      9.58232     13.73124         0.000000     -0.403080      0.101623
      0.00000      6.03452     13.73124         0.000000     -0.111978     -0.700017
      0.00000      0.93320     13.73124        -0.000000      1.944663     -0.413853
      4.20530      3.11593     14.58451         0.490212      0.038294     -0.465240
      1.42828      3.11593     14.58451        -0.490212      0.038294     -0.465240
      2.81679      5.45302     15.39585        -0.000000     -0.328824      0.347542
      2.81679      0.10743     15.26733        -0.000000      0.155061     -0.165705
      1.40831      7.80853     16.16619         0.052898     -0.524747     -0.626548
      4.22527      7.80853     16.16619        -0.052898     -0.524747     -0.626548
      0.00000      5.10294     16.68365        -0.000000      0.173768      0.008521
      0.00000      0.11288      7.41050        -0.000000      0.292237      0.356652
      2.81679      0.37407     12.10497        -0.000000      0.225420     -0.427598
 -----------------------------------------------------------------------------------
    total drift:                               -0.222680      0.049644     -0.066616

 magnetization (x)

# of ion       s       p       d       f       tot
--------------------------------------------------
    1        0.003   0.079   0.000   0.000   0.082
    2        0.002  -0.009   0.001   0.000  -0.005
    3        0.002  -0.009   0.001   0.000  -0.005
    4       -0.003  -0.060  -0.001   0.000  -0.064
    5       -0.003  -0.060  -0.001   0.000  -0.064
    6       -0.000  -0.005   0.001   0.000  -0.005
    7       -0.000   0.024  -0.000   0.000   0.023
    8        0.006   0.008   0.002   0.000   0.016
    9        0.006   0.008   0.002   0.000   0.016
   10        0.006   0.031   0.002   0.000   0.039
   11        0.006   0.031   0.002   0.000   0.039
   12        0.001   0.038   0.000   0.000   0.038
   13        0.007  -0.153   0.001   0.000  -0.144
   14        0.003  -0.002   0.000   0.000   0.000
   15        0.004   0.094   0.000   0.000   0.098
   16        0.005   0.048   0.002   0.000   0.055
   17        0.005   0.048   0.002   0.000   0.055
   18        0.006   0.062   0.001   0.000   0.070
   19        0.006   0.025   0.001   0.000   0.032
   20        0.007   0.077   0.003   0.000   0.087
   21        0.005   0.160  -0.000   0.000   0.164
   22        0.005   0.160  -0.000   0.000   0.164
   23        0.001   0.013   0.000   0.000   0.013
   24        0.001   0.013   0.000   0.000   0.013
   25        0.006   0.049   0.001   0.000   0.056
   26        0.006   0.118   0.001   0.000   0.126
   27        0.008   0.093   0.002   0.000   0.103
   28        0.008   0.093   0.002   0.000   0.103
   29        0.004   0.099   0.001   0.000   0.104
   30        0.004   0.099   0.001   0.000   0.104
   31       -0.000   0.003   0.000   0.000   0.002
   32        0.003   0.026   0.000   0.000   0.029
   33        0.011   0.284   0.000   0.000   0.296
   34       -0.002  -0.077  -0.000   0.000  -0.079
   35        0.007   0.254   0.001   0.000   0.262
   36        0.007   0.254   0.001   0.000   0.262
   37       -0.000   0.128  -0.000   0.000   0.128
   38        0.008   0.182   0.002   0.000   0.192
   39       -0.011  -0.037  -2.520  -0.000  -2.568
   40        0.013   0.010   1.235  -0.000   1.258
   41        0.007   0.011   1.284   0.000   1.302
   42        0.015   0.031   2.587  -0.000   2.633
   43        0.002   0.003   0.211   0.000   0.216
   44        0.001   0.003   0.028   0.000   0.032
   45        0.001   0.003   0.028   0.000   0.032
   46        0.001   0.003   0.033   0.000   0.037
   47        0.012   0.023   2.442  -0.000   2.477
   48        0.001   0.003   0.141   0.000   0.146
   49        0.001   0.003   0.141   0.000   0.146
   50        0.001   0.002   0.029   0.000   0.032
   51        0.009   0.039   2.635   0.000   2.683
   52        0.001   0.000   0.214   0.000   0.216
   53        0.001   0.003   0.132   0.000   0.136
   54        0.008   0.038   2.646   0.000   2.693
   55        0.006   0.010   1.014   0.001   1.030
   56        0.001   0.004   0.150   0.001   0.156
   57        0.001   0.004   0.150   0.001   0.156
   58       -0.006  -0.008  -1.576   0.001  -1.590
   59        0.015   0.023   2.697   0.000   2.734
   60        0.002   0.002   0.020   0.000   0.024
   61        0.002   0.002   0.020   0.000   0.024
   62        0.004   0.046   2.903  -0.000   2.952
   63        0.016  -0.013  -0.000  -0.000   0.003
   64        0.037  -0.006  -0.000   0.000   0.031
--------------------------------------------------
tot          0.290   2.429  16.674   0.006  19.398
```

For each point the relaxation's driver returned the following. Its force is the largest on a free atom, after the crystal's are taken off.

| Point | Energy (eV) | Work added back (eV) | Largest force (eV/Å) | Surface energy (J/m²) | Expected further fall (J/m²) | Electronic cycles |
| --- | --- | --- | --- | --- | --- | --- |
| 1 | −700.9092 | −0.0031 | 1.629 | 1.7728 | 0.0694 | 71 |

At the lowest point, γ = (E_slab + W − N e_crystal)/2A = (−700.9092 + (−0.0031) − 64 × (−11.16745))/(2 × 62.38) = 0.11065 eV/Å², or 1.773 J/m². PET-OMat gave 1.663. The largest force on a held atom is 1.99 eV/Å. No step was taken in DFT, so this is its energy at PET-OMat's geometry, and a step is expected to gain 0.0694 J/m².

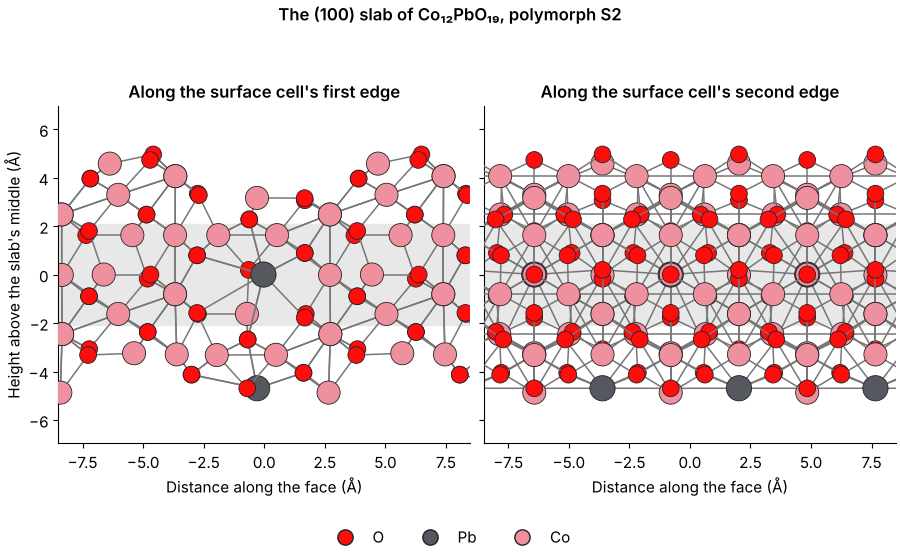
The (100) slab as PET-OMat relaxed it, seen edge on from two directions, with vacuum above and below. The grey band spans the atoms that were held where the crystal has them.

To test the thickness, the same cut is relaxed in PET-OMat with more repeats and a deeper skin of free atoms, in the cut's own symmetry. It returned:

| Atoms | Thickness (Å) | Energy (eV) | Crystal's energy per atom (eV) | γ (J/m²) |
| --- | --- | --- | --- | --- |
| 64 | 9.77 | −385.8682 | −6.231498 | 1.6628 |
| 96 | 14.65 | −585.4331 | −6.231498 | 1.6426 |
| 128 | 19.53 | −784.9427 | −6.231498 | 1.6295 |

Once relaxed it has O and Co outermost on top and Co, O and Pb below. The atom that moved most is Co 59, by 0.43 Å. The atoms are numbered in the order of VASP's output. In the table x and y lie in the face and z is the height above the slab's middle, all in Å. The move is from the atom's place in the crystal, and a positive outward move is away from the middle. Neighbours are counted out to the bonds' cutoffs.

| Atom | x | y | z | Move | Outward | Neighbours in the crystal, as cut and relaxed |
| --- | --- | --- | --- | --- | --- | --- |
| O 1 | 2.817 | 10.777 | −4.689 | 0.062 | +0.011 | 5, 4, 4 |
| O 2 | 4.224 | 8.477 | −4.125 | 0.239 | +0.047 | 4, 3, 3 |
| O 3 | 1.410 | 8.477 | −4.125 | 0.239 | +0.047 | 4, 3, 3 |
| O 4 | 4.176 | 2.027 | −4.048 | 0.120 | +0.067 | 4, 4, 4 |
| O 5 | 1.458 | 2.027 | −4.048 | 0.120 | +0.067 | 4, 4, 4 |
| O 6 | 2.817 | 4.206 | −3.315 | 0.105 | +0.070 | 4, 4, 4 |
| O 7 | 0.000 | 4.254 | −3.071 | 0.010 | −0.003 | 4, 3, 3 |
| O 8 | 4.096 | 10.795 | −2.674 | 0.157 | +0.146 | 5, 5, 5 |
| O 9 | 1.538 | 10.795 | −2.674 | 0.157 | +0.146 | 5, 5, 5 |
| O 10 | 1.235 | 6.669 | −2.365 | 0.031 | +0.020 | 4, 4, 4 |
| O 11 | 4.398 | 6.669 | −2.365 | 0.031 | +0.020 | 4, 4, 4 |
| O 12 | 2.817 | 2.078 | −1.773 | held |  | 4, 4, 4 |
| O 13 | 0.000 | 8.744 | −1.618 | held |  | 4, 4, 4 |
| O 14 | 0.000 | 2.122 | −1.618 | held |  | 3, 3, 3 |
| O 15 | 2.817 | 8.708 | −1.577 | held |  | 4, 4, 4 |
| O 16 | 1.261 | 4.245 | −0.890 | held |  | 4, 4, 4 |
| O 17 | 4.372 | 4.245 | −0.890 | held |  | 4, 4, 4 |
| O 18 | 0.000 | 6.665 | −0.166 | held |  | 4, 4, 4 |
| O 19 | 2.817 | 6.784 | 0.008 | held |  | 4, 4, 4 |
| O 20 | 0.000 | 10.839 | 0.200 | held |  | 5, 5, 5 |
| O 21 | 1.444 | 8.708 | 0.801 | held |  | 4, 4, 4 |
| O 22 | 4.190 | 8.708 | 0.801 | held |  | 4, 4, 4 |
| O 23 | 1.275 | 2.078 | 0.898 | held |  | 4, 4, 4 |
| O 24 | 4.359 | 2.078 | 0.898 | held |  | 4, 4, 4 |
| O 25 | 0.000 | 4.128 | 1.634 | held |  | 4, 4, 4 |
| O 26 | 2.817 | 4.245 | 1.804 | held |  | 4, 4, 4 |
| O 27 | 1.217 | 10.860 | 2.284 | 0.075 | −0.068 | 5, 4, 4 |
| O 28 | 4.417 | 10.860 | 2.284 | 0.075 | −0.068 | 5, 4, 4 |
| O 29 | 1.582 | 6.620 | 2.482 | 0.073 | −0.053 | 4, 4, 4 |
| O 30 | 4.052 | 6.620 | 2.482 | 0.073 | −0.053 | 4, 4, 4 |
| O 31 | 0.000 | 2.078 | 3.074 | 0.032 | −0.032 | 4, 3, 3 |
| O 32 | 2.817 | 8.780 | 3.287 | 0.045 | +0.027 | 4, 4, 3 |
| O 33 | 2.817 | 2.074 | 3.162 | 0.109 | −0.098 | 3, 2, 3 |
| O 34 | 0.000 | 8.733 | 3.347 | 0.052 | +0.046 | 4, 3, 3 |
| O 35 | 4.159 | 4.301 | 3.969 | 0.101 | −0.020 | 4, 3, 3 |
| O 36 | 1.474 | 4.301 | 3.969 | 0.101 | −0.020 | 4, 3, 3 |
| O 37 | 2.817 | 6.765 | 4.739 | 0.103 | +0.026 | 4, 3, 3 |
| O 38 | 0.000 | 6.895 | 4.966 | 0.137 | +0.079 | 4, 3, 3 |
| Co 39 | 2.817 | 3.062 | −4.866 | 0.063 | −0.021 | 12, 6, 6 |
| Co 40 | 0.000 | 7.867 | −3.289 | 0.082 | +0.043 | 11, 8, 8 |
| Co 41 | 2.817 | 9.521 | −3.315 | 0.094 | +0.071 | 7, 7, 7 |
| Co 42 | 2.817 | 6.104 | −3.241 | 0.070 | −0.004 | 4, 3, 3 |
| Co 43 | 2.817 | 0.890 | −3.306 | 0.075 | +0.062 | 10, 10, 10 |
| Co 44 | 4.261 | 3.136 | −2.451 | 0.038 | +0.027 | 12, 12, 12 |
| Co 45 | 1.372 | 3.136 | −2.451 | 0.038 | +0.027 | 12, 12, 12 |
| Co 46 | 0.000 | 5.452 | −1.618 | held |  | 12, 12, 12 |
| Co 47 | 0.000 | 10.764 | −1.618 | held |  | 4, 4, 4 |
| Co 48 | 1.409 | 7.797 | −0.805 | held |  | 11, 11, 11 |
| Co 49 | 4.224 | 7.797 | −0.805 | held |  | 11, 11, 11 |
| Co 50 | 0.000 | 3.121 | −0.008 | held |  | 12, 12, 12 |
| Co 51 | 2.817 | 4.852 | 0.008 | held |  | 4, 4, 4 |
| Co 52 | 2.817 | 7.797 | 1.633 | held |  | 11, 11, 11 |
| Co 53 | 0.000 | 9.582 | 1.634 | held |  | 7, 7, 7 |
| Co 54 | 0.000 | 6.035 | 1.634 | held |  | 4, 4, 4 |
| Co 55 | 0.000 | 0.933 | 1.634 | held |  | 10, 10, 10 |
| Co 56 | 4.205 | 3.116 | 2.488 | 0.033 | +0.032 | 12, 11, 11 |
| Co 57 | 1.428 | 3.116 | 2.488 | 0.033 | +0.032 | 12, 11, 11 |
| Co 58 | 2.817 | 5.453 | 3.299 | 0.038 | +0.038 | 12, 11, 11 |
| Co 59 | 2.817 | 11.180 | 3.170 | 0.426 | −0.090 | 4, 3, 3 |
| Co 60 | 1.408 | 7.809 | 4.069 | 0.012 | −0.005 | 11, 9, 9 |
| Co 61 | 4.225 | 7.809 | 4.069 | 0.012 | −0.005 | 11, 9, 9 |
| Co 62 | 0.000 | 5.103 | 4.587 | 0.391 | −0.300 | 4, 3, 3 |
| Pb 63 | 0.000 | 0.113 | −4.686 | 0.320 | −0.184 | 12, 8, 8 |
| Pb 64 | 2.817 | 0.374 | 0.008 | held |  | 12, 12, 12 |

These are the cut slab's bonds that have an atom within 2 Å of the outermost ones, with the same pairs of atoms after relaxing.

| Bond | Count | Mean and range as cut (Å) | Relaxed (Å) |
| --- | --- | --- | --- |
| Co–Co | 18 | 2.795 (2.42 to 2.85) | 2.806 (2.44 to 2.94) |
| Co–O | 61 | 1.891 (1.82 to 2.02) | 1.899 (1.75 to 2.40) |
| Pb–O | 8 | 2.851 (2.46 to 3.16) | 2.751 (2.49 to 3.10) |

No surface stress is taken from this slab, since a held atom is under more than 0.5 eV/Å or has lost a neighbour.

By Tersoff and Hamann's rule, an STM's current follows the density of the states between the Fermi level and the bias, at the tip. The tip is set to follow the density that those states have on average 2.5 Å above the outermost atom, or 8 times their largest near 5 Å if that is more. From VASP's partial densities the program returned:

| States | Window on the slab's zero (eV) | Levels in it | Density followed (e/Å³) | Lowest and highest tip (Å) | Corrugation (Å) |
| --- | --- | --- | --- | --- | --- |
| filled | −1.11 to −0.61 | 75 | 5.35e−05 | −1.08 and 1.95 | at least 3.03 |
| empty | −0.61 to −0.11 | 32 | 2.45e−05 | −1.25 and 2.66 | at least 3.91 |

The tip is kept between −2.0 and 5 Å. An image that rests on few levels depends on the k-mesh. Narrow numerical spikes, at 4 grid points, were replaced by the median around them.

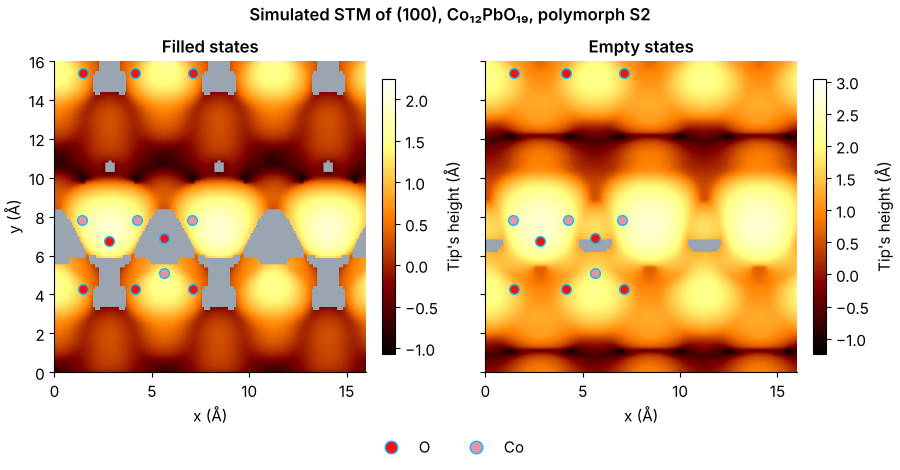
The (100) slab's upper side in a simulated constant-current STM, from its filled and empty states within 0.5 eV of the Fermi level. Heights are from the outermost atom, and the atoms within 1.2 Å of that are marked in the left half. In the grey areas the tip came within 1.5 Å of an atom, or within 0.15 Å of its lowest allowed height, before it reached that current, and gaps of under about 1 Å between such areas are grey too. The tip is a point, so it sinks into hollows that a real tip couldn't enter, and negative heights exaggerate the contrast.

### What the slabs give

| Face | DFT (J/m²) | PET-OMat (J/m²) | Ratio | 2γ in DFT (meV/Å²) |
| --- | --- | --- | --- | --- |
| (001) | 0.925 | 0.994 | 0.93 | 115.5 |
| (100) | 1.773 | 1.663 | 1.07 | 221.3 |

The errors of (001) in J/m² are 0.193 for further relaxation, 0.037 for the thickness and 0.003 for the mesh, which combine as √(0.193² + 0.037² + 0.003²) = 0.197. The errors of (100) in J/m² are 0.069 for further relaxation, 0.033 for the thickness and 0.003 for the mesh, which combine as √(0.069² + 0.033² + 0.003²) = 0.077. The mesh's was found on (001), and is taken for every face. The error bars cover further relaxation, the thickness and the mesh. They don't cover any difference between the slab's and the crystal's filling of the orbitals or the functional's own error.

The least work that parts the crystal along (001) is that of making two faces, 2γ = 1.851 J/m², or less once the slab is fully relaxed.

### Result

Of the 2 faces calculated in r²SCAN+rVV10+U, the lowest is (001) at 0.93 ± 0.20 J/m², with Co and O outermost on top and O, Co and Pb below. Its cut breaks 4 Co–O bonds, 3 Pb–O bonds and 1 Co–Co bond in each surface cell. Making two such faces takes at most 2γ = 1.85 J/m², or 116 meV/Å². Next comes (100) at 1.77 ± 0.08 J/m². PET-OMat gives 0.99 and 1.66 for these. The error bars cover further relaxation, the thickness and the mesh. They don't cover any difference between the slab's and the crystal's filling of the orbitals or the functional's own error. In PET-OMat the 11 faces run from 0.99 to 1.95 J/m².

By PET-OMat's energies the equilibrium crystal has the most area on (102) (43% of its area), (101) (28%) and (001) (21%), with a mean of 1.26 J/m².

### Limits

The faces are clean, in vacuum and at 0 K, and have the crystal's own composition. A rearrangement that one shake missed, a reconstruction in a larger cell, another termination or adsorbed molecules could lower them. The relaxation of (001) ended with forces of up to 1.95 eV/Å. Its next step was expected to gain 0.193 J/m², and later ones could gain more. The relaxation of (100) ended with forces of up to 1.63 eV/Å. Its next step was expected to gain 0.069 J/m², and later ones could gain more. (001) has one DFT point, at PET-OMat's geometry. (100) has one DFT point, at PET-OMat's geometry. The two sides of (001) differ, so its energy is their mean. The two sides of (100) differ, so its energy is their mean. In the (001) slab 1 moment ended over 0.7 μB from the crystal's. In the (100) slab 4 moments ended over 0.7 μB from the crystal's. Spin–orbit coupling is left out, though it is strong in Pb. PET-OMat's test of the thickness didn't settle on (001), so that part of its error bar is unsure.

The k-mesh of (001) (4×4×1) and (100) (4×2×1) is coarse for a metal, as this compound's runs on the usual one didn't finish.

## Work function of Co₁₂PbO₁₉, polymorph S2

### Set-up

The slabs are cut from polymorph S2, as DFT relaxed it. All the spins start parallel, as in the crystal's lowest order by the magnetic study's r²SCAN+U in our DFT code. No other order or filling of the orbitals was tried in the slabs. Here U is 2.3 eV on Co, as calculated for this crystal. The crystal's cell and atoms were relaxed without U, and are kept. The slabs are those of the surface energies, with the same indices.

As it is calculated here the crystal is a metal, so it has a work function and no band edges. That is the energy from the Fermi level to the vacuum just outside a face.

### The (001) face

The slab has 64 atoms in 2 repeats of the crystal, and as cut is 21.0 Å thick. No thicker one was run in DFT.

This is VASP's electrostatic energy of an electron, averaged over planes, on the slab's own zero. Each pair is a height above the slab's middle in Å and the energy in eV.

```
−17.19 7.743; −16.69 7.743; −16.19 7.743; −15.69 7.742; −15.19 7.741; −14.69 7.740; −14.19 7.738; −13.69 7.737; −13.19 7.734; −12.69 7.725; −12.19 7.684; −11.69 7.467; −11.19 6.200; −10.69 −2.026; −10.19 −11.012; −9.69 −6.936; −9.19 −2.808; −8.69 1.532; −8.19 −7.456; −7.69 −3.654; −7.19 −6.522; −6.69 −4.619; −6.19 −7.326; −5.69 −6.459; −5.19 −2.086; −4.69 −2.716; −4.19 −2.049; −3.69 −7.916; −3.19 −6.014; −2.69 −5.309; −2.19 −6.862; −1.69 −8.443; −1.19 −5.314; −0.69 1.341; −0.19 1.441; 0.31 −4.754; 0.81 −11.097; 1.31 −3.325; 1.81 −2.009; 2.31 1.475; 2.81 −5.865; 3.31 −5.029; 3.81 −5.824; 4.31 −5.295; 4.81 −5.280; 5.31 −8.195; 5.81 −1.958; 6.31 −2.934; 6.81 −2.217; 7.31 −5.365; 7.81 −7.449; 8.31 −3.792; 8.81 −6.869; 9.31 −5.743; 9.81 −9.232; 10.31 1.108; 10.81 4.603; 11.31 6.434; 11.81 6.840; 12.31 6.932; 12.81 6.954; 13.31 6.959; 13.81 6.961; 14.31 6.962; 14.81 6.962; 15.31 6.963; 15.81 6.964; 16.31 6.964; 16.81 6.965; 17.31 6.965
```

The vacuum level, read 1.5 Å from the cell's edge, is 7.743 eV below the slab and 6.964 above it. It changes by 0.001 eV over the next 0.7 Å inward.

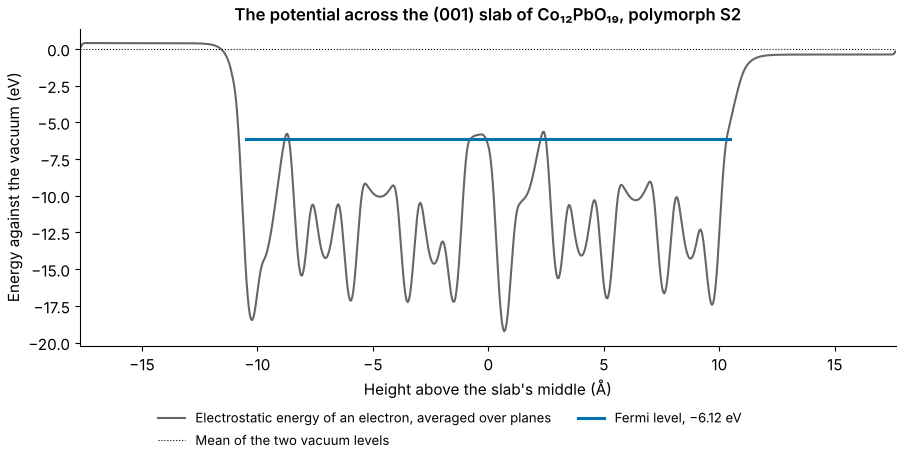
The potential across the (001) slab in r²SCAN+rVV10+U, with its Fermi level. The step at the cell's edge is the dipole correction.

```
 E-fermi :   1.2359     XC(G=0):  -8.5693     alpha+bet : -7.8851
```

The slab's Fermi level is 1.236 eV, so its work function is 6.51 and 5.73 eV below and above.

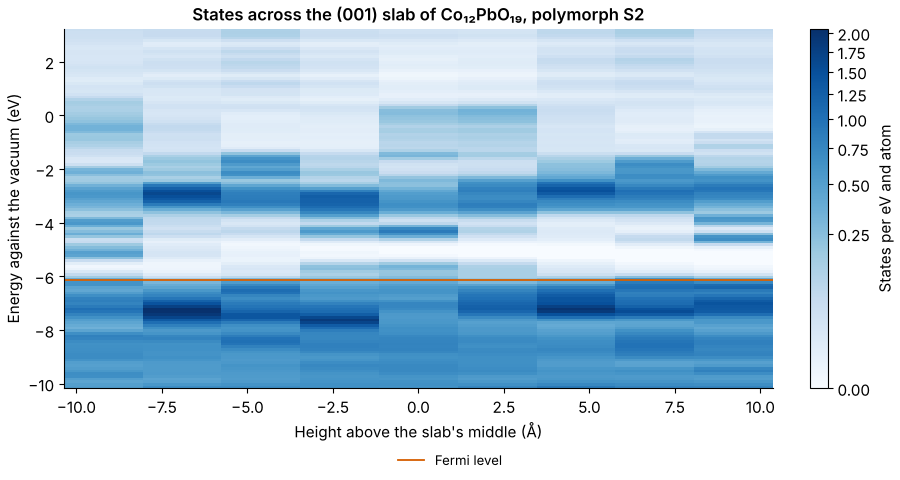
The density of states in slices across the (001) slab in r²SCAN+rVV10+U, counting only what lies within the atoms' spheres, with each atom shared between its two nearest slices. It comes from a 4×4×1 mesh with each level broadened by a Gaussian of 0.1 eV, so edges are blurred and a wide band can show false dips. The colour scale is stretched at its low end, so that faint states show.

### The (100) face

The slab has 64 atoms in 2 repeats of the crystal, and as cut is 9.8 Å thick. No thicker one was run in DFT.

This is VASP's electrostatic energy of an electron, averaged over planes, on the slab's own zero. Each pair is a height above the slab's middle in Å and the energy in eV.

```
−11.60 4.056; −11.10 4.056; −10.60 4.056; −10.10 4.056; −9.60 4.056; −9.10 4.056; −8.60 4.056; −8.10 4.056; −7.60 4.053; −7.10 4.041; −6.60 3.992; −6.10 3.779; −5.60 2.838; −5.10 0.449; −4.60 −1.994; −4.10 −5.401; −3.60 −5.469; −3.10 −8.292; −2.60 −8.065; −2.10 −5.652; −1.60 −7.231; −1.10 −5.300; −0.60 −5.315; −0.10 −6.582; 0.40 −4.537; 0.90 −5.692; 1.40 −6.151; 1.90 −8.583; 2.40 −8.741; 2.90 −6.874; 3.40 −6.777; 3.90 −5.104; 4.40 −2.963; 4.90 −1.045; 5.40 3.104; 5.90 4.373; 6.40 4.590; 6.90 4.631; 7.40 4.639; 7.90 4.641; 8.40 4.642; 8.90 4.643; 9.40 4.643; 9.90 4.643; 10.40 4.644; 10.90 4.644; 11.40 4.644
```

The vacuum level, read 1.5 Å from the cell's edge, is 4.056 eV below the slab and 4.644 above it. It changes by 0.001 eV over the next 0.7 Å inward.

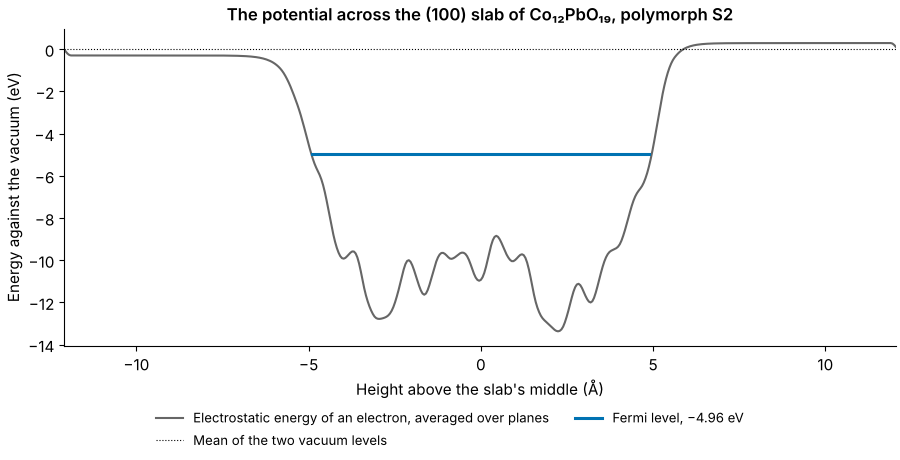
The potential across the (100) slab in r²SCAN+rVV10+U, with its Fermi level. The step at the cell's edge is the dipole correction.

```
 E-fermi :  -0.6099     XC(G=0):  -5.8615     alpha+bet : -5.0800
```

The slab's Fermi level is −0.610 eV, so its work function is 4.67 and 5.25 eV below and above.

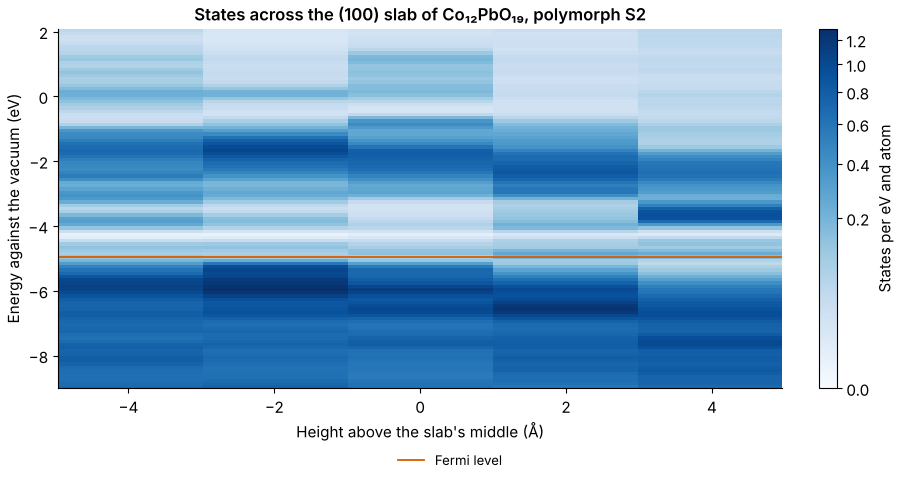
The density of states in slices across the (100) slab in r²SCAN+rVV10+U, counting only what lies within the atoms' spheres, with each atom shared between its two nearest slices. It comes from a 4×2×1 mesh with each level broadened by a Gaussian of 0.1 eV, so edges are blurred and a wide band can show false dips. The colour scale is stretched at its low end, so that faint states show.

To test the mesh, the starting geometry of (001) is run on 4×4×1 and on 6×6×1. The Fermi level and the planar averages, on each in turn:

```
 E-fermi :   1.2359     XC(G=0):  -8.5693     alpha+bet : -7.8851

−16.19 7.743; −14.69 7.740; −13.19 7.734; −11.69 7.467; −10.19 −11.012; −8.69 1.532; −7.19 −6.522; −5.69 −6.459; −4.19 −2.049; −2.69 −5.309; −1.19 −5.314; 0.31 −4.754; 1.81 −2.009; 3.31 −5.029; 4.81 −5.280; 6.31 −2.934; 7.81 −7.449; 9.31 −5.743; 10.81 4.603; 12.31 6.932; 13.81 6.961; 15.31 6.963; 16.81 6.965

 E-fermi :   1.2459     XC(G=0):  -8.5590     alpha+bet : -7.8851

−16.19 7.710; −14.69 7.709; −13.19 7.708; −11.69 7.451; −10.19 −11.021; −8.69 1.520; −7.19 −6.524; −5.69 −6.451; −4.19 −2.030; −2.69 −5.291; −1.19 −5.312; 0.31 −4.759; 1.81 −2.003; 3.31 −5.019; 4.81 −5.271; 6.31 −2.925; 7.81 −7.440; 9.31 −5.734; 10.81 4.614; 12.31 6.944; 13.81 6.972; 15.31 6.972; 16.81 6.971
```

The work function is 7.354 − (1.236) = 6.118 eV on the first, and 7.341 − (1.246) = 6.095 on the second.

### Result and limits

In r²SCAN+rVV10+U the work function is 6.51 and 5.73 eV on the two sides of (001) and 4.67 and 5.25 eV on the two sides of (100). On (001) a finer mesh changes it by 0.02 eV. Where a face was relaxed in DFT, its error bar adds that to its last step's change in quadrature, and leaves out the slab's thickness and the functional. The faces are clean and in vacuum. Water, adsorbates or another termination add dipoles, which would move these levels. Spin–orbit coupling is left out. The error of U isn't in the bar. (001) is at PET-OMat's geometry, and has no error bar. (100) is at PET-OMat's geometry, and has no error bar.

The k-mesh of (001) (4×4×1) and (100) (4×2×1) is coarse for a metal, as this compound's runs on the usual one didn't finish.

## Adsorption of small molecules on Co₁₂PbO₁₉, polymorph S2

### Set-up

The slabs are cut from polymorph S2, as DFT relaxed it. Its indices are those of the surface energies.

The adsorption energy is E = E_both − E_slab − E_molecule, which is negative where the molecule binds. It bears on how the crystal takes to air, and on its use as a sensor or a catalyst.

The face is (100), on its best cut, which breaks Co–O, Co–Co and Pb–O bonds. This face was taken because its slab is smaller than that of the lowest-ranked face, (001), once each is wide enough for a molecule. It is the upper side of the (100) slab, whose other side differs and isn't searched. It is in a slab of 128 atoms whose surface cell is 11.27 by 11.07 Å at 90.0°, with one molecule in it. The sites are searched in PET-MAD, an open machine-learned potential trained on r²SCAN, with the D3 dispersion correction added. D3 alone treats Co as Cu. In each try the molecule is turned at random, lowered at a random place until it touches, and relaxed together with 6 of the slab's atoms. Those over 4 Å under the top are held. So are the magnetic atoms and their nearest neighbours, out to 1.15 times each one's shortest distance, where PET-OMat had relaxed them, since PET-MAD has no spin. Any binding to them is therefore unsure, in either direction. Water is also started split, as OH and H. A molecule counts as split if its own bonds have changed. After each try the molecule is taken away and the face relaxed again. If that lies over 0.05 eV under the clean face, the molecule has also set off a change of the face, and E_slab is the changed face's energy. A try doesn't count if it gains over 6 eV, if it only swaps an H with the slab, or if the molecule or a piece of it ends over 4.5 Å from the slab.

### The search

PET-MAD returned −967.1020 eV for the clean slab, and the following for the molecules alone.

| Molecule | Energy (eV) | Bonds (Å) |
| --- | --- | --- |
| H₂O | −15.3019 | O–H 0.96, O–H 0.96 |
| CO₂ | −24.7570 | C–O 1.16, C–O 1.16 |
| CO | −16.0395 | O–C 1.13 |
| NH₃ | −20.7768 | N–H 1.01, N–H 1.01, N–H 1.01 |

#### H₂O

The contacts are the shortest distance from each of the molecule's elements to the slab, and name the molecule's atom first. The height is its mean above the face's outermost atom.

| Started | Ended | Energy (eV) | E_slab (eV) | Adsorption energy (eV) | Its bonds (Å) | Closest contacts (Å) | Height (Å) | Face's largest move (Å) | Counts |
| --- | --- | --- | --- | --- | --- | --- | --- | --- | --- |
| whole | whole | −983.8680 | −967.1020 | −1.464 | O–H 0.97, O–H 0.99 | H–O 1.94, O–Co 1.96 | −0.47 | 0.02 | yes |
| whole | whole | −983.8495 | −967.1020 | −1.446 | O–H 0.98, O–H 0.98 | O–Co 1.96, H–O 1.98 | −0.35 | 0.02 | yes |
| whole | whole | −983.8468 | −967.1020 | −1.443 | O–H 0.98, O–H 0.99 | O–Co 1.96, H–O 1.96 | −0.47 | 0.02 | yes |
| split | whole | −983.8453 | −967.1020 | −1.441 | O–H 0.98, O–H 0.98 | O–Co 1.95, H–O 1.98 | −0.35 | 0.02 | yes |
| whole | whole | −983.8332 | −967.1020 | −1.429 | O–H 0.98, O–H 0.98 | O–Co 1.96, H–O 1.99 | −0.35 | 0.02 | yes |
| split | whole | −983.8238 | −967.1020 | −1.420 | O–H 0.97, O–H 0.98 | O–Co 1.94, H–O 2.03 | −0.38 | 0.02 | yes |
| split | split | −983.5784 | −967.1020 | −1.175 | O–H 0.97 | H–O 0.97, O–Co 1.76 | −0.36 | 0.05 | yes |
| split | split | −983.5161 | −967.1020 | −1.112 | O–H 0.97 | H–O 0.97, O–Co 1.78 | −0.51 | 0.05 | yes |
| split | whole | −983.4383 | −967.1020 | −1.034 | O–H 0.97, O–H 1.00 | H–O 1.73, O–Co 2.00 | 1.05 | 0.02 | yes |
| whole | whole | −983.4375 | −967.1020 | −1.034 | O–H 0.97, O–H 0.99 | H–O 1.76, O–Co 1.99 | 1.06 | 0.02 | yes |
| whole | whole | −983.4146 | −967.1020 | −1.011 | O–H 0.97, O–H 0.97 | O–Co 1.97, H–Co 2.39 | 0.68 | 0.00 | yes |
| whole | whole | −983.3676 | −967.1020 | −0.964 | O–H 0.97, O–H 0.99 | H–O 1.81, O–Co 1.99 | 1.26 | 0.02 | yes |
| split | split | −983.2848 | −967.1020 | −0.881 | O–H 0.97 | H–O 0.97, O–Co 1.74 | 0.46 | 0.08 | yes |
| whole | whole | −983.2759 | −967.1020 | −0.872 | O–H 0.97, O–H 0.97 | O–Co 1.97, H–O 1.98 | 0.52 | 0.01 | yes |
| whole | whole | −983.2759 | −967.1020 | −0.872 | O–H 0.97, O–H 0.97 | O–Co 1.97, H–O 1.98 | 0.52 | 0.01 | yes |
| split | split | −983.1379 | −967.1020 | −0.734 | O–H 0.96 | H–O 0.97, O–Co 1.78 | 1.23 | 0.06 | yes |
| split | split | −983.1124 | −967.1020 | −0.708 | O–H 0.97 | H–O 0.98, O–Co 1.76 | 0.66 | 0.06 | yes |
| whole | whole | −983.0310 | −967.1020 | −0.627 | O–H 0.97, O–H 1.00 | H–O 1.60, O–Co 2.40 | 0.20 | 0.03 | yes, though still falling |
| whole | whole | −982.9976 | −967.1020 | −0.594 | O–H 0.97, O–H 0.97 | O–Co 2.00, H–Co 2.36 | 1.40 | 0.01 | yes |
| whole | whole | −982.8369 | −967.1020 | −0.433 | O–H 0.96, O–H 0.97 | H–O 2.10, O–O 2.96 | 0.84 | 0.01 | yes |
| whole | whole | −982.7885 | −967.1020 | −0.385 | O–H 0.96, O–H 0.97 | H–O 1.93, O–O 2.81 | 1.22 | 0.00 | yes |
| whole | whole | −982.6200 | −967.1020 | −0.216 | O–H 0.96, O–H 0.97 | H–O 2.14, O–Co 2.84 | 1.08 | 0.00 | yes |
| split | split | −982.5069 | −967.1020 | −0.103 | O–H 0.96 | H–O 1.00, O–Co 1.83 | −0.02 | 0.01 | yes |
| split | split | −982.4146 | −967.1020 | −0.011 | O–H 0.96 | H–O 1.00, O–Co 1.82 | 0.00 | 0.01 | yes |
| split | split | −982.2970 | −967.1020 | 0.107 | O–H 0.96 | H–O 1.00, O–Co 1.82 | −0.33 | 0.01 | yes |
| split | split | −982.0251 | −967.1020 | 0.379 | O–H 0.97 | H–Co 1.45, O–Co 1.73 | 0.61 | 0.01 | yes |
| split | split | −980.6519 | −967.1020 | 1.752 | O–H 0.98 | H–O 0.98, O–O 1.47 | −0.38 | 0.08 | yes |
| split | split | −979.9537 | −967.1020 | 2.450 | O–H 1.00 | H–Co 1.42, O–O 1.49 | 0.28 | 0.06 | yes |

#### CO₂

| Started | Ended | Energy (eV) | E_slab (eV) | Adsorption energy (eV) | Its bonds (Å) | Closest contacts (Å) | Height (Å) | Face's largest move (Å) | Counts |
| --- | --- | --- | --- | --- | --- | --- | --- | --- | --- |
| whole | whole | −992.6832 | −967.1020 | −0.824 | C–O 1.15, C–O 1.17 | O–Co 2.14, C–O 2.69 | 0.05 | 0.00 | yes |
| whole | whole | −992.6647 | −967.1020 | −0.806 | C–O 1.16, C–O 1.17 | O–Co 2.16, C–O 2.67 | 0.04 | 0.00 | yes |
| whole | whole | −992.6641 | −967.1020 | −0.805 | C–O 1.16, C–O 1.17 | O–Co 2.19, C–O 2.66 | 0.03 | 0.00 | yes |
| whole | whole | −992.6624 | −967.1020 | −0.803 | C–O 1.15, C–O 1.17 | O–Co 2.06, C–O 2.74 | 0.44 | 0.01 | yes |
| whole | whole | −992.6623 | −967.1020 | −0.803 | C–O 1.15, C–O 1.17 | O–Co 2.06, C–O 2.74 | 0.44 | 0.01 | yes |
| whole | whole | −992.6363 | −967.1020 | −0.777 | C–O 1.15, C–O 1.17 | O–Co 2.06, C–O 2.73 | 0.44 | 0.01 | yes |
| whole | whole | −992.3601 | −967.1020 | −0.501 | C–O 1.15, C–O 1.17 | O–Co 2.18, C–O 2.83 | 1.41 | 0.00 | yes |
| whole | whole | −992.3026 | −967.1020 | −0.444 | C–O 1.16, C–O 1.16 | O–O 2.94, C–O 3.06 | 1.52 | 0.00 | yes |
| whole | whole | −992.2986 | −967.1020 | −0.440 | C–O 1.16, C–O 1.16 | O–O 2.92, C–O 3.06 | 1.33 | 0.00 | yes |
| whole | whole | −992.2527 | −967.1020 | −0.394 | C–O 1.16, C–O 1.16 | O–Co 2.74, C–O 2.86 | 1.45 | 0.00 | yes |
| whole | whole | −992.2432 | −967.1020 | −0.384 | C–O 1.16, C–O 1.17 | O–Co 2.39, C–Co 3.14 | 1.10 | 0.02 | yes, though still falling |
| whole | whole | −992.1275 | −967.1020 | −0.269 | C–O 1.16, C–O 1.17 | O–O 2.89, C–Co 3.33 | 1.48 | 0.00 | yes |
| whole | whole | −992.1157 | −967.1020 | −0.257 | C–O 1.16, C–O 1.16 | C–O 2.96, O–Co 2.99 | 2.57 | 0.00 | yes |
| whole | whole | −992.0564 | −967.1020 | −0.197 | C–O 1.16, C–O 1.17 | O–O 3.08, C–O 3.62 | 2.87 | 0.00 | yes, though still falling |

#### CO

| Started | Ended | Energy (eV) | E_slab (eV) | Adsorption energy (eV) | Its bonds (Å) | Closest contacts (Å) | Height (Å) | Face's largest move (Å) | Counts |
| --- | --- | --- | --- | --- | --- | --- | --- | --- | --- |
| whole | whole | −984.7500 | −967.1020 | −1.609 | O–C 1.14 | C–Co 1.76, O–Co 2.90 | 0.33 | 0.01 | yes |
| whole | whole | −984.7493 | −967.1020 | −1.608 | O–C 1.14 | C–Co 1.76, O–Co 2.90 | 0.33 | 0.01 | yes |
| whole | whole | −984.7316 | −967.1020 | −1.590 | O–C 1.14 | C–Co 1.76, O–Co 2.90 | 0.35 | 0.00 | yes |
| whole | whole | −984.4127 | −967.1020 | −1.271 | O–C 1.13 | C–Co 1.77, O–Co 2.90 | 1.01 | 0.00 | yes |
| whole | whole | −984.4126 | −967.1020 | −1.271 | O–C 1.13 | C–Co 1.77, O–Co 2.90 | 1.01 | 0.00 | yes |
| whole | whole | −984.4098 | −967.1020 | −1.268 | O–C 1.13 | C–Co 1.77, O–Co 2.90 | 0.96 | 0.00 | yes |
| whole | whole | −984.3507 | −967.1020 | −1.209 | O–C 1.13 | C–Co 1.76, O–Co 2.89 | 1.83 | 0.01 | yes |
| whole | whole | −984.3507 | −967.1020 | −1.209 | O–C 1.13 | C–Co 1.76, O–Co 2.89 | 1.84 | 0.00 | yes |
| whole | whole | −984.3507 | −967.1020 | −1.209 | O–C 1.13 | C–Co 1.76, O–Co 2.89 | 1.83 | 0.00 | yes |
| whole | whole | −984.3507 | −967.1020 | −1.209 | O–C 1.13 | C–Co 1.76, O–Co 2.89 | 1.83 | 0.00 | yes |
| whole | whole | −983.4400 | −967.1020 | −0.299 | O–C 1.14 | C–O 2.68, O–O 2.96 | 0.65 | 0.01 | yes, though still falling |
| whole | whole | −983.3919 | −967.1020 | −0.250 | O–C 1.13 | C–O 2.86, O–O 3.25 | 1.52 | 0.00 | yes |
| whole | whole | −983.3828 | −967.1020 | −0.241 | O–C 1.13 | O–O 3.19, C–O 3.19 | 1.32 | 0.00 | yes |
| whole | whole | −983.3403 | −967.1020 | −0.199 | O–C 1.13 | C–O 3.46, O–O 3.47 | 1.62 | 0.00 | yes, though still falling |

#### NH₃

| Started | Ended | Energy (eV) | E_slab (eV) | Adsorption energy (eV) | Its bonds (Å) | Closest contacts (Å) | Height (Å) | Face's largest move (Å) | Counts |
| --- | --- | --- | --- | --- | --- | --- | --- | --- | --- |
| whole | whole | −989.7357 | −967.1020 | −1.857 | N–H 1.01, N–H 1.01, N–H 1.03 | H–O 1.90, N–Co 1.93 | −0.08 | 0.02 | yes |
| whole | whole | −989.7357 | −967.1020 | −1.857 | N–H 1.01, N–H 1.01, N–H 1.03 | H–O 1.90, N–Co 1.93 | −0.08 | 0.02 | yes |
| whole | whole | −989.7355 | −967.1020 | −1.857 | N–H 1.01, N–H 1.01, N–H 1.03 | H–O 1.90, N–Co 1.93 | −0.09 | 0.02 | yes |
| whole | whole | −989.7159 | −967.1020 | −1.837 | N–H 1.01, N–H 1.01, N–H 1.03 | H–O 1.90, N–Co 1.93 | −0.08 | 0.02 | yes |
| whole | whole | −989.7139 | −967.1020 | −1.835 | N–H 1.01, N–H 1.01, N–H 1.03 | H–O 1.91, N–Co 1.93 | −0.06 | 0.02 | yes |
| whole | whole | −989.4640 | −967.1020 | −1.585 | N–H 1.01, N–H 1.02, N–H 1.02 | N–Co 1.94, H–O 2.42 | 0.82 | 0.00 | yes |
| whole | whole | −989.4605 | −967.1020 | −1.582 | N–H 1.01, N–H 1.01, N–H 1.02 | N–Co 1.93, H–Co 2.44 | 0.86 | 0.00 | yes |
| whole | whole | −989.2490 | −967.1020 | −1.370 | N–H 1.01, N–H 1.01, N–H 1.03 | H–O 1.91, N–Co 1.93 | 1.43 | 0.01 | yes |
| whole | whole | −989.1900 | −967.1020 | −1.311 | N–H 1.01, N–H 1.01, N–H 1.03 | N–Co 1.93, H–O 2.09 | 0.86 | 0.01 | yes |
| whole | whole | −989.1900 | −967.1020 | −1.311 | N–H 1.01, N–H 1.01, N–H 1.03 | N–Co 1.93, H–O 2.09 | 0.86 | 0.01 | yes |
| whole | whole | −989.1886 | −967.1020 | −1.310 | N–H 1.01, N–H 1.01, N–H 1.02 | N–Co 1.92, H–O 2.14 | 0.89 | 0.01 | yes |
| whole | whole | −989.1513 | −967.1020 | −1.272 | N–H 1.01, N–H 1.01, N–H 1.01 | N–Co 1.94, H–O 2.14 | 1.51 | 0.01 | yes |
| whole | whole | −988.2329 | −967.1020 | −0.354 | N–H 1.01, N–H 1.01, N–H 1.02 | H–O 1.90, N–O 2.88 | 0.89 | 0.00 | yes |
| whole | whole | −988.2010 | −967.1020 | −0.322 | N–H 1.01, N–H 1.01, N–H 1.01 | H–O 2.37, N–O 3.15 | 1.31 | 0.00 | yes |

For the most strongly bound try, NH₃, E = −989.7357 − (−967.1020) − (−20.7768) = −1.857 eV.

### Result

| Molecule | PET-MAD (eV) | Closest contacts (Å) |
| --- | --- | --- |
| NH₃ | −1.86 | H–O 1.90, N–Co 1.93 |
| CO | −1.61 | C–Co 1.76, O–Co 2.90 |
| H₂O | −1.46 | H–O 1.94, O–Co 1.96 |
| H₂O, split | −1.17 | H–O 0.97, O–Co 1.76 |
| CO₂ | −0.82 | O–Co 2.14, C–O 2.69 |

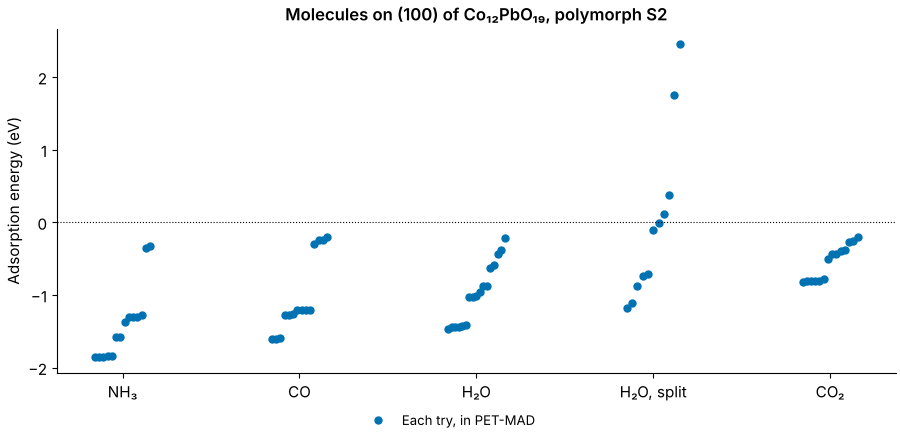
The adsorption energy at the end of each try that counts. Below zero the molecule is bound.

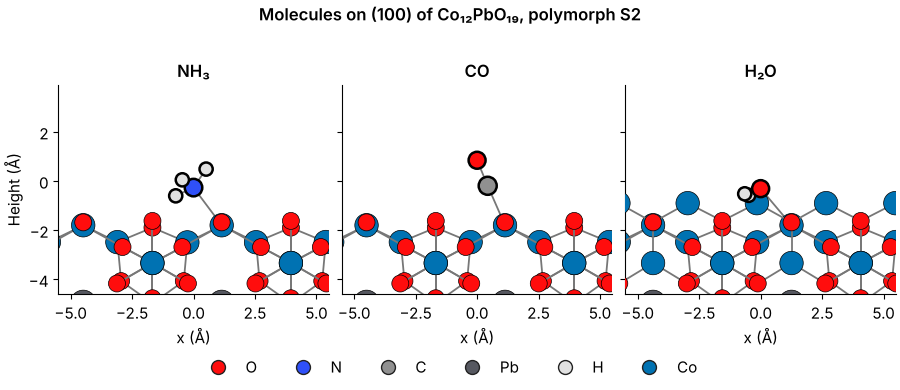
The geometries of the most strongly bound molecules in PET-MAD, seen along y, with a slice of the slab 7.2 Å deep. The molecule's atoms have heavy outlines and are drawn in front, and heights are from the face's outermost atom, which can lie outside the slice.

### Limits

These are static energies at 0 K for one molecule in each cell, with no zero-point energy or entropy. No barrier to splitting was calculated, and a search from random starts can miss the lowest site. Molecules with a spin, such as O₂, were left out, as PET-MAD has none. CO₂ was only started straight, and its lowest try stayed nearly so. Bent and bonded to the face, it might bind far more strongly. Spin–orbit coupling is left out, though it is strong in Pb. No try has a value in DFT, so these have no error bar.
